# Simulated properties of Fe3Si4Se12F, polymorph S4

The nominal charges in Fe3Si4Se12F are Fe +3, Si +4, Se -2 and F -1. A structure search gave the polymorphs and their orderings their names. “The learned potential” is the interatomic potential of that search. Our DFT code, like VASP, is a plane-wave DFT code. These logs supplement a report on the compound, whose other calculations supply the inputs that aren't derived here.

S4, an ordered state, as relaxed in r²SCAN+rVV10 with no U, in fractional coordinates:
P1; a 3.499, b 6.043, c 22.636, α 93.1, β 90.0, γ 90.0
Fe 0.098 0.962 0.616
Fe 0.098 0.867 0.365
Fe 0.598 0.949 0.512
Si 0.102 0.562 0.962
Si 0.600 0.995 0.759
Si 0.103 0.818 0.076
Si 0.598 0.389 0.292
Se 0.103 0.935 0.982
Se 0.598 0.216 0.594
Se 0.098 0.491 0.234
Se 0.598 0.571 0.384
Se 0.598 0.775 0.674
Se 0.603 0.944 0.134
Se 0.098 0.114 0.453
Se 0.602 0.436 0.904
Se 0.098 0.692 0.534
Se 0.597 0.015 0.297
Se 0.102 0.445 0.056
Se 0.100 0.921 0.819
F 0.600 0.250 0.744
Fe has 5 Se at 2.38–2.55 Å; Si has 4 Se/F at 1.59–2.30 Å.
By those neighbours, the Fe polyhedra share corners and edges with one another and form chains; the Si polyhedra share corners and edges with one another and form chains. All the bonds between cations and anions together form chains and sheets.

A calculation below may use another cell or other axes, or relax the structure again.

## Magnetism of Fe3Si4Se12F, polymorph S4

These runs look for the magnetic ground state. They fix a Hubbard U, try several fillings of the open shells, and go on to compare spin orders where there are any to compare.

Starting structure, polymorph S4, as r²SCAN+rVV10 relaxed it
atoms  volume (Å³ an atom)
20     23.898

Our DFT code, linear response in r²SCAN+U, polymorph S4, in a first state, with U in = Fe 4.0 eV, cell repeated 2×2×1
Crystal: 80 atoms, lattice volume = 1911.879 Å³
Fe (atom 5 and its equivalents): n₀ = 6.3827, χ₀ = -0.2241 eV⁻¹, χ = -0.1051 eV⁻¹, U = 5.045 eV
Fe (atom 6 and its equivalents): n₀ = 6.3138, χ₀ = -0.1625 eV⁻¹, χ = -0.0929 eV⁻¹, U = 4.606 eV
Fe (atom 7 and its equivalents): n₀ = 6.4122, χ₀ = -0.2605 eV⁻¹, χ = -0.1104 eV⁻¹, U = 5.215 eV

Our DFT code, linear response in r²SCAN+U, polymorph S4, in the lowest state of the search below, with U in = Fe 4.96 eV, cell repeated 2×2×1
Crystal: 80 atoms, lattice volume = 1911.879 Å³
Fe (atom 5 and its equivalents): n₀ = 6.3519, χ₀ = -0.1849 eV⁻¹, χ = -0.0964 eV⁻¹, U = 4.967 eV
Fe (atom 6 and its equivalents): n₀ = 6.2842, χ₀ = -0.1339 eV⁻¹, χ = -0.0836 eV⁻¹, U = 4.484 eV
Fe (atom 7 and its equivalents): n₀ = 6.3843, χ₀ = -0.2128 eV⁻¹, χ = -0.1016 eV⁻¹, U = 5.142 eV



Occupation-matrix control in r²SCAN+U, polymorph S4, Fe with 6 electrons: 9 of 9 starts converged (the shell has 5 high-spin fillings), and the lowest 9 are listed. Heights are counted from the state that the search began with, which lies below them all
start                         above lowest (eV an ion)  gap (eV)  moments (μB)
↑ z2 xz yz xy, ↓ yz xy        0.0040                    0.00      Fe |m| 3.21 to 3.48 Se |m| 0.00 to 0.27
↑ z2 xz yz x2-y2 xy, ↓ xz     0.0043                    0.00      Fe |m| 3.21 to 3.48 Se |m| 0.00 to 0.27
↑ z2 xz yz x2-y2 xy, ↓ yz     0.0043                    0.00      Fe |m| 3.21 to 3.48 Se |m| 0.00 to 0.27
↑ z2 xz yz x2-y2 xy, ↓ xy     0.0044                    0.00      Fe |m| 3.22 to 3.49 Se |m| 0.00 to 0.24
↑ z2 xz yz x2-y2 xy, ↓ z2     0.0478                    0.00      Fe |m| 3.37 to 3.50
↑ z2 xz yz x2-y2 xy, ↓ x2-y2  0.2741                    0.00      Fe |m| 3.52 to 3.79 Se |m| 0.00 to 0.25
↑ z2 xz yz xy, ↓ xz xy        0.3396                    0.00      Fe |m| 2.22 to 3.30 Se |m| 0.00 to 0.28
↑ xz yz xy, ↓ xz yz xy        1.1032                    0.00      Fe |m| 0.09 to 1.54 Se |m| 0.00 to 0.19
↑ z2 xz xy, ↓ z2 xz xy        1.1157                    0.00      Fe |m| 0.03 to 1.65 Se |m| 0.00 to 0.27

The routes to the ground state at that U, polymorph S4. Each is named for its start, which the run is free to leave. The fillings tried have the nominal charge's count of electrons, or one within an electron of it. Where none of them beat the state that the search began with, an element's lowest filling is that state's
route                          E (eV)         gap (eV)  moments (μB)
lowest of all                  -82563.87671   0.0       Fe +3.33,+3.50,+3.24 Se |m| 0.00 to 0.21
each element's lowest filling  -82563.87479   0.0       Fe +3.33,+3.50,+3.24 Se |m| 0.00 to 0.21
Our code's search              -82563.775     0.0       Fe +3.38,+3.51,+3.63
U-ramping                      not converged            none

Unlike fillings after relaxation of the cell and atoms in r²SCAN+U+D4, polymorph S4. The spin orders are calculated on filling 1
state                      atoms  volume (Å³ an atom)  space group  E (eV)        gap (eV)  moments (μB)
filling 1                  20     25.076               P1           -82566.94504  0.0       Fe +3.49,+3.58,+3.40 Se |m| 0.00 to 0.31
filling 2 (stopped short)  20     23.898               P1           -82566.31093  0.0       Fe +3.30,+3.50,+3.23 Se |m| 0.00 to 0.27
filling 3                  20     24.6                 Pm           -82563.21548  0.0       Fe +0.49,+0.04,+1.54 Se |m| 0.00 to 0.18

The same in HSE06+D4, polymorph S4
state      E (eV)        gap (eV)  moments (μB)
filling 1  -82450.7416   0.0       Fe +3.38,+3.48,+3.32 Se |m| 0.00 to 0.19
filling 3  -82448.78822  0.0       Fe +3.10,+0.07,+1.53 Se |m| 0.00 to 0.31

The primitive cell to which the supercells and wavevectors below refer, and its spins, polymorph S4
a =   3.5220  -0.0016  -0.0016  (Å; length 3.522)
b =  -0.0038   6.1303  -0.0329  (Å; length 6.130)
c =  -0.0105  -1.3673  23.2355  (Å; length 23.276)
element  fractional position   moment (μB)
Fe       0.0962 0.9548 0.6263  +3.49
Fe       0.1035 0.8799 0.3537  +3.58
Fe       0.5969 0.9435 0.5026  +3.40

Collinear spin orders in r²SCAN+U, polymorph S4: the lowest 14 of 18, each against parallel spins in its own supercell (rows of the matrix on the primitive cell)
supercell    spins         above parallel (meV a primitive cell)  gap (eV)
100/010/004  uuuuuuuuuudu  14.263                                 0.00
101/010/004  uuuuuuuuuudu  38.146                                 0.00
100/011/004  uuuuuudddddd  41.777                                 0.00
100/010/001  udu           57.370                                 0.00
100/011/003  uuuuuuddd     58.890                                 0.00
100/011/002  ududud        89.519                                 0.00
100/011/002  uuuddd        92.358                                 0.00
101/010/002  ududud        96.696                                 0.00
101/010/002  uddduu        98.918                                 0.00
101/010/002  uudddu        101.116                                0.00
101/010/002  uuuddd        102.711                                0.00
101/010/003  uuududddu     105.246                                0.00
101/010/003  uuuuudddd     110.167                                0.00
101/012/003  uuududddu     133.967                                0.00

The order that is called the lowest from here on, polymorph S4
uuu in 100/010/001

Orders of polymorph S4 that are left out of that ranking and of the fit
supercell    spins         above parallel (meV a primitive cell)  why
100/010/001  uud           93.183                                 A shell's filling changed, in it or in its cell's parallel start.
100/010/001  udd           53.996                                 A shell's filling changed, in it or in its cell's parallel start.
100/011/002  uudddu        53.554                                 A shell's filling changed, in it or in its cell's parallel start.
100/011/002  uddduu        84.432                                 A shell's filling changed, in it or in its cell's parallel start.
101/011/002  uddduu        112.913                                A shell's filling changed, in it or in its cell's parallel start.
101/010/003  uuudduuud     97.340                                 A shell's filling changed, in it or in its cell's parallel start.
101/010/003  ududuuudd     105.052                                A shell's filling changed, in it or in its cell's parallel start.
100/011/003  uududdddu     52.952                                 A shell's filling changed, in it or in its cell's parallel start.
101/012/003  udduddduu     138.528                                A shell's filling changed, in it or in its cell's parallel start.
101/012/003  uuudduuud     137.663                                A shell's filling changed, in it or in its cell's parallel start.
100/011/003  uduudddud     85.195                                 A shell's filling changed, in it or in its cell's parallel start.
101/011/002  ududud        119.039                                A shell's filling changed, in it or in its cell's parallel start.
101/012/004  uduudddudduu  147.238                                A shell's filling changed, in it or in its cell's parallel start.
100/011/003  uuuuudddu     54.904                                 A shell's filling changed, in it or in its cell's parallel start.
101/011/002  uuuddd        135.345                                A shell's filling changed, in it or in its cell's parallel start.
100/011/004  uduudddudduu  89.193                                 A shell's filling changed, in it or in its cell's parallel start.
101/012/003  ududuuudd     139.942                                A shell's filling changed, in it or in its cell's parallel start.
101/010/003  uuudduudd     107.364                                A shell's filling changed, in it or in its cell's parallel start.
100/011/004  uuduuddduddu  75.315                                 A shell's filling changed, in it or in its cell's parallel start.
101/012/004  ududuudududd  139.683                                A shell's filling changed, in it or in its cell's parallel start.
101/010/003  uuudududd     109.280                                A shell's filling changed, in it or in its cell's parallel start.
101/011/002  uuddud        101.207                                A shell's filling changed, in it or in its cell's parallel start.
100/010/004  uuuuuuuuuudd  13.332                                 A shell's filling changed, in it or in its cell's parallel start.

Heisenberg fit, E = −Σ J s·s′ over pairs of unit spins within 13.5 Å, polymorph S4: 18 orders, rms energy 101.480 meV, rms miss of an order that is left out 17.099 meV
pair   distance (Å)  pairs a cell  J (meV)         error (meV)
Fe–Fe  3.37–3.52     5             5.778           0.798
Fe–Fe  3.87–3.90     2             5.211           2.707
Fe–Fe  6.01–6.13     5             8.031           0.869
Fe–Fe  6.29–6.34     3             0.774           1.654
Fe–Fe  6.89–7.07     11            1.066           0.494
Fe–Fe  7.10–7.26     6             1.489           1.103
Fe–Fe  7.39–7.40     2             not determined
Fe–Fe  8.50–8.70     6             not determined
Fe–Fe  8.78–8.94     4             not determined
Fe–Fe  9.26–9.45     11            not determined
Fe–Fe  9.47–9.54     5             not determined
Fe–Fe  10.57–10.57   3             not determined
Fe–Fe  11.03–11.20   6             not determined
Fe–Fe  11.24–11.39   6             not determined
Fe–Fe  12.21–12.34   11            not determined
Fe–Fe  12.60–12.78   13            not determined
Fe–Fe  12.83–13.03   5             not determined

Classical Monte Carlo on the fitted couplings, without anisotropy, polymorph S4. Those that aren't determined keep the damped fit's own values. The order parameter m is the root of the spins' share in their strongest wavevector, and the other columns are the largest cell's. χ is from the net moment's mean square with nothing subtracted, so in a cell with a net moment it grows with the cell
T (K)  m, 432 spins  m, 960 spins  m, 4032 spins  C (k_B a spin)  χ (μB/T a spin)  net moment / saturation  wavevector
39     0.823         0.720         0.833          1.24            196              0.832                    0 0 0
50     0.803         0.862         0.643          0.99            84.2             0.615                    0 0 0
64     0.810         0.803         0.658          1.01            24.5             0.368                    0 0 0.25
79.1   0.753         0.827         0.624          1.28            26.7             0.420                    0 0 0.25
105    0.726         0.684         0.581          1.25            13.7             0.355                    0 0 0.25
139    0.633         0.586         0.523          1.35            11.5             0.367                    0 0 0.25
172    0.549         0.527         0.462          1.93            3.99             0.242                    0 0 0.25
228    0.325         0.253         0.157          1.18            0.445            0.089                    0 0 0.25
300    0.202         0.149         0.083          0.41            0.0515           0.035                    0 0 0.25
375    0.181         0.130         0.070          0.14            0.0239           0.026                    0 0.071 0.75

Peaks in that Monte Carlo, polymorph S4
spins  peak of m's variance (K)  maximum of smoothed C (K)  its height (k_B a spin)
432    32.45                     198                        1.94
960    68.9                      198                        1.71
4032   129.39                    213                        1.97
peak of m's variance for 8 sets of couplings drawn from the fit's errors, each cooled through half as many temperatures, 432 spins (K): 24.51, 22.04, 26.86, 17.64, 24.72, 23.62, 27.28, 16.81
their standard deviation (K): 3.91
m at the lowest temperature (2 K), from the smallest cell to the largest: 0.921, 0.931, 0.682
the largest cell's strongest wavevector at the 47 temperatures below the peak: 0 0 0.25 at 29; 0 0 0 at 11; 0 0 0.5 at 7
its highest m there: 0.900
changes of that wavevector where m > 0.7: 14.47–16.67 K, [0.0, 0.0, 0.25] to [0.0, 0.0, 0.5]; 20.0–23.75 K, [0.0, 0.0, 0.5] to [0.0, 0.0, 0.25]; 23.75–27.36 K, [0.0, 0.0, 0.25] to [0.0, 0.0, 0.0]; 41.83–48.19 K, [0.0, 0.0, 0.0] to [0.0, 0.0, 0.25]; 48.19–77.0 K, [0.0, 0.0, 0.25] to [0.0, 0.0, 0.0]; 77.0–84.87 K, [0.0, 0.0, 0.0] to [0.0, 0.0, 0.25]

The lowest order after its own relaxation in r²SCAN+U+D4, polymorph S4
state         atoms  volume (Å³ an atom)  space group  E (eV)        gap (eV)  moments (μB)
lowest order  20     25.076               P1           -82566.94504  0.0       Fe +3.49,+3.58,+3.40 Se |m| 0.00 to 0.31



Our DFT code, the lowest of the runs with spin–orbit coupling, polymorph S4. Fully relativistic potentials give this energy a zero of its own.
r²SCAN+U gives a shell that isn't half full too little orbital moment, in an f shell by several times, so its orbital and total moments here are unreliable
Magnetization: |M| = 9.4702 μB,  M = (+9.4702, -0.0017, +0.0001) μB
E sigma→0 (E₀):  -82520.690510 eV
--- Hubbard shell moments (per corrected site; Tr N in electrons; μ in μ_B) ---
  shell 0 (Fe): Tr N=6.2843  μ_S=(+3.5801, +0.0002, -0.0015)  μ_L=(+0.0385, +0.0052, -0.0023)  μ=(+3.6186, +0.0054, -0.0038)
  shell 1 (Fe): Tr N=6.2577  μ_S=(+3.6723, -0.0000, +0.0001)  μ_L=(+0.0311, +0.0010, -0.0004)  μ=(+3.7034, +0.0010, -0.0003)
  shell 2 (Fe): Tr N=6.3123  μ_S=(+3.5008, -0.0003, +0.0014)  μ_L=(+0.0384, -0.0055, +0.0012)  μ=(+3.5392, -0.0058, +0.0026)

### Limits

An order is the lowest only among the collinear ones that were tried, and on the one state of the open shells that they started from. Any temperature is for classical spins with fitted couplings. For an open f shell that isn't half filled, those leave out the shell's large anisotropy, and the temperature is no prediction.

## Charges and bonding of Fe3Si4Se12F in polymorph S4

It is one ordered structure, in space group P1.

Bader's analysis divides space at the surfaces across which the electron density has no gradient, so that each nucleus has a basin. The basins were found in the density of all electrons, rebuilt from the projector-augmented waves, with the weights of Yu and Trinkle in critic2. The smooth valence density was then added up in them, since a grid can't resolve the cusps at the nuclei.

The cell has 20 atoms, and these vectors in Å, which fix the axes x, y and z and all fractional coordinates: a₁ = (3.4994, -0.0003, -0.0012); a₂ = (-0.0016, 6.0429, -0.0006); a₃ = (-0.0086, -1.2290, 22.6025). The density is that of r²SCAN+rVV10 in VASP at 600 eV, on a 10×6×2 mesh of k-points, and is tabulated on a grid of 60×108×384 points. A Hubbard U − J of 2.6 eV on the d shell of Fe is added, as calculated in VASP for this composition, chosen within the range tried to match HSE06's moment, and the structure is kept as it was relaxed, without a U and with the relaxation's own spins. That relaxation ended with no gap. The spins are in the lowest collinear order that was found for a cell of 20 atoms, with all parallel.

```
       N       E                     dE             d eps       ncg     rms          rms(c)
DAV:   1     0.248537475834E+04    0.24854E+04   -0.59340E+04 29688   0.203E+03
DAV:   2     0.311454661284E+03   -0.21739E+04   -0.20506E+04 35464   0.849E+02
DAV:   3    -0.190331469751E+03   -0.50179E+03   -0.46420E+03 48560   0.535E+02
DAV:   4    -0.285912112175E+03   -0.95581E+02   -0.90941E+02 49152   0.278E+02
DAV:   5    -0.303924061705E+03   -0.18012E+02   -0.17412E+02 49152   0.130E+02
DAV:   6    -0.307773029789E+03   -0.38490E+01   -0.37207E+01 49152   0.713E+01    0.429E+01
DAV:   7    -0.263822201406E+03    0.43951E+02   -0.46537E+01 46696   0.985E+01    0.300E+01
DAV:   8    -0.260337324404E+03    0.34849E+01   -0.13132E+01 49152   0.678E+01    0.248E+01
DAV:   9    -0.258805143709E+03    0.15322E+01   -0.21740E+01 46480   0.147E+02    0.177E+01
DAV:  10    -0.259200952238E+03   -0.39581E+00   -0.74060E+00 48112   0.538E+01    0.183E+01
DAV:  11    -0.259280779747E+03   -0.79828E-01   -0.97458E-01 47448   0.206E+01    0.174E+01
DAV:  12    -0.259175537081E+03    0.10524E+00   -0.23422E+00 46648   0.271E+01    0.109E+01
DAV:  13    -0.259378420608E+03   -0.20288E+00   -0.19418E+00 48776   0.224E+01    0.633E+00
DAV:  14    -0.259543736722E+03   -0.16532E+00   -0.42263E-01 47896   0.139E+01    0.588E+00
DAV:  15    -0.259589502576E+03   -0.45766E-01   -0.13749E-01 47648   0.113E+01    0.399E+00
DAV:  16    -0.259545018567E+03    0.44484E-01   -0.22962E-01 47888   0.121E+01    0.234E+00
DAV:  17    -0.259547259906E+03   -0.22413E-02   -0.67956E-02 47744   0.318E+00    0.212E+00
DAV:  18    -0.259534080482E+03    0.13179E-01   -0.35775E-02 49128   0.386E+00    0.151E+00
DAV:  19    -0.259497149755E+03    0.36931E-01   -0.10061E-01 46528   0.669E+00    0.124E+00
DAV:  20    -0.259498570847E+03   -0.14211E-02   -0.45423E-02 47712   0.380E+00    0.104E+00
DAV:  21    -0.259498365320E+03    0.20553E-03   -0.78720E-03 49040   0.138E+00    0.866E-01
DAV:  22    -0.259496403433E+03    0.19619E-02   -0.78006E-03 48072   0.248E+00    0.325E-01
DAV:  23    -0.259496909578E+03   -0.50614E-03   -0.54940E-03 47568   0.573E-01    0.297E-01
DAV:  24    -0.259496891239E+03    0.18338E-04   -0.35473E-04 49048   0.209E-01    0.303E-01
DAV:  25    -0.259496891430E+03   -0.19060E-06   -0.16222E-04 43744   0.340E-01    0.289E-01
DAV:  26    -0.259497424667E+03   -0.53324E-03   -0.39632E-03 47232   0.920E-01    0.167E-01
DAV:  27    -0.259497667000E+03   -0.24233E-03   -0.17884E-03 46248   0.400E-01    0.115E-01
DAV:  28    -0.259497646657E+03    0.20343E-04   -0.20646E-04 48384   0.359E-01    0.108E-01
DAV:  29    -0.259497843059E+03   -0.19640E-03   -0.49986E-04 45376   0.373E-01    0.751E-02
DAV:  30    -0.259497852237E+03   -0.91777E-05   -0.19508E-04 43856   0.174E-01    0.618E-02
DAV:  31    -0.259497874829E+03   -0.22592E-04   -0.43509E-05 26784   0.184E-01    0.483E-02
DAV:  32    -0.259497903888E+03   -0.29059E-04   -0.81638E-05 32840   0.987E-02    0.519E-02
DAV:  33    -0.259497911569E+03   -0.76812E-05   -0.22582E-05 22984   0.642E-02    0.496E-02
DAV:  34    -0.259497933112E+03   -0.21543E-04   -0.50520E-05 21768   0.104E-01    0.460E-02
DAV:  35    -0.259497928807E+03    0.43054E-05   -0.61530E-06 18192   0.546E-02
   1 F= -.25949793E+03 E0= -.25948931E+03  d E =-.172473E-01  mag=    12.0452
```

This is critic2's table, with the atoms in order of atomic number. Volumes are in bohr³, each of 0.14818 Å³. The last column has the valence electrons in each basin, and the columns cp, ncp and mult, which label the sites, aren't used. Nor are Pop and Lap, the sums of the whole density and its Laplacian, which the cusps spoil.

```
* Integrated atomic properties
# Integrable properties 1 to 4
# Id   cp   ncp   Name  Z   mult     Volume            Pop             Lap          electrons
  1    1    1      F    9   --   1.40903246E+02  9.88349273E+00 -2.62803953E-02  7.86474947E+00
  2    2    2      Si   14  --   5.76586478E+01  1.17531557E+01 -2.89994583E-01  1.88987799E+00
  3    3    3      Si   14  --   4.77533910E+01  1.14047688E+01 -9.49978868E-02  1.54154652E+00
  4    4    4      Si   14  --   5.79248222E+01  1.18279922E+01 -1.15946440E-01  1.89136384E+00
  5    5    5      Si   14  --   6.06268802E+01  1.22541291E+01 -3.78715596E-01  1.94895387E+00
  6    6    6      Fe   26  --   7.92064881E+01  2.49720896E+01 -2.18249592E-01  1.49850396E+01
  7    7    7      Fe   26  --   7.94510463E+01  2.48241301E+01 -6.52939166E-02  1.48006696E+01
  8    8    8      Fe   26  --   7.37225253E+01  2.42652168E+01 -1.18840295E-01  1.49788549E+01
  9    9    9      Se   34  --   2.16196945E+02  3.99825235E+01 -2.04409277E-01  7.05593104E+00
  10   10   10     Se   34  --   2.01543305E+02  3.47405514E+01  3.00214565E-03  6.64953809E+00
  11   11   11     Se   34  --   2.37721407E+02  3.62419929E+01  1.65772328E-01  7.02770026E+00
  12   12   12     Se   34  --   1.95141177E+02  3.40872263E+01 -2.13617179E-01  6.93255543E+00
  13   13   13     Se   34  --   2.19301032E+02  3.71944523E+01  2.06401480E-01  6.88883552E+00
  14   14   14     Se   34  --   2.43755942E+02  3.41355284E+01  3.82802801E-02  7.04678562E+00
  15   15   15     Se   34  --   1.91500482E+02  3.64370076E+01 -1.44148238E-01  6.69432345E+00
  16   16   16     Se   34  --   2.47881092E+02  3.81284432E+01  4.85255614E-01  7.03219675E+00
  17   17   17     Se   34  --   1.90963931E+02  3.54105767E+01  2.74171047E-01  6.63401001E+00
  18   18   18     Se   34  --   2.02939209E+02  3.46231414E+01  2.79274833E-01  6.97197383E+00
  19   19   19     Se   34  --   2.22488233E+02  3.44718658E+01  7.96812524E-02  7.06284611E+00
  20   20   20     Se   34  --   2.58814437E+02  3.38081688E+01  3.38654420E-01  7.10224838E+00
------------------------------------------------------------------------------------------------
  Sum                            3.22549424E+03  5.60446453E+02  1.73000503E-12  1.43000000E+02
```

critic2 took 9.6 s, reading the grids included, with 16 threads (AMD EPYC).

The basins hold 143.000 of the cell's 143 valence electrons, and fill 477.97 of its 477.97 Å³. An atom's charge is the valence count that the calculation gives it, less the electrons N in its basin. Its radius is that of a sphere of the basin's volume.

The moments are sums of VASP's spin density in soft-edged spheres round the atoms, as large as can be without overlapping (radii Fe 1.08 Å, Se 1.03 Å). They miss the spin between the spheres, so they can lie below VASP's projected moments.

| Site | Atoms | Fractional position | Valence | N | Charge (e) | Volume (Å³) | Radius (Å) | Moment in a sphere (μB) |
| --- | --- | --- | --- | --- | --- | --- | --- | --- |
| Fe1 | 1 | 0.098 0.962 0.616 | 16 | 14.985 | +1.015 | 11.74 | 1.41 | +3.42 |
| Fe2 | 1 | 0.098 0.867 0.365 | 16 | 14.801 | +1.199 | 11.77 | 1.41 | +3.81 |
| Fe3 | 1 | 0.598 0.949 0.512 | 16 | 14.979 | +1.021 | 10.92 | 1.38 | +3.42 |
| Si1 | 1 | 0.102 0.562 0.962 | 4 | 1.890 | +2.110 | 8.54 | 1.27 | 0.00 |
| Si2 | 1 | 0.600 0.995 0.759 | 4 | 1.542 | +2.458 | 7.08 | 1.19 | 0.00 |
| Si3 | 1 | 0.103 0.818 0.076 | 4 | 1.891 | +2.109 | 8.58 | 1.27 | 0.00 |
| Si4 | 1 | 0.598 0.389 0.292 | 4 | 1.949 | +2.051 | 8.98 | 1.29 | 0.00 |
| Se1 | 1 | 0.103 0.935 0.982 | 6 | 7.056 | -1.056 | 32.04 | 1.97 | 0.00 |
| Se2 | 1 | 0.598 0.216 0.594 | 6 | 6.649 | -0.649 | 29.87 | 1.92 | +0.04 |
| Se3 | 1 | 0.098 0.491 0.234 | 6 | 7.028 | -1.028 | 35.23 | 2.03 | +0.03 |
| Se4 | 1 | 0.598 0.571 0.384 | 6 | 6.933 | -0.933 | 28.92 | 1.90 | +0.12 |
| Se5 | 1 | 0.598 0.775 0.674 | 6 | 6.889 | -0.889 | 32.50 | 1.98 | +0.01 |
| Se6 | 1 | 0.603 0.944 0.134 | 6 | 7.047 | -1.047 | 36.12 | 2.05 | 0.00 |
| Se7 | 1 | 0.098 0.114 0.453 | 6 | 6.694 | -0.694 | 28.38 | 1.89 | +0.07 |
| Se8 | 1 | 0.602 0.436 0.904 | 6 | 7.032 | -1.032 | 36.73 | 2.06 | 0.00 |
| Se9 | 1 | 0.098 0.692 0.534 | 6 | 6.634 | -0.634 | 28.30 | 1.89 | +0.02 |
| Se10 | 1 | 0.597 0.015 0.297 | 6 | 6.972 | -0.972 | 30.07 | 1.93 | +0.14 |
| Se11 | 1 | 0.102 0.445 0.056 | 6 | 7.063 | -1.063 | 32.97 | 1.99 | 0.00 |
| Se12 | 1 | 0.100 0.921 0.819 | 6 | 7.102 | -1.102 | 38.35 | 2.09 | 0.00 |
| F | 1 | 0.600 0.250 0.744 | 7 | 7.865 | -0.865 | 20.88 | 1.71 | 0.00 |

For an error bar the charges were found again in r²SCAN+U with lighter settings: 500 eV, a 3×2×1 mesh, a grid of 50×90×320 points and no rVV10.

```
* Integrated atomic properties
# Integrable properties 1 to 4
# Id   cp   ncp   Name  Z   mult     Volume            Pop             Lap          electrons
  1    1    1      F    9   --   1.40893684E+02  9.90493580E+00  1.46444894E-01  7.86258859E+00
  2    2    2      Si   14  --   5.73441775E+01  1.19220508E+01 -3.26701726E-01  1.88075953E+00
  3    3    3      Si   14  --   4.75134631E+01  1.15158307E+01  2.11352803E+00  1.53305440E+00
  4    4    4      Si   14  --   5.75535819E+01  1.16594683E+01  8.72498967E-01  1.88073523E+00
  5    5    5      Si   14  --   6.03471988E+01  1.18939765E+01 -1.88138751E-01  1.94104665E+00
  6    6    6      Fe   26  --   7.87410906E+01  2.46267130E+01  2.10985582E-01  1.49735665E+01
  7    7    7      Fe   26  --   7.91497059E+01  2.57150001E+01  1.48291519E-01  1.47948683E+01
  8    8    8      Fe   26  --   7.35886696E+01  2.50455183E+01  4.13978014E-01  1.49871809E+01
  9    9    9      Se   34  --   2.15815785E+02  3.54235652E+01  1.99329952E+00  7.04477494E+00
  10   10   10     Se   34  --   2.01796771E+02  3.38219605E+01 -8.58432464E-02  6.65388651E+00
  11   11   11     Se   34  --   2.38173074E+02  3.57408754E+01 -5.07451002E-01  7.04238543E+00
  12   12   12     Se   34  --   1.94892225E+02  3.39008603E+01  1.64511572E-02  6.92225842E+00
  13   13   13     Se   34  --   2.19558818E+02  3.66244162E+01  1.72971891E-01  6.89805563E+00
  14   14   14     Se   34  --   2.44319324E+02  4.28442262E+01 -1.73031349E-01  7.06350614E+00
  15   15   15     Se   34  --   1.91836312E+02  3.87978715E+01 -8.91147815E-01  6.70114324E+00
  16   16   16     Se   34  --   2.48048777E+02  3.42887768E+01 -2.13056996E-01  7.04395300E+00
  17   17   17     Se   34  --   1.91062191E+02  3.44476529E+01 -2.49637127E-02  6.62883336E+00
  18   18   18     Se   34  --   2.02896474E+02  3.48207293E+01  4.52818187E-01  6.97085937E+00
  19   19   19     Se   34  --   2.22287631E+02  5.31582129E+01  4.17711207E-01  7.05602987E+00
  20   20   20     Se   34  --   2.59675285E+02  6.41421182E+01 -4.54864437E+00  7.12050815E+00
------------------------------------------------------------------------------------------------
  Sum                            3.22549424E+03  6.10294759E+02 -1.54942725E-11  1.42999994E+02
```

critic2 took 4.7 s, reading the grids included, with 16 threads (AMD EPYC).

The error bar is the size of the change in each element's mean. It covers the settings, but neither the functional nor the choice of how to divide space.

| Element | First run (e) | Lighter settings (e) | ± |
| --- | --- | --- | --- |
| Fe | +1.078 | +1.081 | 0.003 |
| Si | +2.182 | +2.191 | 0.009 |
| Se | -0.925 | -0.929 | 0.004 |
| F | -0.865 | -0.863 | 0.002 |

Hirshfeld's rule divides space otherwise. It shares the density at each point among the atoms in proportion to their free, neutral densities, and usually gives smaller charges. Here it was applied to the smooth valence density of the first run.

```
* Integrated atomic properties
# Integrable properties 1 to 4
# Id   cp   ncp   Name  Z   mult     Volume            Pop             Lap          electrons
  1    1    1      F    9   --   9.35562284E+01  9.18593306E+00 -2.21738907E+00  7.15772701E+00
  2    2    2      Si   14  --   1.33863971E+02  1.37001389E+01  1.85467714E+00  3.80022253E+00
  3    3    3      Si   14  --   1.58792216E+02  1.35981820E+01  3.42136559E+00  3.71608754E+00
  4    4    4      Si   14  --   1.35143096E+02  1.37750102E+01  1.83196242E+00  3.80178481E+00
  5    5    5      Si   14  --   1.33480668E+02  1.41402800E+01  1.82520084E+00  3.80008484E+00
  6    6    6      Fe   26  --   1.23059000E+02  2.58892529E+01  6.20845729E-01  1.58346515E+01
  7    7    7      Fe   26  --   1.27458563E+02  2.58289196E+01  8.27352846E-01  1.57480962E+01
  8    8    8      Fe   26  --   1.13594222E+02  2.52009060E+01  5.89975873E-01  1.58431855E+01
  9    9    9      Se   34  --   1.81993709E+02  3.90000599E+01 -9.27313959E-01  6.09202480E+00
  10   10   10     Se   34  --   1.74554592E+02  3.41688391E+01 -2.88119942E-01  6.12266506E+00
  11   11   11     Se   34  --   1.97637811E+02  3.52844718E+01 -9.38136884E-01  6.08819583E+00
  12   12   12     Se   34  --   1.62309156E+02  3.32401559E+01 -7.77521889E-01  6.11492514E+00
  13   13   13     Se   34  --   1.86352057E+02  3.63562434E+01 -6.63516555E-01  6.08364381E+00
  14   14   14     Se   34  --   2.02550412E+02  3.31781621E+01 -9.05362766E-01  6.10742849E+00
  15   15   15     Se   34  --   1.63688825E+02  3.58377955E+01 -4.35946505E-01  6.13558458E+00
  16   16   16     Se   34  --   2.07882070E+02  3.71748993E+01 -9.09167627E-01  6.09663899E+00
  17   17   17     Se   34  --   1.66712998E+02  3.48448966E+01 -3.30441763E-01  6.11167627E+00
  18   18   18     Se   34  --   1.66271556E+02  3.37660418E+01 -7.77509384E-01  6.14619343E+00
  19   19   19     Se   34  --   1.87586180E+02  3.34852526E+01 -9.01894976E-01  6.09483243E+00
  20   20   20     Se   34  --   2.09006907E+02  3.27910124E+01 -8.99059117E-01  6.10435157E+00
------------------------------------------------------------------------------------------------
  Sum                            3.22549424E+03  5.60446453E+02  2.91815228E-09  1.43000000E+02
```

critic2 took 12.1 s, reading the grids included, with 16 threads (AMD EPYC).

| Element | Valence | Mean N | Hirshfeld charge (e) | Bader charge (e) |
| --- | --- | --- | --- | --- |
| Fe | 16 | 15.809 | +0.191 | +1.078 |
| Si | 4 | 3.780 | +0.220 | +2.182 |
| Se | 6 | 6.108 | -0.108 | -0.925 |
| F | 7 | 7.158 | -0.158 | -0.865 |

The nominal charges are oxidation states that were assumed with the composition, and not calculated, so they need not be this structure's. Against them the mean Bader charges are Fe +1.08 for +3 (36%), Si +2.18 for +4 (55%), Se -0.92 for -2 (46%) and F -0.86 for -1 (86%).

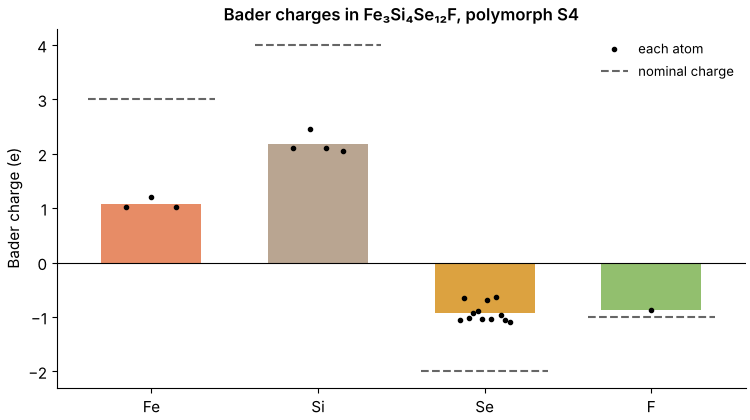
The Bader charge of each atom (dots) and each element's mean (bars), with the assumed nominal charges (dashed).

Neighbours are pairs with no third atom in the sphere that they span, and within 1.2 times either atom's nearest distance, with each distance scaled by the two covalent radii. A contact with under a fifth of the density of the densest one between the same elements is left out, as is one whose line dips twice. Along each pair's straight line the density of all electrons was interpolated, and its least value found. That lies close to the bond critical point of an unbent bond. It is low where closed shells touch, and higher where electrons are shared. Its place divides the distance into two radii.

| Pair | Distance (Å) | In the cell | Least density (e/Å³) | First radius (Å) | Second radius (Å) |
| --- | --- | --- | --- | --- | --- |
| Si2–F | 1.595 | 1 | 1.039 | 0.67 | 0.93 |
| Si2–Se5 | 2.267 | 1 | 0.667 | 0.84 | 1.43 |
| Si4–Se10 | 2.269 | 1 | 0.641 | 0.82 | 1.45 |
| Si2–Se12 | 2.275 | 2 | 0.643 | 0.82 | 1.46 |
| Si1–Se1 | 2.277 | 1 | 0.634 | 0.82 | 1.46 |
| Si3–Se11 | 2.277 | 1 | 0.634 | 0.82 | 1.46 |
| Si1–Se11 | 2.279 | 1 | 0.634 | 0.82 | 1.46 |
| Si3–Se1 | 2.279 | 1 | 0.636 | 0.82 | 1.46 |
| Si4–Se4 | 2.288 | 1 | 0.630 | 0.85 | 1.44 |
| Si3–Se6 | 2.290 | 2 | 0.624 | 0.82 | 1.47 |
| Si1–Se8 | 2.291 | 1 | 0.625 | 0.82 | 1.47 |
| Si1–Se8 | 2.292 | 1 | 0.625 | 0.83 | 1.47 |
| Si4–Se3 | 2.300 | 2 | 0.614 | 0.83 | 1.47 |
| Fe3–Se2 | 2.385 | 1 | 0.489 | 1.07 | 1.31 |
| Fe1–Se2 | 2.401 | 1 | 0.498 | 1.10 | 1.30 |
| Fe1–Se2 | 2.402 | 1 | 0.498 | 1.10 | 1.30 |
| Fe3–Se9 | 2.406 | 2 | 0.500 | 1.11 | 1.30 |
| Fe1–Se9 | 2.417 | 1 | 0.454 | 1.06 | 1.35 |
| Fe2–Se7 | 2.428 | 1 | 0.501 | 1.09 | 1.34 |
| Fe3–Se7 | 2.448 | 1 | 0.454 | 1.10 | 1.35 |
| Fe3–Se7 | 2.449 | 1 | 0.453 | 1.10 | 1.35 |
| Fe1–Se5 | 2.496 | 1 | 0.413 | 1.10 | 1.40 |
| Fe1–Se5 | 2.498 | 1 | 0.411 | 1.10 | 1.40 |
| Fe2–Se10 | 2.519 | 2 | 0.403 | 1.13 | 1.39 |
| Fe2–Se4 | 2.553 | 1 | 0.388 | 1.15 | 1.40 |
| Fe2–Se4 | 2.555 | 1 | 0.387 | 1.15 | 1.41 |
| Fe1–Fe3 | 2.930 | 1 | 0.205 | 1.47 | 1.47 |
| Fe1–Fe3 | 2.932 | 1 | 0.205 | 1.47 | 1.47 |

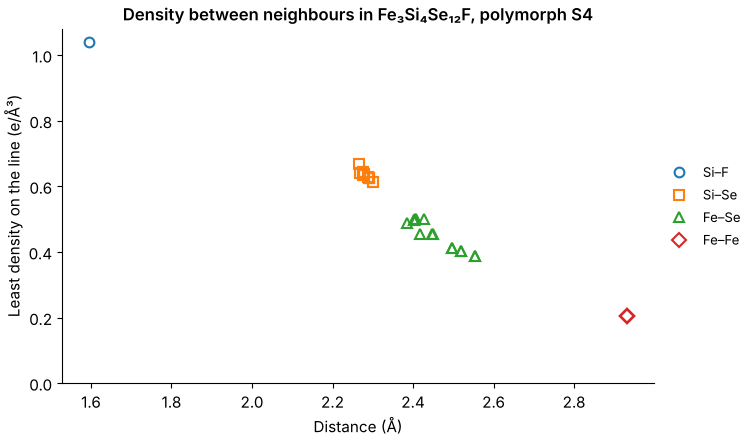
The least electron density on the straight line between each pair of neighbours, against their distance.

This is the density in e/Å³ along the densest contact of each pair of elements, against the share of the way from the first atom to the second.

| Share | Si–F, 1.59 Å | Si–Se, 2.27 Å | Fe–Se, 2.43 Å | Fe–Fe, 2.93 Å |
| --- | --- | --- | --- | --- |
| 0.15 | 36.8 | 12.2 | 19.1 | 12.2 |
| 0.20 | 15.6 | 3.32 | 8.67 | 4.16 |
| 0.25 | 6.23 | 1.18 | 3.52 | 1.46 |
| 0.30 | 2.64 | 0.737 | 1.52 | 0.616 |
| 0.35 | 1.4 | 0.668 | 0.801 | 0.344 |
| 0.40 | 1.06 | 0.672 | 0.558 | 0.25 |
| 0.45 | 1.08 | 0.696 | 0.501 | 0.215 |
| 0.50 | 1.27 | 0.741 | 0.532 | 0.205 |
| 0.55 | 1.63 | 0.818 | 0.62 | 0.215 |
| 0.60 | 2.17 | 0.934 | 0.762 | 0.248 |
| 0.65 | 3 | 1.12 | 0.969 | 0.339 |
| 0.70 | 4.23 | 1.55 | 1.32 | 0.604 |
| 0.75 | 6.03 | 3.02 | 2.3 | 1.43 |
| 0.80 | 8.4 | 9.1 | 6.45 | 4.1 |
| 0.85 | 11.5 | 32.9 | 25 | 12 |

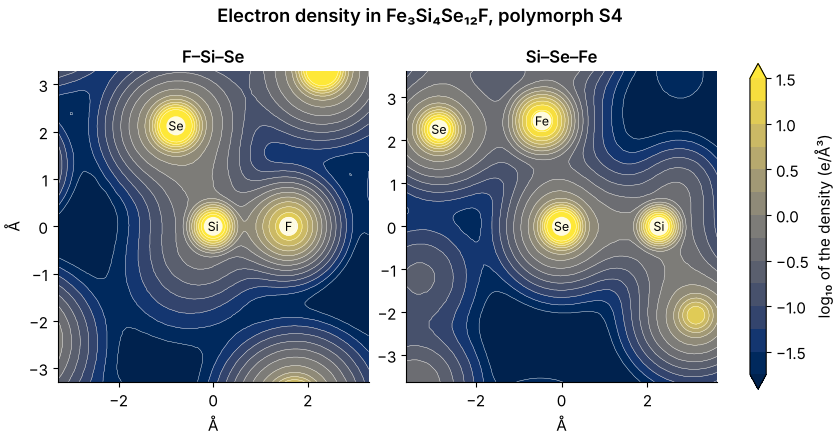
The density of all electrons in planes through F–Si–Se and Si–Se–Fe, with contours a quarter of a decade apart. Atoms within 0.35 Å of a plane are labelled.

The electron localisation function, ELF, is near 1 where electrons pair, 0.5 in a uniform gas, and near 0 between closed shells. It was found from the smooth valence orbitals, as the mean of the two spins', on a grid of 24×36×140 points, so it is only qualitative near a nucleus, and means nothing inside the cores. These are its values along the same lines.

| Share | Si–F | Si–Se | Fe–Se | Fe–Fe |
| --- | --- | --- | --- | --- |
| 0.25 | 0.24 | 0.80 | 0.50 | 0.34 |
| 0.30 | 0.41 | 0.88 | 0.32 | 0.19 |
| 0.35 | 0.57 | 0.91 | 0.23 | 0.16 |
| 0.40 | 0.68 | 0.92 | 0.29 | 0.20 |
| 0.45 | 0.74 | 0.91 | 0.46 | 0.26 |
| 0.50 | 0.78 | 0.89 | 0.65 | 0.28 |
| 0.55 | 0.81 | 0.87 | 0.80 | 0.26 |
| 0.60 | 0.82 | 0.85 | 0.86 | 0.19 |
| 0.65 | 0.82 | 0.82 | 0.87 | 0.15 |
| 0.70 | 0.79 | 0.77 | 0.85 | 0.17 |
| 0.75 | 0.74 | 0.69 | 0.81 | 0.32 |

| Pair | Mean ELF where the density is least |
| --- | --- |
| Si–F | 0.70 |
| Si–Se | 0.89 |
| Fe–Se | 0.40 |
| Fe–Fe | 0.28 |

Only the outer shell of Si counts in this ELF, which raises it beside that element even where a bond is ionic. A high value there doesn't show covalent bonding.

Its maxima above 0.6 that lie over 0.45 Å from every nucleus mark bonding pairs, lone pairs, or the closed outer shell of an anion or a cation. One this close to a heavy atom can lie inside its core. In a void with almost no density the function is unreliable. Those over 0.5 Å beyond the nearest atom's covalent radius aren't listed. This is the highest beside each site.

| Nearest site | ELF | Fractional position | Distance (Å) | Next nearest | Its distance (Å) |
| --- | --- | --- | --- | --- | --- |
| Se12 | 0.94 | 0.083 0.778 0.821 | 0.88 | Si2 | 2.61 |
| Se6 | 0.94 | 0.583 0.083 0.136 | 0.85 | Si3 | 2.64 |
| Se8 | 0.94 | 0.583 0.500 0.871 | 0.86 | Si1 | 2.67 |
| Se3 | 0.94 | 0.083 0.417 0.200 | 0.87 | Si4 | 2.71 |
| Se5 | 0.94 | 0.583 0.639 0.686 | 0.88 | Si2 | 2.64 |
| Se11 | 0.93 | 0.875 0.389 0.064 | 0.89 | Si1 | 2.71 |
| Se1 | 0.93 | 0.292 0.000 0.971 | 0.81 | Si1 | 2.73 |
| Se4 | 0.93 | 0.583 0.500 0.414 | 0.84 | Si4 | 2.81 |
| Se10 | 0.93 | 0.583 0.944 0.264 | 0.84 | Si4 | 2.73 |
| Se9 | 0.92 | 0.083 0.583 0.507 | 0.86 | Fe3 | 2.78 |
| Se2 | 0.92 | 0.583 0.333 0.614 | 0.83 | Fe1 | 2.82 |
| Se7 | 0.92 | 0.083 0.250 0.457 | 0.83 | Fe3 | 2.83 |
| Si2 | 0.91 | 0.583 0.917 0.721 | 0.95 | Se5 | 1.33 |
| Si3 | 0.90 | 0.875 0.861 0.100 | 0.99 | Se6 | 1.31 |
| Si1 | 0.90 | 0.875 0.500 0.943 | 0.97 | Se8 | 1.34 |
| Si4 | 0.90 | 0.375 0.417 0.271 | 0.93 | Se3 | 1.38 |
| F | 0.86 | 0.708 0.278 0.729 | 0.54 | Si2 | 1.91 |

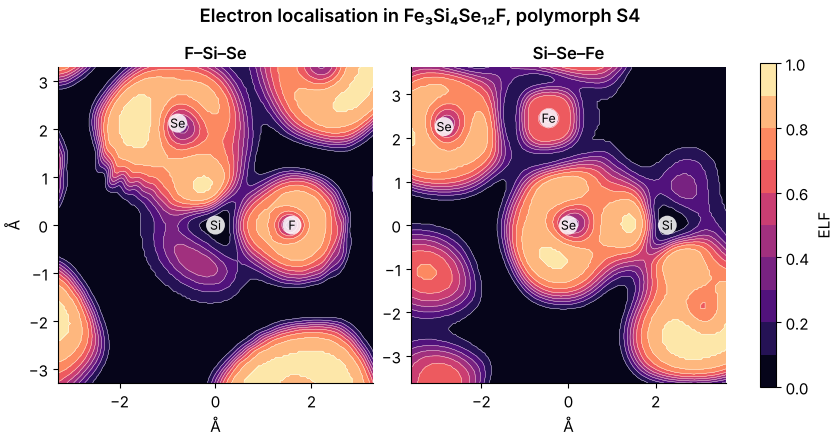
The electron localisation function of the valence electrons in planes through F–Si–Se and Si–Se–Fe. Atoms within 0.35 Å of a plane are labelled, and values inside their cores mean nothing. Any specks or ragged edges where the density is low are numerical noise.

VASP averages an electron's electrostatic energy in the smooth density over a small sphere round each nucleus. Between atoms of one element, a lower energy tends to bind the core electrons more tightly. It isn't a core level, which also feels exchange and correlation, and the true shape of the atom's own shells inside its sphere. So calculated core levels can split by more or less. These are VASP's values in eV, with the atoms in order of atomic number.

```
 average (electrostatic) potential at core
       1-120.7301       2 -90.4377       3 -90.5657       4 -90.4816       5 -90.7095
       6 -93.7534       7 -95.2066       8 -93.9861       9 -59.4048      10 -59.0224
      11 -59.8540      12 -59.6058      13 -59.3180      14 -59.5809      15 -59.1636
      16 -59.4819      17 -59.1886      18 -59.5548      19 -59.4198      20 -59.4561
```

| Site | Energy at the core (eV) | Below the element's mean (eV) | Madelung potential of the Bader charges (V) | Of the nominal charges (V) |
| --- | --- | --- | --- | --- |
| Fe1 | -93.753 | -0.56 | -8.38 | -24.59 |
| Fe2 | -95.207 | +0.89 | -8.80 | -20.60 |
| Fe3 | -93.986 | -0.33 | -8.85 | -26.14 |
| Si1 | -90.438 | -0.11 | -15.31 | -29.49 |
| Si2 | -90.566 | +0.02 | -21.11 | -34.64 |
| Si3 | -90.482 | -0.07 | -15.33 | -28.81 |
| Si4 | -90.710 | +0.16 | -15.46 | -28.87 |
| Se1 | -59.405 | -0.02 | +12.51 | +23.40 |
| Se2 | -59.022 | -0.40 | +5.34 | +16.94 |
| Se3 | -59.854 | +0.43 | +10.53 | +21.98 |
| Se4 | -59.606 | +0.18 | +10.94 | +24.01 |
| Se5 | -59.318 | -0.10 | +9.58 | +20.32 |
| Se6 | -59.581 | +0.16 | +10.42 | +20.49 |
| Se7 | -59.164 | -0.26 | +6.72 | +19.00 |
| Se8 | -59.482 | +0.06 | +10.36 | +19.38 |
| Se9 | -59.189 | -0.23 | +4.98 | +16.02 |
| Se10 | -59.555 | +0.13 | +11.15 | +25.20 |
| Se11 | -59.420 | 0.00 | +12.65 | +24.05 |
| Se12 | -59.456 | +0.04 | +11.28 | +18.38 |
| F | -120.730 | 0.00 | +12.61 | +17.23 |

The Madelung potentials are Ewald sums over point charges at the other nuclei. A higher one binds electrons more tightly, but it leaves out the atom's own charge and the shapes of its neighbours, so it need not follow small shifts. Their energy, E = ½ Σ qV, is -7.49 eV per atom with the Bader charges and -30.42 with the nominal ones.

## Vibrations at the zone centre, in DFT: polymorph S4 of Fe3Si4Se12F

### The relaxed cell

A calculation with spin can converge on a state that isn't the lowest. With a U, here 4.96 eV on Fe, several fillings of a partly filled shell can each be self-consistent too. So a single point in r²SCAN+rVV10+U came before the relaxation, on a coarse k-mesh and with scf.lower_state_search set to standard. At that setting our DFT code can try other magnetic orders of the same cell and keep a lower one. It doesn't always try any, and no setting proves that a state is the lowest.

That run ended at an energy of -82543.4880 eV, with a net moment of 3.72 μB in its cell. It left the order that it started from, going from parallel moments on 3 Fe to opposed moments (2 Fe up, 1 Fe down). The relaxed cell has a net moment of 3.96 μB, with opposed moments (2 Fe up, 1 Fe down). The table has each atom that was given a starting moment or ended either run with at least 0.3 μB. These moments needn't add up to the cell's.

| Atom | Start (μB) | After the single point (μB) | Relaxed (μB) |
|---|---:|---:|---:|
| Fe1 | 3.45 | 3.80 | 3.79 |
| Fe2 | 3.58 | 3.59 | 3.60 |
| Fe3 | 3.45 | -3.81 | -3.77 |
| Se1 | -0.03 | 0.00 | 0.00 |
| Se2 | -0.03 | 0.10 | 0.14 |
| Se3 | -0.03 | 0.01 | 0.01 |
| Se4 | -0.03 | -0.05 | -0.05 |
| Se5 | -0.03 | 0.08 | 0.09 |
| Se6 | -0.03 | 0.00 | 0.00 |
| Se7 | -0.03 | -0.12 | -0.06 |
| Se8 | -0.03 | 0.00 | 0.00 |
| Se9 | -0.03 | -0.04 | -0.03 |
| Se10 | -0.03 | -0.05 | -0.04 |
| Se11 | -0.03 | 0.00 | 0.00 |
| Se12 | -0.03 | 0.01 | 0.01 |

Frequencies are curvatures of the energy at its minimum, and a low one moves a lot with a small error in the structure. So the cell and the atoms were relaxed again with the settings that give the forces: r²SCAN+rVV10 with a Hubbard U of 4.96 eV on Fe in our DFT code, with projector-augmented waves up to 500 eV and a mesh of 10×6×2 k-points through Γ. All the runs here are without spin–orbit coupling. Our DFT code's steps follow, between which the energy can also shift slightly as the basis follows the cell. The aim was forces under 0.004 eV/Å and stresses under 0.01 GPa.

| Step | Energy above the lowest (meV/atom) | Largest force component (eV/Å) | Pressure (GPa) |
| --- | --- | --- | --- |
| 1 | 4.672 | 0.7824 | 0.056 |
| 2 | 3.592 | 0.5839 | 0.022 |
| 3 | 3.008 | 0.2137 | -0.051 |
| 4 | 0.877 | 0.0711 | -0.033 |
| 5 | 0.387 | 0.0483 | 0.012 |
| 6 | 0.074 | 0.0238 | -0.006 |
| 7 | 0.010 | 0.0123 | -0.003 |
| 8 | 0.001 | 0.0067 | 0.000 |
| 9 | 0.000 | 0.0033 | 0.002 |

The volume went from 25.076 to 24.926 Å³ per atom. The total energy at rest is -4127.1805 eV per atom, which compares only with runs of the same build and settings and the same U. The space group is Cm and the point group m. The primitive cell that it returned, averaged over that symmetry, has these vectors, as rows in Å. They fix the Cartesian axes x, y and z of every tensor below:

```
 3.5315   0.0015  -0.1333
-0.0040   6.1605  -0.0357
-0.9008  -1.6352  22.9582
```

The conventional cell, to whose axes a, b and c the modes' labels refer, is:

```
 -1.7299    3.2688  -45.7830
  3.5315    0.0015   -0.1333
  0.0040   -6.1605    0.0357
```

| Atom | Fractional coordinates in the primitive cell | Moment (μB) |
| --- | --- | --- |
| F1 | 0.63969 0.22748 0.74820 | 0.00 |
| Si1 | 0.24832 0.57371 0.96547 | 0.00 |
| Si2 | 0.64857 0.98253 0.76598 | 0.00 |
| Si3 | 0.30458 0.83899 0.07799 | 0.00 |
| Si4 | 0.41049 0.38788 0.28980 | 0.01 |
| Fe1 | 0.07665 0.93560 0.62214 | 3.79 |
| Fe2 | -0.06032 0.85155 0.34820 | 3.60 |
| Fe3 | 0.51738 0.95340 0.50359 | -3.77 |
| Se1 | 0.25790 0.94276 0.98463 | 0.00 |
| Se2 | 0.56341 0.20440 0.59566 | 0.14 |
| Se3 | -0.11668 0.50781 0.23546 | 0.01 |
| Se4 | 0.45544 0.56719 0.37972 | -0.05 |
| Se5 | 0.60845 0.74940 0.68573 | 0.09 |
| Se6 | 0.83255 0.96974 0.13394 | 0.00 |
| Se7 | -0.01345 0.10935 0.44192 | -0.06 |
| Se8 | 0.72013 0.44370 0.90909 | 0.00 |
| Se9 | 0.03212 0.68527 0.53307 | -0.03 |
| Se10 | 0.40690 0.02180 0.28264 | -0.04 |
| Se11 | 0.29495 0.46934 0.05874 | 0.00 |
| Se12 | 0.17877 0.93089 0.82637 | 0.01 |

The spins are collinear and not all parallel, with 4.0 μB in the cell: opposed moments (2 Fe up, 1 Fe down); started from the lowest order of the magnetic calculations and ended in another.

The U is the same as in the magnetic calculations, where it is calculated by linear response. A U belongs to its program's projectors, so this one is our DFT code's alone.

The tensors are averaged over the crystal's symmetry without its spins, which this order may break slightly.

On the 10×6×2 k-mesh, r²SCAN+rVV10+U gives this structure no gap. The levels are filled as a metal's, with a Gaussian smearing of 0.05 eV, and the frequencies can depend on both that width and the mesh. The response to an electric field wasn't calculated, as that is done here only for gaps above 0.3 eV.

### Displaced cells and force constants

Each atom that symmetry doesn't relate to an earlier one was moved by 0.015 Å, in as many directions as its site's symmetry needs, and in both senses unless symmetry turns one into the other. That takes 80 cells, where there would be 120 without symmetry. Our DFT code returned these energies in eV (at zero smearing) and forces along x, y and z in eV/Å, with the shifts in Å:

```
at rest; energy -82543.609089
F1 -0.00001 0.00058 -0.00029
Si1 -0.00001 -0.00086 -0.00015
Si2 0.00000 -0.00066 0.00008
Si3 0.00003 0.00019 0.00064
Si4 -0.00012 0.00027 -0.00327
Fe1 0.00005 0.00078 0.00169
Fe2 -0.00011 -0.00132 -0.00298
Fe3 -0.00001 -0.00100 -0.00019
Se1 -0.00001 0.00045 -0.00012
Se2 0.00000 -0.00002 -0.00015
Se3 0.00003 -0.00034 0.00065
Se4 0.00007 0.00001 0.00189
Se5 0.00002 -0.00021 0.00040
Se6 -0.00002 0.00083 -0.00063
Se7 0.00005 -0.00025 0.00118
Se8 0.00001 -0.00013 0.00038
Se9 -0.00006 0.00023 -0.00148
Se10 0.00009 0.00143 0.00235
Se11 0.00000 -0.00012 -0.00001
Se12 0.00000 0.00012 0.00001

F1 moved by -0.00059 -0.00106 0.01495; energy -82543.608445
F1 -0.00122 0.14476 -0.07734
Si1 -0.00022 -0.00307 -0.00582
Si2 0.00183 -0.13517 0.07580
Si3 0.00002 0.00062 0.00041
Si4 -0.00014 0.00042 -0.00364
Fe1 -0.00003 -0.00137 -0.00098
Fe2 -0.00011 -0.00128 -0.00308
Fe3 -0.00001 -0.00144 -0.00055
Se1 0.00002 0.00165 0.00064
Se2 0.00016 0.00140 0.00376
Se3 0.00003 -0.00037 0.00087
Se4 0.00008 0.00010 0.00221
Se5 0.00034 0.01239 -0.00030
Se6 -0.00001 0.00085 -0.00024
Se7 0.00004 0.00012 0.00093
Se8 0.00008 0.00013 0.00275
Se9 -0.00003 0.00039 -0.00087
Se10 0.00010 0.00125 0.00245
Se11 0.00008 -0.00029 0.00215
Se12 -0.00100 -0.02108 0.00086

F1 moved by 0.00059 0.00106 -0.01495; energy -82543.608414
F1 0.00113 -0.14135 0.07867
Si1 0.00021 0.00137 0.00556
Si2 -0.00168 0.13183 -0.07746
Si3 0.00003 -0.00025 0.00086
Si4 -0.00011 0.00012 -0.00289
Fe1 0.00014 0.00298 0.00436
Fe2 -0.00010 -0.00136 -0.00289
Fe3 0.00000 -0.00054 0.00018
Se1 -0.00003 -0.00076 -0.00089
Se2 -0.00018 -0.00146 -0.00421
Se3 0.00002 -0.00032 0.00042
Se4 0.00005 -0.00008 0.00157
Se5 -0.00032 -0.01282 0.00112
Se6 -0.00004 0.00082 -0.00102
Se7 0.00006 -0.00062 0.00143
Se8 -0.00005 -0.00038 -0.00198
Se9 -0.00009 0.00008 -0.00208
Se10 0.00009 0.00161 0.00225
Se11 -0.00008 0.00007 -0.00218
Se12 0.00095 0.02106 -0.00082

F1 moved by -0.00001 0.01500 -0.00009; energy -82543.605821
F1 0.00419 -0.42979 0.10610
Si1 -0.00001 -0.00206 -0.00016
Si2 -0.00418 0.39920 -0.10635
Si3 0.00003 -0.00028 0.00085
Si4 -0.00012 0.00030 -0.00329
Fe1 0.00009 0.00531 0.00264
Fe2 -0.00011 -0.00136 -0.00302
Fe3 0.00000 -0.00020 0.00015
Se1 0.00000 0.00094 0.00002
Se2 -0.00005 -0.00007 -0.00150
Se3 0.00003 -0.00036 0.00065
Se4 0.00006 0.00001 0.00188
Se5 0.00028 0.01464 0.00756
Se6 -0.00003 0.00097 -0.00075
Se7 0.00005 -0.00050 0.00132
Se8 -0.00004 0.00109 -0.00097
Se9 -0.00005 -0.00005 -0.00144
Se10 0.00009 0.00143 0.00236
Se11 0.00003 0.00021 0.00073
Se12 -0.00026 0.01057 -0.00677

F1 moved by 0.00001 -0.01500 0.00009; energy -82543.605609
F1 -0.00468 0.46922 -0.11871
Si1 -0.00001 0.00034 -0.00013
Si2 0.00466 -0.43831 0.11856
Si3 0.00002 0.00065 0.00043
Si4 -0.00012 0.00024 -0.00324
Fe1 0.00002 -0.00380 0.00068
Fe2 -0.00011 -0.00128 -0.00294
Fe3 -0.00002 -0.00180 -0.00053
Se1 -0.00001 -0.00004 -0.00025
Se2 0.00005 0.00003 0.00126
Se3 0.00003 -0.00033 0.00064
Se4 0.00007 0.00002 0.00189
Se5 -0.00025 -0.01549 -0.00692
Se6 -0.00002 0.00070 -0.00050
Se7 0.00004 0.00000 0.00104
Se8 0.00007 -0.00133 0.00171
Se9 -0.00006 0.00052 -0.00151
Se10 0.00009 0.00144 0.00234
Se11 -0.00003 -0.00046 -0.00076
Se12 0.00027 -0.01034 0.00695

Si1 moved by -0.00059 -0.00106 0.01495; energy -82543.606808
F1 -0.00022 0.00062 -0.00581
Si1 -0.00106 -0.04009 -0.30282
Si2 0.00070 0.00533 0.01891
Si3 0.00039 0.02858 0.00198
Si4 -0.00010 -0.00015 -0.00277
Fe1 0.00022 -0.00045 0.00620
Fe2 -0.00010 -0.00121 -0.00282
Fe3 -0.00003 -0.00180 -0.00087
Se1 0.00033 0.00737 0.02630
Se2 0.00000 -0.00008 -0.00020
Se3 0.00001 -0.00017 0.00046
Se4 0.00005 -0.00010 0.00152
Se5 -0.00032 -0.00148 -0.00863
Se6 -0.00003 -0.00431 0.00334
Se7 0.00006 -0.00027 0.00143
Se8 -0.00414 0.05944 0.13582
Se9 -0.00011 0.00019 -0.00281
Se10 0.00010 0.00161 0.00247
Se11 0.00443 -0.04968 0.13495
Se12 -0.00018 -0.00337 -0.00665

Si1 moved by 0.00059 0.00106 -0.01495; energy -82543.606936
F1 0.00020 0.00054 0.00525
Si1 -0.00030 0.04501 0.29525
Si2 -0.00070 -0.00666 -0.01881
Si3 -0.00033 -0.02751 -0.00085
Si4 -0.00014 0.00068 -0.00374
Fe1 -0.00012 0.00197 -0.00289
Fe2 -0.00011 -0.00143 -0.00314
Fe3 0.00002 -0.00021 0.00046
Se1 -0.00033 -0.00723 -0.02681
Se2 0.00000 0.00007 -0.00006
Se3 0.00004 -0.00053 0.00082
Se4 0.00008 0.00013 0.00224
Se5 0.00035 0.00105 0.00946
Se6 -0.00001 0.00587 -0.00451
Se7 0.00004 -0.00021 0.00090
Se8 0.00505 -0.06214 -0.13635
Se9 0.00000 0.00026 -0.00008
Se10 0.00009 0.00125 0.00223
Se11 -0.00400 0.04547 -0.12610
Se12 0.00018 0.00362 0.00675

Si1 moved by -0.00001 0.01500 -0.00009; energy -82543.607343
F1 -0.00010 -0.00064 -0.00253
Si1 -0.00212 -0.23170 -0.05860
Si2 0.00026 0.00328 0.00696
Si3 0.00105 -0.02642 0.02740
Si4 -0.00016 0.00131 -0.00413
Fe1 0.00012 0.00052 0.00335
Fe2 -0.00012 -0.00164 -0.00318
Fe3 -0.00002 -0.00130 -0.00042
Se1 0.00046 0.14778 0.01378
Se2 -0.00001 -0.00006 -0.00023
Se3 0.00004 -0.00074 0.00104
Se4 0.00010 -0.00004 0.00270
Se5 -0.00009 -0.00078 -0.00230
Se6 -0.00025 0.00933 -0.00641
Se7 0.00005 -0.00019 0.00127
Se8 0.00240 0.05625 0.06409
Se9 -0.00007 0.00020 -0.00196
Se10 0.00008 0.00116 0.00208
Se11 -0.00149 0.04410 -0.03900
Se12 -0.00015 -0.00042 -0.00391

Si1 moved by 0.00001 -0.01500 0.00009; energy -82543.607465
F1 0.00008 0.00179 0.00204
Si1 0.00201 0.21815 0.05561
Si2 -0.00027 -0.00464 -0.00710
Si3 -0.00098 0.02628 -0.02573
Si4 -0.00009 -0.00081 -0.00232
Fe1 -0.00001 0.00105 -0.00005
Fe2 -0.00010 -0.00099 -0.00276
Fe3 0.00000 -0.00068 0.00007
Se1 -0.00041 -0.13641 -0.01230
Se2 0.00000 0.00003 -0.00007
Se3 0.00001 0.00004 0.00019
Se4 0.00003 0.00006 0.00099
Se5 0.00012 0.00038 0.00326
Se6 0.00019 -0.00755 0.00502
Se7 0.00005 -0.00032 0.00107
Se8 -0.00237 -0.05498 -0.06350
Se9 -0.00004 0.00028 -0.00097
Se10 0.00010 0.00174 0.00259
Se11 0.00153 -0.04407 0.03990
Se12 0.00015 0.00067 0.00404

Si2 moved by -0.00059 -0.00106 0.01495; energy -82543.606197
F1 0.00167 -0.13946 0.07671
Si1 0.00070 0.00600 0.01890
Si2 -0.00067 0.12135 -0.36988
Si3 0.00004 -0.00127 0.00132
Si4 -0.00007 -0.00022 -0.00200
Fe1 0.00063 0.00072 0.01656
Fe2 -0.00008 -0.00106 -0.00218
Fe3 -0.00003 -0.00165 -0.00102
Se1 -0.00008 -0.00455 -0.00262
Se2 0.00001 -0.00060 0.00053
Se3 0.00000 -0.00024 -0.00008
Se4 0.00003 -0.00026 0.00100
Se5 0.00266 0.05836 0.10089
Se6 -0.00007 0.00081 -0.00183
Se7 0.00003 -0.00030 0.00066
Se8 -0.00014 -0.00004 -0.00589
Se9 -0.00013 -0.00111 -0.00152
Se10 0.00008 0.00197 0.00187
Se11 -0.00026 0.00073 -0.00716
Se12 -0.00431 -0.03916 0.17573

Si2 moved by 0.00059 0.00106 -0.01495; energy -82543.606310
F1 -0.00181 0.14240 -0.07547
Si1 -0.00070 -0.00766 -0.01896
Si2 0.00211 -0.11835 0.36988
Si3 0.00001 0.00152 -0.00013
Si4 -0.00017 0.00078 -0.00456
Fe1 -0.00053 0.00077 -0.01356
Fe2 -0.00014 -0.00156 -0.00378
Fe3 0.00001 -0.00039 0.00049
Se1 0.00006 0.00536 0.00228
Se2 -0.00001 0.00064 -0.00069
Se3 0.00005 -0.00045 0.00139
Se4 0.00010 0.00030 0.00281
Se5 -0.00290 -0.06316 -0.10483
Se6 0.00002 0.00089 0.00058
Se7 0.00006 -0.00012 0.00161
Se8 0.00016 -0.00026 0.00648
Se9 0.00003 0.00152 -0.00120
Se10 0.00011 0.00088 0.00283
Se11 0.00026 -0.00080 0.00710
Se12 0.00327 0.03769 -0.17227

Si2 moved by -0.00001 0.01500 -0.00009; energy -82543.605059
F1 -0.00439 0.43841 -0.11132
Si1 0.00023 0.00313 0.00607
Si2 0.00377 -0.54011 0.09387
Si3 0.00002 0.00021 0.00050
Si4 -0.00011 0.00006 -0.00285
Fe1 -0.00007 -0.01134 -0.00183
Fe2 -0.00009 -0.00110 -0.00259
Fe3 -0.00008 -0.00277 -0.00203
Se1 -0.00005 -0.00070 -0.00128
Se2 0.00014 0.00262 0.00358
Se3 0.00002 -0.00028 0.00042
Se4 0.00006 -0.00006 0.00168
Se5 0.00239 0.07299 0.06412
Se6 -0.00003 0.00067 -0.00080
Se7 0.00002 0.00046 0.00046
Se8 0.00000 -0.00104 0.00005
Se9 -0.00007 0.00069 -0.00179
Se10 0.00009 0.00158 0.00217
Se11 -0.00011 -0.00053 -0.00298
Se12 -0.00173 0.03710 -0.04546

Si2 moved by 0.00001 -0.01500 0.00009; energy -82543.605311
F1 0.00389 -0.39919 0.09866
Si1 -0.00024 -0.00478 -0.00632
Si2 -0.00314 0.50048 -0.07762
Si3 0.00003 0.00018 0.00076
Si4 -0.00014 0.00048 -0.00369
Fe1 0.00019 0.01285 0.00532
Fe2 -0.00012 -0.00154 -0.00338
Fe3 0.00006 0.00075 0.00163
Se1 0.00004 0.00157 0.00102
Se2 -0.00014 -0.00265 -0.00378
Se3 0.00003 -0.00040 0.00088
Se4 0.00007 0.00009 0.00210
Se5 -0.00248 -0.07457 -0.06642
Se6 -0.00002 0.00099 -0.00045
Se7 0.00008 -0.00094 0.00190
Se8 0.00002 0.00074 0.00065
Se9 -0.00004 -0.00021 -0.00117
Se10 0.00010 0.00128 0.00254
Se11 0.00011 0.00028 0.00293
Se12 0.00169 -0.03539 0.04443

Si3 moved by -0.00059 -0.00106 0.01495; energy -82543.606937
F1 -0.00002 0.00083 -0.00052
Si1 0.00035 0.02708 0.00141
Si2 0.00002 -0.00079 0.00087
Si3 0.00050 -0.04466 -0.29394
Si4 0.00009 -0.00265 0.00219
Fe1 0.00006 0.00047 0.00192
Fe2 -0.00005 -0.00082 -0.00142
Fe3 0.00001 -0.00096 0.00028
Se1 0.00394 -0.04485 0.12438
Se2 -0.00001 0.00008 -0.00023
Se3 -0.00010 -0.00087 -0.00204
Se4 -0.00011 -0.00026 -0.00273
Se5 -0.00001 -0.00006 -0.00027
Se6 -0.00519 0.06309 0.13639
Se7 0.00004 -0.00093 0.00090
Se8 0.00002 -0.00521 0.00433
Se9 -0.00007 0.00073 -0.00181
Se10 0.00014 0.00389 0.00265
Se11 0.00034 0.00590 0.02694
Se12 0.00005 -0.00002 0.00071

Si3 moved by 0.00059 0.00106 -0.01495; energy -82543.606816
F1 0.00000 0.00035 -0.00005
Si1 -0.00037 -0.02954 -0.00146
Si2 -0.00002 -0.00053 -0.00077
Si3 0.00090 0.03837 0.30257
Si4 -0.00034 0.00319 -0.00873
Fe1 0.00005 0.00107 0.00145
Fe2 -0.00016 -0.00179 -0.00450
Fe3 -0.00003 -0.00103 -0.00065
Se1 -0.00438 0.04974 -0.13346
Se2 0.00000 -0.00012 -0.00006
Se3 0.00015 0.00021 0.00330
Se4 0.00025 0.00023 0.00654
Se5 0.00004 -0.00035 0.00108
Se6 0.00425 -0.05896 -0.13644
Se7 0.00006 0.00042 0.00143
Se8 0.00001 0.00508 -0.00366
Se9 -0.00004 -0.00027 -0.00113
Se10 0.00004 -0.00101 0.00197
Se11 -0.00035 -0.00531 -0.02673
Se12 -0.00005 0.00028 -0.00069

Si3 moved by -0.00001 0.01500 -0.00009; energy -82543.607477
F1 0.00001 0.00013 0.00016
Si1 0.00099 -0.02689 0.02595
Si2 -0.00006 -0.00070 -0.00147
Si3 -0.00194 -0.21609 -0.05395
Si4 -0.00008 0.00080 -0.00218
Fe1 0.00004 0.00090 0.00121
Fe2 -0.00009 -0.00176 -0.00257
Fe3 0.00001 -0.00093 0.00019
Se1 -0.00159 0.04440 -0.04154
Se2 -0.00001 0.00002 -0.00024
Se3 -0.00001 -0.00064 -0.00040
Se4 0.00002 -0.00024 0.00070
Se5 0.00006 0.00003 0.00165
Se6 0.00243 0.05669 0.06493
Se7 0.00004 -0.00052 0.00091
Se8 -0.00020 0.00802 -0.00517
Se9 -0.00006 0.00051 -0.00149
Se10 0.00007 0.00225 0.00163
Se11 0.00037 0.13390 0.01128
Se12 0.00001 0.00012 0.00038

Si3 moved by 0.00001 -0.01500 0.00009; energy -82543.607369
F1 -0.00003 0.00106 -0.00065
Si1 -0.00102 0.02582 -0.02663
Si2 0.00005 -0.00072 0.00133
Si3 0.00209 0.22827 0.05779
Si4 -0.00016 -0.00034 -0.00426
Fe1 0.00007 0.00066 0.00209
Fe2 -0.00012 -0.00086 -0.00336
Fe3 -0.00002 -0.00105 -0.00054
Se1 0.00154 -0.04390 0.04041
Se2 0.00000 -0.00006 -0.00005
Se3 0.00006 -0.00001 0.00162
Se4 0.00011 0.00025 0.00299
Se5 -0.00003 -0.00043 -0.00072
Se6 -0.00246 -0.05657 -0.06592
Se7 0.00006 0.00002 0.00142
Se8 0.00023 -0.00841 0.00611
Se9 -0.00005 -0.00004 -0.00144
Se10 0.00012 0.00065 0.00303
Se11 -0.00043 -0.14451 -0.01299
Se12 -0.00001 0.00017 -0.00024

Si4 moved by -0.00059 -0.00106 0.01495; energy -82543.607141
F1 -0.00003 0.00055 -0.00068
Si1 0.00001 -0.00182 0.00030
Si2 0.00005 -0.00022 0.00143
Si3 0.00025 0.00121 0.00635
Si4 0.00040 0.03790 -0.25853
Fe1 0.00003 0.00001 0.00128
Fe2 -0.00061 -0.00203 -0.01915
Fe3 0.00005 -0.00029 0.00186
Se1 -0.00007 0.00102 -0.00174
Se2 0.00001 0.00018 -0.00005
Se3 -0.00391 -0.06700 0.12355
Se4 0.00436 0.03760 0.13444
Se5 -0.00002 -0.00018 -0.00044
Se6 -0.00013 0.00174 -0.00215
Se7 -0.00014 -0.00304 -0.00149
Se8 -0.00001 0.00001 -0.00027
Se9 0.00002 -0.00068 0.00054
Se10 -0.00021 -0.00334 0.01629
Se11 -0.00005 -0.00161 -0.00102
Se12 -0.00002 0.00000 -0.00050

Si4 moved by 0.00059 0.00106 -0.01495; energy -82543.607210
F1 0.00000 0.00061 0.00010
Si1 -0.00003 0.00012 -0.00060
Si2 -0.00005 -0.00110 -0.00127
Si3 -0.00020 -0.00084 -0.00512
Si4 -0.00184 -0.04461 0.24752
Fe1 0.00008 0.00154 0.00211
Fe2 0.00040 -0.00052 0.01321
Fe3 -0.00007 -0.00177 -0.00227
Se1 0.00006 -0.00014 0.00153
Se2 -0.00001 -0.00022 -0.00025
Se3 0.00481 0.06884 -0.12426
Se4 -0.00391 -0.03399 -0.12408
Se5 0.00005 -0.00024 0.00123
Se6 0.00008 -0.00006 0.00091
Se7 0.00024 0.00251 0.00385
Se8 0.00004 -0.00027 0.00103
Se9 -0.00013 0.00120 -0.00349
Se10 0.00042 0.00730 -0.01169
Se11 0.00005 0.00139 0.00103
Se12 0.00002 0.00025 0.00053

Si4 moved by -0.00001 0.01500 -0.00009; energy -82543.607309
F1 -0.00001 0.00062 -0.00014
Si1 -0.00002 0.00019 -0.00050
Si2 -0.00002 -0.00087 -0.00045
Si3 -0.00008 0.00077 -0.00218
Si4 0.00096 -0.23283 0.02292
Fe1 0.00004 0.00090 0.00141
Fe2 0.00000 0.01980 0.00019
Fe3 0.00001 0.00157 0.00035
Se1 0.00000 -0.00029 0.00015
Se2 -0.00001 -0.00022 -0.00022
Se3 -0.00268 0.05054 -0.07055
Se4 0.00123 0.02263 0.03305
Se5 0.00003 -0.00023 0.00080
Se6 0.00003 0.00015 0.00082
Se7 0.00008 -0.00111 0.00208
Se8 0.00003 -0.00033 0.00083
Se9 -0.00006 -0.00129 -0.00166
Se10 0.00042 0.13932 0.01243
Se11 0.00002 0.00048 0.00042
Se12 0.00001 0.00018 0.00023

Si4 moved by 0.00001 -0.01500 0.00009; energy -82543.607288
F1 -0.00002 0.00056 -0.00044
Si1 0.00001 -0.00193 0.00019
Si2 0.00002 -0.00045 0.00061
Si3 0.00014 -0.00033 0.00365
Si4 -0.00120 0.24497 -0.02893
Fe1 0.00007 0.00072 0.00209
Fe2 -0.00022 -0.02271 -0.00624
Fe3 -0.00003 -0.00370 -0.00086
Se1 -0.00002 0.00120 -0.00044
Se2 0.00000 0.00015 -0.00009
Se3 0.00270 -0.05198 0.07101
Se4 -0.00106 -0.02291 -0.02826
Se5 0.00000 -0.00019 -0.00001
Se6 -0.00008 0.00154 -0.00212
Se7 0.00003 0.00046 0.00073
Se8 0.00000 0.00007 -0.00009
Se9 -0.00006 0.00209 -0.00159
Se10 -0.00025 -0.14685 -0.00853
Se11 -0.00002 -0.00077 -0.00045
Se12 -0.00001 0.00006 -0.00022

Fe1 moved by -0.00059 -0.00106 0.01495; energy -82543.608162
F1 -0.00009 0.00123 -0.00277
Si1 0.00017 0.00090 0.00466
Si2 0.00059 -0.00327 0.01510
Si3 0.00003 -0.00027 0.00086
Si4 -0.00015 -0.00007 -0.00364
Fe1 0.00250 0.02634 -0.12467
Fe2 -0.00024 -0.00390 -0.00660
Fe3 0.00025 -0.00743 0.00953
Se1 -0.00003 -0.00074 -0.00092
Se2 -0.00318 -0.02017 0.01697
Se3 0.00002 -0.00040 0.00073
Se4 0.00006 0.00024 0.00142
Se5 -0.00136 -0.02918 0.04017
Se6 -0.00004 0.00084 -0.00103
Se7 0.00050 -0.00377 0.01141
Se8 -0.00004 -0.00039 -0.00114
Se9 0.00090 0.03750 0.04085
Se10 0.00015 0.00176 0.00387
Se11 -0.00007 0.00016 -0.00185
Se12 0.00001 0.00061 -0.00295

Fe1 moved by 0.00059 0.00106 -0.01495; energy -82543.608105
F1 0.00006 -0.00004 0.00216
Si1 -0.00018 -0.00258 -0.00484
Si2 -0.00057 0.00195 -0.01462
Si3 0.00002 0.00062 0.00041
Si4 -0.00010 0.00063 -0.00288
Fe1 -0.00226 -0.02168 0.12877
Fe2 0.00002 0.00132 0.00072
Fe3 -0.00026 0.00565 -0.01020
Se1 0.00002 0.00161 0.00066
Se2 0.00338 0.02010 -0.01702
Se3 0.00003 -0.00029 0.00056
Se4 0.00007 -0.00021 0.00237
Se5 0.00115 0.02734 -0.03844
Se6 -0.00001 0.00083 -0.00023
Se7 -0.00041 0.00339 -0.00933
Se8 0.00007 0.00013 0.00185
Se9 -0.00111 -0.03908 -0.04551
Se10 0.00003 0.00108 0.00082
Se11 0.00007 -0.00038 0.00179
Se12 -0.00002 -0.00036 0.00297

Fe1 moved by -0.00001 0.01500 -0.00009; energy -82543.608231
F1 -0.00008 0.00516 -0.00216
Si1 -0.00005 -0.00114 -0.00142
Si2 -0.00003 -0.01283 -0.00092
Si3 0.00001 0.00031 0.00034
Si4 -0.00015 0.00036 -0.00403
Fe1 0.00076 -0.11839 0.01907
Fe2 -0.00023 -0.00336 -0.00614
Fe3 -0.00023 -0.01174 -0.00621
Se1 0.00001 0.00075 0.00022
Se2 -0.00079 0.06184 -0.02018
Se3 0.00004 -0.00041 0.00090
Se4 0.00006 0.00029 0.00186
Se5 -0.00095 0.03522 -0.02476
Se6 -0.00002 0.00082 -0.00048
Se7 0.00032 -0.00071 0.00834
Se8 0.00003 -0.00015 0.00087
Se9 0.00104 0.04096 0.02796
Se10 0.00014 0.00140 0.00360
Se11 0.00002 -0.00020 0.00047
Se12 0.00010 0.00182 0.00267

Fe1 moved by 0.00001 -0.01500 0.00009; energy -82543.608188
F1 0.00006 -0.00392 0.00153
Si1 0.00004 -0.00058 0.00110
Si2 0.00003 0.01133 0.00101
Si3 0.00004 0.00007 0.00093
Si4 -0.00009 0.00019 -0.00251
Fe1 -0.00057 0.11764 -0.01384
Fe2 0.00001 0.00073 0.00019
Fe3 0.00021 0.00964 0.00563
Se1 -0.00002 0.00016 -0.00045
Se2 0.00073 -0.05890 0.01869
Se3 0.00002 -0.00028 0.00040
Se4 0.00007 -0.00025 0.00191
Se5 0.00101 -0.03563 0.02642
Se6 -0.00003 0.00085 -0.00077
Se7 -0.00023 0.00029 -0.00607
Se8 0.00000 -0.00010 -0.00010
Se9 -0.00119 -0.04109 -0.03212
Se10 0.00005 0.00144 0.00113
Se11 -0.00002 -0.00004 -0.00048
Se12 -0.00010 -0.00154 -0.00261

Fe2 moved by -0.00059 -0.00106 0.01495; energy -82543.608519
F1 -0.00002 0.00055 -0.00039
Si1 0.00000 -0.00104 -0.00001
Si2 0.00003 -0.00027 0.00088
Si3 0.00008 0.00059 0.00211
Si4 -0.00062 0.00192 -0.01933
Fe1 -0.00008 -0.00225 -0.00201
Fe2 0.00325 0.01894 -0.07390
Fe3 0.00024 -0.00191 0.00612
Se1 -0.00002 0.00055 -0.00067
Se2 -0.00001 0.00088 0.00042
Se3 0.00009 -0.00182 0.00296
Se4 -0.00162 -0.01756 0.02340
Se5 -0.00002 -0.00008 -0.00039
Se6 -0.00004 0.00091 -0.00132
Se7 0.00023 0.02592 0.01663
Se8 0.00001 -0.00011 0.00022
Se9 0.00037 -0.00764 0.00878
Se10 -0.00186 -0.01710 0.03691
Se11 -0.00001 -0.00056 -0.00034
Se12 0.00000 0.00009 -0.00008

Fe2 moved by 0.00059 0.00106 -0.01495; energy -82543.608603
F1 -0.00001 0.00062 -0.00018
Si1 -0.00001 -0.00066 -0.00028
Si2 -0.00003 -0.00105 -0.00074
Si3 -0.00003 -0.00028 -0.00098
Si4 0.00039 -0.00130 0.01271
Fe1 0.00019 0.00380 0.00535
Fe2 -0.00371 -0.02382 0.06792
Fe3 -0.00024 -0.00002 -0.00623
Se1 0.00002 0.00034 0.00049
Se2 0.00000 -0.00100 -0.00074
Se3 -0.00002 0.00115 -0.00172
Se4 0.00158 0.01717 -0.01974
Se5 0.00005 -0.00032 0.00116
Se6 0.00000 0.00077 0.00009
Se7 -0.00007 -0.02509 -0.01298
Se8 0.00002 -0.00014 0.00055
Se9 -0.00048 0.00799 -0.01162
Se10 0.00235 0.02130 -0.03350
Se11 0.00001 0.00036 0.00034
Se12 0.00000 0.00016 0.00011

Fe2 moved by -0.00001 0.01500 -0.00009; energy -82543.608500
F1 -0.00001 0.00054 -0.00025
Si1 0.00000 -0.00118 -0.00007
Si2 0.00001 -0.00044 0.00033
Si3 0.00004 -0.00026 0.00108
Si4 -0.00010 0.02151 -0.00242
Fe1 -0.00005 -0.00125 -0.00104
Fe2 0.00053 -0.07719 0.01313
Fe3 0.00004 -0.00440 0.00122
Se1 0.00000 0.00069 0.00011
Se2 0.00001 0.00074 0.00028
Se3 -0.00005 -0.00448 -0.00139
Se4 -0.00036 0.03014 -0.00926
Se5 0.00000 -0.00010 -0.00008
Se6 -0.00006 0.00134 -0.00145
Se7 0.00048 0.02183 0.01272
Se8 0.00001 -0.00006 0.00030
Se9 0.00018 -0.00359 0.00478
Se10 -0.00068 0.01617 -0.01800
Se11 0.00000 -0.00013 -0.00005
Se12 0.00000 0.00012 0.00007

Fe2 moved by 0.00001 -0.01500 0.00009; energy -82543.608537
F1 -0.00001 0.00063 -0.00032
Si1 -0.00001 -0.00053 -0.00024
Si2 -0.00001 -0.00088 -0.00020
Si3 0.00001 0.00064 0.00018
Si4 -0.00015 -0.02097 -0.00410
Fe1 0.00016 0.00283 0.00444
Fe2 -0.00077 0.07618 -0.01976
Fe3 -0.00006 0.00238 -0.00155
Se1 -0.00001 0.00021 -0.00034
Se2 -0.00002 -0.00082 -0.00058
Se3 0.00010 0.00386 0.00266
Se4 0.00052 -0.03220 0.01373
Se5 0.00003 -0.00032 0.00087
Se6 0.00001 0.00033 0.00020
Se7 -0.00035 -0.02216 -0.00955
Se8 0.00002 -0.00020 0.00046
Se9 -0.00030 0.00415 -0.00780
Se10 0.00084 -0.01315 0.02190
Se11 0.00000 -0.00010 0.00003
Se12 0.00000 0.00012 -0.00004

Fe3 moved by -0.00059 -0.00106 0.01495; energy -82543.608186
F1 -0.00001 0.00086 -0.00061
Si1 -0.00003 -0.00107 -0.00072
Si2 -0.00001 -0.00231 -0.00066
Si3 0.00004 0.00054 0.00111
Si4 -0.00006 0.00071 -0.00124
Fe1 0.00030 -0.00457 0.01161
Fe2 0.00014 0.00040 0.00345
Fe3 0.00410 0.03950 -0.12344
Se1 -0.00001 0.00059 -0.00020
Se2 0.00074 0.02229 0.03737
Se3 -0.00002 -0.00024 -0.00014
Se4 0.00019 -0.00118 0.00182
Se5 0.00016 0.00088 0.00315
Se6 -0.00003 0.00076 -0.00072
Se7 -0.00231 -0.03852 0.05515
Se8 0.00002 -0.00009 0.00054
Se9 -0.00323 -0.01940 0.01311
Se10 0.00000 0.00074 -0.00015
Se11 0.00000 -0.00031 0.00011
Se12 0.00002 0.00043 0.00044

Fe3 moved by 0.00059 0.00106 -0.01495; energy -82543.608134
F1 -0.00001 0.00031 0.00002
Si1 0.00002 -0.00062 0.00051
Si2 0.00002 0.00108 0.00099
Si3 0.00001 -0.00018 0.00014
Si4 -0.00018 -0.00014 -0.00533
Fe1 -0.00021 0.00560 -0.00830
Fe2 -0.00035 -0.00291 -0.00929
Fe3 -0.00440 -0.04435 0.12210
Se1 0.00000 0.00028 -0.00003
Se2 -0.00066 -0.02061 -0.03560
Se3 0.00007 -0.00045 0.00142
Se4 -0.00006 0.00118 0.00208
Se5 -0.00013 -0.00121 -0.00254
Se6 -0.00002 0.00092 -0.00053
Se7 0.00280 0.03995 -0.05455
Se8 0.00001 -0.00017 0.00019
Se9 0.00295 0.01931 -0.01546
Se10 0.00018 0.00213 0.00479
Se11 -0.00001 0.00009 -0.00016
Se12 -0.00002 -0.00019 -0.00045

Fe3 moved by -0.00001 0.01500 -0.00009; energy -82543.608190
F1 -0.00003 0.00138 -0.00068
Si1 -0.00004 -0.00117 -0.00097
Si2 -0.00002 -0.00239 -0.00066
Si3 0.00003 0.00024 0.00065
Si4 -0.00009 0.00290 -0.00234
Fe1 -0.00022 -0.00994 -0.00581
Fe2 -0.00015 -0.00461 -0.00406
Fe3 0.00131 -0.11921 0.03338
Se1 0.00000 0.00068 0.00005
Se2 0.00099 0.02818 0.02657
Se3 -0.00001 -0.00058 -0.00043
Se4 0.00011 0.00117 0.00297
Se5 0.00004 0.00205 0.00119
Se6 -0.00002 0.00089 -0.00064
Se7 -0.00131 0.03482 -0.03456
Se8 0.00002 -0.00008 0.00065
Se9 -0.00077 0.06440 -0.01978
Se10 0.00013 0.00101 0.00337
Se11 0.00001 -0.00018 0.00029
Se12 0.00003 0.00046 0.00081

Fe3 moved by 0.00001 -0.01500 0.00009; energy -82543.608197
F1 0.00000 -0.00022 0.00012
Si1 0.00002 -0.00055 0.00067
Si2 0.00003 0.00111 0.00084
Si3 0.00002 0.00012 0.00058
Si4 -0.00016 -0.00238 -0.00418
Fe1 0.00032 0.01146 0.00896
Fe2 -0.00006 0.00219 -0.00161
Fe3 -0.00138 0.11921 -0.03532
Se1 -0.00001 0.00021 -0.00027
Se2 -0.00095 -0.02776 -0.02563
Se3 0.00007 -0.00009 0.00172
Se4 0.00003 -0.00114 0.00091
Se5 -0.00001 -0.00247 -0.00042
Se6 -0.00002 0.00079 -0.00061
Se7 0.00136 -0.03520 0.03547
Se8 0.00000 -0.00017 0.00012
Se9 0.00073 -0.06669 0.01856
Se10 0.00005 0.00186 0.00117
Se11 -0.00001 -0.00005 -0.00030
Se12 -0.00003 -0.00022 -0.00078

Se1 moved by -0.00059 -0.00106 0.01495; energy -82543.607717
F1 0.00001 0.00069 0.00043
Si1 0.00032 0.00235 0.02631
Si2 -0.00006 -0.00175 -0.00222
Si3 0.00442 -0.04498 0.13427
Si4 -0.00019 0.00061 -0.00492
Fe1 0.00003 0.00109 0.00098
Fe2 -0.00013 -0.00111 -0.00355
Fe3 -0.00001 -0.00085 -0.00027
Se1 -0.00566 0.04941 -0.18108
Se2 0.00000 -0.00007 -0.00012
Se3 0.00007 0.00004 0.00148
Se4 0.00012 0.00010 0.00328
Se5 0.00007 -0.00001 0.00203
Se6 0.00027 -0.00349 0.01232
Se7 0.00006 -0.00004 0.00138
Se8 -0.00018 0.01357 0.00049
Se9 -0.00005 0.00004 -0.00120
Se10 0.00011 0.00068 0.00332
Se11 0.00067 -0.01710 0.00243
Se12 0.00015 0.00082 0.00462

Se1 moved by 0.00059 0.00106 -0.01495; energy -82543.607779
F1 -0.00003 0.00048 -0.00094
Si1 -0.00032 -0.00371 -0.02618
Si2 0.00006 0.00040 0.00214
Si3 -0.00392 0.04143 -0.12415
Si4 -0.00006 -0.00008 -0.00161
Fe1 0.00008 0.00047 0.00234
Fe2 -0.00009 -0.00152 -0.00241
Fe3 -0.00001 -0.00114 -0.00010
Se1 0.00515 -0.04488 0.17145
Se2 0.00000 0.00003 -0.00017
Se3 -0.00001 -0.00071 -0.00021
Se4 0.00001 -0.00009 0.00048
Se5 -0.00004 -0.00041 -0.00114
Se6 -0.00030 0.00518 -0.01318
Se7 0.00004 -0.00046 0.00096
Se8 0.00021 -0.01385 0.00025
Se9 -0.00007 0.00043 -0.00173
Se10 0.00008 0.00219 0.00136
Se11 -0.00065 0.01680 -0.00250
Se12 -0.00015 -0.00058 -0.00466

Se1 moved by -0.00001 0.01500 -0.00009; energy -82543.607513
F1 0.00004 0.00109 0.00098
Si1 0.00056 0.13612 0.01626
Si2 -0.00019 -0.00184 -0.00506
Si3 -0.00167 0.04431 -0.04385
Si4 -0.00010 -0.00049 -0.00270
Fe1 0.00001 0.00106 0.00051
Fe2 -0.00010 -0.00108 -0.00285
Fe3 0.00000 -0.00076 -0.00001
Se1 0.00134 -0.21207 0.03305
Se2 0.00000 0.00001 -0.00011
Se3 0.00002 0.00001 0.00042
Se4 0.00005 0.00006 0.00136
Se5 0.00010 0.00000 0.00270
Se6 0.00024 -0.00452 0.00642
Se7 0.00005 -0.00028 0.00110
Se8 0.00013 0.01056 0.00368
Se9 -0.00004 0.00023 -0.00110
Se10 0.00010 0.00158 0.00248
Se11 -0.00062 0.02557 -0.01619
Se12 0.00011 0.00043 0.00291

Se1 moved by 0.00001 -0.01500 0.00009; energy -82543.607396
F1 -0.00006 0.00010 -0.00151
Si1 -0.00063 -0.14811 -0.01842
Si2 0.00019 0.00047 0.00504
Si3 0.00177 -0.04393 0.04631
Si4 -0.00014 0.00100 -0.00377
Fe1 0.00010 0.00049 0.00283
Fe2 -0.00011 -0.00156 -0.00309
Fe3 -0.00001 -0.00123 -0.00035
Se1 -0.00132 0.22355 -0.03256
Se2 0.00000 -0.00005 -0.00018
Se3 0.00003 -0.00071 0.00083
Se4 0.00008 -0.00003 0.00235
Se5 -0.00007 -0.00041 -0.00184
Se6 -0.00030 0.00626 -0.00789
Se7 0.00005 -0.00023 0.00124
Se8 -0.00011 -0.01078 -0.00309
Se9 -0.00007 0.00025 -0.00185
Se10 0.00009 0.00131 0.00219
Se11 0.00064 -0.02625 0.01660
Se12 -0.00011 -0.00013 -0.00282

Se2 moved by -0.00059 -0.00106 0.01495; energy -82543.608538
F1 0.00015 -0.00076 0.00356
Si1 -0.00001 -0.00093 -0.00020
Si2 0.00002 0.00282 0.00104
Si3 0.00002 0.00009 0.00054
Si4 -0.00011 0.00022 -0.00319
Fe1 -0.00333 -0.02294 0.01828
Fe2 -0.00012 -0.00096 -0.00247
Fe3 0.00065 0.02236 0.03548
Se1 -0.00001 0.00048 -0.00009
Se2 0.00243 0.00186 -0.07112
Se3 0.00004 -0.00037 0.00065
Se4 0.00005 0.00026 0.00199
Se5 0.00023 -0.01040 0.00318
Se6 -0.00002 0.00087 -0.00060
Se7 0.00000 0.00550 0.00373
Se8 0.00001 -0.00011 0.00035
Se9 -0.00009 0.00121 0.00667
Se10 0.00010 0.00124 0.00263
Se11 0.00000 -0.00007 0.00004
Se12 -0.00003 -0.00038 -0.00047

Se2 moved by 0.00059 0.00106 -0.01495; energy -82543.608572
F1 -0.00017 0.00194 -0.00401
Si1 0.00000 -0.00077 -0.00006
Si2 -0.00001 -0.00413 -0.00076
Si3 0.00003 0.00029 0.00074
Si4 -0.00013 0.00032 -0.00335
Fe1 0.00324 0.02411 -0.01523
Fe2 -0.00010 -0.00171 -0.00355
Fe3 -0.00077 -0.02606 -0.03786
Se1 -0.00001 0.00041 -0.00015
Se2 -0.00215 0.00023 0.07306
Se3 0.00002 -0.00032 0.00065
Se4 0.00008 -0.00021 0.00177
Se5 -0.00020 0.00991 -0.00237
Se6 -0.00003 0.00080 -0.00066
Se7 0.00010 -0.00607 -0.00148
Se8 0.00002 -0.00015 0.00039
Se9 -0.00002 -0.00064 -0.00963
Se10 0.00008 0.00161 0.00210
Se11 0.00000 -0.00017 -0.00008
Se12 0.00002 0.00062 0.00048

Se2 moved by -0.00001 0.01500 -0.00009; energy -82543.608326
F1 0.00004 0.00059 0.00111
Si1 -0.00001 -0.00092 -0.00027
Si2 -0.00002 0.00184 -0.00041
Si3 0.00003 0.00023 0.00073
Si4 -0.00012 0.00009 -0.00309
Fe1 -0.00054 0.05965 -0.01353
Fe2 -0.00007 -0.00055 -0.00201
Fe3 0.00083 0.02677 0.02241
Se1 -0.00001 0.00049 -0.00016
Se2 -0.00020 -0.10256 -0.00664
Se3 0.00002 -0.00029 0.00060
Se4 0.00007 -0.00084 0.00205
Se5 -0.00013 0.01117 -0.00329
Se6 -0.00002 0.00084 -0.00060
Se7 -0.00010 -0.00125 -0.00273
Se8 0.00002 -0.00015 0.00039
Se9 0.00009 0.00385 0.00246
Se10 0.00009 0.00140 0.00216
Se11 0.00000 -0.00016 0.00002
Se12 0.00003 -0.00019 0.00079

Se2 moved by 0.00001 -0.01500 0.00009; energy -82543.608296
F1 -0.00007 0.00065 -0.00171
Si1 -0.00001 -0.00083 -0.00012
Si2 0.00002 -0.00337 0.00048
Si3 0.00002 0.00015 0.00053
Si4 -0.00013 0.00045 -0.00346
Fe1 0.00072 -0.06113 0.01853
Fe2 -0.00015 -0.00211 -0.00400
Fe3 -0.00090 -0.02914 -0.02422
Se1 0.00000 0.00043 -0.00006
Se2 0.00018 0.10658 0.00577
Se3 0.00003 -0.00040 0.00070
Se4 0.00006 0.00087 0.00172
Se5 0.00018 -0.01162 0.00465
Se6 -0.00002 0.00083 -0.00064
Se7 0.00020 0.00080 0.00520
Se8 0.00002 -0.00010 0.00040
Se9 -0.00021 -0.00393 -0.00568
Se10 0.00010 0.00145 0.00260
Se11 0.00000 -0.00008 0.00000
Se12 -0.00003 0.00049 -0.00069

Se3 moved by -0.00059 -0.00106 0.01495; energy -82543.607912
F1 0.00000 0.00059 -0.00006
Si1 -0.00002 -0.00041 -0.00032
Si2 -0.00002 -0.00089 -0.00068
Si3 -0.00010 -0.00080 -0.00205
Si4 -0.00492 -0.07445 0.12110
Fe1 0.00005 0.00103 0.00179
Fe2 -0.00005 -0.00296 -0.00055
Fe3 -0.00005 -0.00206 -0.00105
Se1 0.00003 0.00022 0.00068
Se2 0.00001 -0.00007 -0.00016
Se3 0.00493 0.07342 -0.15183
Se4 0.00046 0.00194 0.02374
Se5 0.00003 -0.00018 0.00081
Se6 0.00025 -0.00078 0.00335
Se7 0.00013 -0.00002 0.00250
Se8 0.00002 -0.00015 0.00071
Se9 -0.00007 0.00149 -0.00188
Se10 -0.00071 0.00229 0.00298
Se11 0.00004 0.00160 0.00059
Se12 0.00001 0.00020 0.00030

Se3 moved by 0.00059 0.00106 -0.01495; energy -82543.607922
F1 -0.00002 0.00057 -0.00052
Si1 0.00001 -0.00131 0.00001
Si2 0.00003 -0.00042 0.00085
Si3 0.00016 0.00120 0.00335
Si4 0.00383 0.07232 -0.12594
Fe1 0.00006 0.00052 0.00158
Fe2 -0.00016 0.00046 -0.00520
Fe3 0.00004 0.00006 0.00068
Se1 -0.00004 0.00067 -0.00093
Se2 -0.00001 0.00003 -0.00015
Se3 -0.00399 -0.07176 0.15117
Se4 -0.00035 -0.00185 -0.01961
Se5 0.00000 -0.00024 -0.00003
Se6 -0.00031 0.00249 -0.00468
Se7 -0.00003 -0.00047 -0.00018
Se8 0.00000 -0.00011 0.00004
Se9 -0.00004 -0.00103 -0.00106
Se10 0.00088 0.00067 0.00152
Se11 -0.00004 -0.00187 -0.00062
Se12 -0.00001 0.00005 -0.00028

Se3 moved by -0.00001 0.01500 -0.00009; energy -82543.608474
F1 -0.00001 0.00057 -0.00031
Si1 0.00000 -0.00125 0.00001
Si2 0.00001 -0.00060 0.00019
Si3 0.00000 -0.00014 0.00007
Si4 -0.00259 0.05201 -0.06803
Fe1 0.00005 0.00071 0.00162
Fe2 -0.00017 -0.00548 -0.00479
Fe3 0.00000 -0.00123 -0.00009
Se1 0.00001 0.00082 0.00029
Se2 0.00000 0.00003 -0.00017
Se3 0.00261 -0.08232 0.06814
Se4 0.00045 -0.00151 0.01201
Se5 0.00001 -0.00021 0.00032
Se6 -0.00002 0.00568 -0.00056
Se7 0.00003 0.00008 0.00057
Se8 0.00001 -0.00003 0.00019
Se9 -0.00005 0.00013 -0.00127
Se10 -0.00033 0.03233 -0.00858
Se11 0.00002 0.00032 0.00040
Se12 0.00000 0.00010 -0.00002

Se3 moved by 0.00001 -0.01500 0.00009; energy -82543.608475
F1 -0.00001 0.00060 -0.00026
Si1 -0.00001 -0.00047 -0.00031
Si2 0.00000 -0.00072 -0.00004
Si3 0.00005 0.00048 0.00116
Si4 0.00238 -0.05057 0.06255
Fe1 0.00006 0.00084 0.00174
Fe2 -0.00004 0.00285 -0.00119
Fe3 -0.00001 -0.00075 -0.00027
Se1 -0.00002 0.00009 -0.00050
Se2 0.00000 -0.00007 -0.00013
Se3 -0.00259 0.08088 -0.06782
Se4 -0.00032 0.00145 -0.00836
Se5 0.00002 -0.00021 0.00048
Se6 -0.00003 -0.00398 -0.00081
Se7 0.00007 -0.00057 0.00174
Se8 0.00002 -0.00022 0.00057
Se9 -0.00006 0.00032 -0.00168
Se10 0.00053 -0.02956 0.01347
Se11 -0.00001 -0.00054 -0.00040
Se12 0.00000 0.00015 0.00004

Se4 moved by -0.00059 -0.00106 0.01495; energy -82543.607816
F1 0.00000 0.00058 0.00003
Si1 -0.00002 -0.00001 -0.00045
Si2 -0.00003 -0.00087 -0.00082
Si3 -0.00016 -0.00096 -0.00405
Si4 0.00382 0.02809 0.12210
Fe1 0.00005 0.00074 0.00121
Fe2 -0.00160 -0.01465 0.01896
Fe3 0.00012 -0.00009 -0.00021
Se1 0.00005 -0.00004 0.00124
Se2 -0.00002 0.00020 -0.00005
Se3 0.00045 0.00993 0.02263
Se4 -0.00311 -0.02929 -0.17172
Se5 0.00004 -0.00030 0.00087
Se6 0.00006 0.00044 0.00097
Se7 -0.00017 0.00530 0.00322
Se8 0.00003 -0.00024 0.00090
Se9 -0.00004 -0.00078 0.00224
Se10 0.00047 0.00067 0.00167
Se11 0.00003 0.00105 0.00082
Se12 0.00002 0.00022 0.00043

Se4 moved by 0.00059 0.00106 -0.01495; energy -82543.607749
F1 -0.00002 0.00059 -0.00060
Si1 0.00001 -0.00171 0.00014
Si2 0.00004 -0.00045 0.00098
Si3 0.00021 0.00134 0.00535
Si4 -0.00442 -0.03127 -0.13556
Fe1 0.00006 0.00084 0.00221
Fe2 0.00158 0.01238 -0.02473
Fe3 -0.00013 -0.00197 -0.00025
Se1 -0.00006 0.00093 -0.00148
Se2 0.00001 -0.00025 -0.00027
Se3 -0.00040 -0.01081 -0.02193
Se4 0.00343 0.03277 0.18285
Se5 -0.00001 -0.00012 -0.00008
Se6 -0.00011 0.00125 -0.00223
Se7 0.00026 -0.00576 -0.00080
Se8 -0.00001 -0.00002 -0.00015
Se9 -0.00008 0.00134 -0.00519
Se10 -0.00031 0.00220 0.00297
Se11 -0.00003 -0.00129 -0.00083
Se12 -0.00002 0.00003 -0.00041

Se4 moved by -0.00001 0.01500 -0.00009; energy -82543.608452
F1 -0.00001 0.00058 -0.00020
Si1 -0.00001 -0.00091 -0.00026
Si2 -0.00001 -0.00073 -0.00020
Si3 0.00002 -0.00005 0.00040
Si4 0.00124 0.02299 0.03296
Fe1 0.00006 0.00103 0.00194
Fe2 -0.00072 0.03073 -0.01881
Fe3 -0.00005 0.00008 -0.00128
Se1 0.00000 0.00050 -0.00002
Se2 0.00000 -0.00086 0.00003
Se3 0.00009 -0.00178 0.00238
Se4 -0.00123 -0.08678 -0.03332
Se5 0.00001 -0.00017 0.00038
Se6 -0.00001 0.00101 -0.00034
Se7 0.00025 0.00831 0.00648
Se8 0.00002 -0.00012 0.00043
Se9 -0.00003 0.00359 -0.00065
Se10 0.00037 0.02261 0.01000
Se11 0.00000 -0.00016 0.00001
Se12 0.00000 0.00014 0.00008

Se4 moved by 0.00001 -0.01500 0.00009; energy -82543.608440
F1 -0.00001 0.00059 -0.00037
Si1 0.00000 -0.00080 -0.00004
Si2 0.00001 -0.00059 0.00036
Si3 0.00003 0.00043 0.00087
Si4 -0.00153 -0.02262 -0.04064
Fe1 0.00005 0.00049 0.00143
Fe2 0.00047 -0.03155 0.01194
Fe3 0.00003 -0.00220 0.00093
Se1 -0.00001 0.00040 -0.00021
Se2 -0.00001 0.00085 -0.00032
Se3 -0.00004 0.00128 -0.00095
Se4 0.00144 0.08522 0.03914
Se5 0.00002 -0.00024 0.00041
Se6 -0.00003 0.00066 -0.00090
Se7 -0.00014 -0.00883 -0.00402
Se8 0.00001 -0.00014 0.00033
Se9 -0.00008 -0.00312 -0.00225
Se10 -0.00020 -0.01986 -0.00561
Se11 0.00000 -0.00008 -0.00003
Se12 0.00000 0.00011 -0.00006

Se5 moved by -0.00059 -0.00106 0.01495; energy -82543.607910
F1 0.00030 0.00673 -0.00151
Si1 -0.00035 -0.00363 -0.00928
Si2 0.00292 0.06188 0.10530
Si3 0.00001 0.00133 0.00002
Si4 -0.00016 0.00067 -0.00408
Fe1 -0.00107 -0.02649 0.04053
Fe2 -0.00014 -0.00179 -0.00378
Fe3 0.00013 -0.00035 0.00254
Se1 0.00005 0.00270 0.00159
Se2 0.00022 -0.00460 0.00304
Se3 0.00004 -0.00042 0.00106
Se4 0.00009 0.00001 0.00237
Se5 -0.00255 -0.04374 -0.16741
Se6 0.00001 0.00074 0.00021
Se7 0.00011 -0.00133 0.00246
Se8 0.00010 0.00002 0.00331
Se9 0.00006 -0.00080 0.00063
Se10 0.00011 0.00112 0.00272
Se11 0.00012 -0.00086 0.00334
Se12 -0.00002 0.00879 0.01691

Se5 moved by 0.00059 0.00106 -0.01495; energy -82543.607833
F1 -0.00032 -0.00552 0.00083
Si1 0.00033 0.00193 0.00903
Si2 -0.00263 -0.05881 -0.10038
Si3 0.00004 -0.00099 0.00123
Si4 -0.00009 -0.00013 -0.00246
Fe1 0.00143 0.02903 -0.03816
Fe2 -0.00007 -0.00081 -0.00215
Fe3 -0.00016 -0.00165 -0.00312
Se1 -0.00006 -0.00181 -0.00187
Se2 -0.00022 0.00488 -0.00328
Se3 0.00001 -0.00027 0.00024
Se4 0.00004 0.00003 0.00141
Se5 0.00205 0.03745 0.16417
Se6 -0.00006 0.00094 -0.00146
Se7 -0.00001 0.00091 -0.00023
Se8 -0.00008 -0.00030 -0.00258
Se9 -0.00017 0.00110 -0.00347
Se10 0.00008 0.00174 0.00197
Se11 -0.00013 0.00066 -0.00337
Se12 0.00002 -0.00837 -0.01636

Se5 moved by -0.00001 0.01500 -0.00009; energy -82543.608102
F1 0.00051 0.01593 0.01366
Si1 -0.00005 -0.00143 -0.00141
Si2 0.00251 0.07361 0.06734
Si3 0.00003 0.00041 0.00080
Si4 -0.00012 0.00025 -0.00323
Fe1 -0.00096 0.03620 -0.02487
Fe2 -0.00010 -0.00120 -0.00284
Fe3 0.00004 0.00127 0.00099
Se1 0.00000 0.00065 0.00009
Se2 -0.00037 0.01143 -0.00965
Se3 0.00003 -0.00034 0.00067
Se4 0.00006 0.00004 0.00180
Se5 -0.00183 -0.13165 -0.04992
Se6 -0.00002 0.00081 -0.00057
Se7 0.00003 -0.00049 0.00068
Se8 0.00003 -0.00001 0.00078
Se9 0.00013 -0.00177 0.00332
Se10 0.00009 0.00143 0.00232
Se11 0.00002 -0.00021 0.00045
Se12 -0.00001 -0.00493 -0.00040

Se5 moved by 0.00001 -0.01500 0.00009; energy -82543.608121
F1 -0.00052 -0.01428 -0.01384
Si1 0.00004 -0.00029 0.00111
Si2 -0.00239 -0.07395 -0.06402
Si3 0.00002 -0.00004 0.00047
Si4 -0.00012 0.00029 -0.00330
Fe1 0.00104 -0.03465 0.02732
Fe2 -0.00011 -0.00143 -0.00311
Fe3 -0.00005 -0.00326 -0.00140
Se1 -0.00001 0.00025 -0.00032
Se2 0.00035 -0.01129 0.00917
Se3 0.00002 -0.00034 0.00062
Se4 0.00007 -0.00002 0.00198
Se5 0.00177 0.12962 0.04832
Se6 -0.00003 0.00086 -0.00068
Se7 0.00007 0.00001 0.00165
Se8 0.00000 -0.00024 -0.00002
Se9 -0.00024 0.00221 -0.00623
Se10 0.00009 0.00143 0.00237
Se11 -0.00002 -0.00003 -0.00047
Se12 0.00001 0.00515 0.00038

Se6 moved by -0.00059 -0.00106 0.01495; energy -82543.607932
F1 0.00000 0.00046 0.00009
Si1 -0.00002 -0.00708 0.00367
Si2 -0.00005 -0.00083 -0.00114
Si3 -0.00425 0.06093 0.13653
Si4 -0.00023 0.00180 -0.00477
Fe1 0.00004 0.00092 0.00130
Fe2 -0.00013 -0.00220 -0.00376
Fe3 -0.00001 -0.00102 -0.00027
Se1 0.00031 0.00801 0.01324
Se2 0.00000 0.00000 -0.00012
Se3 0.00031 -0.00053 0.00481
Se4 0.00015 0.00029 0.00355
Se5 0.00005 -0.00015 0.00125
Se6 0.00423 -0.06478 -0.15813
Se7 0.00005 -0.00003 0.00118
Se8 -0.00019 0.00167 -0.00068
Se9 -0.00005 0.00021 -0.00131
Se10 0.00004 0.00036 0.00556
Se11 -0.00027 0.00190 -0.00156
Se12 0.00002 0.00007 0.00054

Se6 moved by 0.00059 0.00106 -0.01495; energy -82543.607949
F1 -0.00003 0.00072 -0.00067
Si1 0.00000 0.00546 -0.00401
Si2 0.00005 -0.00049 0.00129
Si3 0.00518 -0.06287 -0.13643
Si4 -0.00003 -0.00121 -0.00180
Fe1 0.00007 0.00063 0.00207
Fe2 -0.00009 -0.00048 -0.00222
Fe3 -0.00001 -0.00098 -0.00010
Se1 -0.00032 -0.00716 -0.01396
Se2 0.00000 -0.00004 -0.00018
Se3 -0.00025 -0.00015 -0.00342
Se4 -0.00002 -0.00027 0.00026
Se5 -0.00002 -0.00027 -0.00045
Se6 -0.00518 0.06877 0.15829
Se7 0.00005 -0.00046 0.00117
Se8 0.00023 -0.00195 0.00144
Se9 -0.00006 0.00025 -0.00164
Se10 0.00014 0.00247 -0.00078
Se11 0.00028 -0.00217 0.00165
Se12 -0.00003 0.00018 -0.00051

Se6 moved by -0.00001 0.01500 -0.00009; energy -82543.608543
F1 -0.00001 0.00072 -0.00026
Si1 -0.00018 0.00756 -0.00467
Si2 0.00000 -0.00082 0.00002
Si3 0.00243 0.05748 0.06499
Si4 -0.00009 -0.00046 -0.00237
Fe1 0.00005 0.00076 0.00169
Fe2 -0.00010 -0.00079 -0.00286
Fe3 -0.00001 -0.00095 -0.00026
Se1 -0.00018 -0.00498 -0.00488
Se2 0.00000 -0.00002 -0.00011
Se3 -0.00002 0.00446 -0.00064
Se4 0.00005 0.00018 0.00147
Se5 0.00001 -0.00024 0.00030
Se6 -0.00268 -0.07363 -0.07185
Se7 0.00005 -0.00027 0.00133
Se8 0.00008 -0.00193 0.00211
Se9 -0.00005 0.00016 -0.00145
Se10 0.00012 0.00202 0.00295
Se11 0.00054 0.01052 0.01445
Se12 0.00000 0.00021 0.00006

Se6 moved by 0.00001 -0.01500 0.00009; energy -82543.608532
F1 -0.00001 0.00045 -0.00031
Si1 0.00017 -0.00934 0.00440
Si2 0.00000 -0.00050 0.00011
Si3 -0.00240 -0.05578 -0.06412
Si4 -0.00015 0.00094 -0.00410
Fe1 0.00005 0.00079 0.00168
Fe2 -0.00011 -0.00182 -0.00309
Fe3 -0.00001 -0.00104 -0.00011
Se1 0.00018 0.00594 0.00476
Se2 0.00000 -0.00002 -0.00018
Se3 0.00008 -0.00518 0.00201
Se4 0.00008 -0.00016 0.00227
Se5 0.00002 -0.00018 0.00051
Se6 0.00265 0.07428 0.07102
Se7 0.00004 -0.00023 0.00103
Se8 -0.00005 0.00168 -0.00137
Se9 -0.00006 0.00031 -0.00150
Se10 0.00007 0.00083 0.00177
Se11 -0.00055 -0.01098 -0.01475
Se12 0.00000 0.00003 -0.00003

Se7 moved by -0.00059 -0.00106 0.01495; energy -82543.608512
F1 -0.00002 0.00073 -0.00058
Si1 0.00001 -0.00074 0.00019
Si2 -0.00001 -0.00138 -0.00034
Si3 0.00001 -0.00012 0.00029
Si4 -0.00031 0.00125 -0.00572
Fe1 0.00053 0.00799 0.01265
Fe2 -0.00001 0.00792 0.01037
Fe3 -0.00273 -0.03883 0.05594
Se1 0.00000 0.00037 0.00011
Se2 -0.00008 -0.00398 0.00187
Se3 0.00010 -0.00100 0.00194
Se4 -0.00014 0.00465 0.00397
Se5 0.00007 -0.00070 0.00171
Se6 -0.00003 0.00100 -0.00062
Se7 0.00268 0.01469 -0.08452
Se8 0.00001 -0.00013 0.00030
Se9 -0.00069 0.00586 -0.01631
Se10 0.00060 0.00225 0.01909
Se11 0.00000 0.00005 -0.00006
Se12 -0.00001 0.00012 -0.00028

Se7 moved by 0.00059 0.00106 -0.01495; energy -82543.608460
F1 0.00000 0.00042 -0.00005
Si1 -0.00001 -0.00093 -0.00037
Si2 0.00002 0.00016 0.00071
Si3 0.00003 0.00039 0.00082
Si4 0.00006 -0.00016 -0.00090
Fe1 -0.00043 -0.00652 -0.00956
Fe2 -0.00024 -0.01137 -0.01707
Fe3 0.00237 0.03518 -0.05409
Se1 -0.00001 0.00051 -0.00029
Se2 0.00006 0.00372 -0.00198
Se3 -0.00006 0.00018 -0.00061
Se4 0.00030 -0.00453 0.00001
Se5 -0.00005 0.00021 -0.00107
Se6 -0.00002 0.00069 -0.00063
Se7 -0.00217 -0.01120 0.08425
Se8 0.00002 -0.00013 0.00043
Se9 0.00053 -0.00683 0.01472
Se10 -0.00040 0.00034 -0.01461
Se11 0.00000 -0.00023 0.00002
Se12 0.00000 0.00011 0.00026

Se7 moved by -0.00001 0.01500 -0.00009; energy -82543.608564
F1 0.00000 0.00033 0.00006
Si1 -0.00001 -0.00079 -0.00016
Si2 0.00000 0.00008 0.00008
Si3 0.00000 -0.00010 -0.00007
Si4 -0.00023 -0.00053 -0.00611
Fe1 -0.00009 0.00018 -0.00208
Fe2 0.00089 0.02070 0.02372
Fe3 -0.00141 0.03406 -0.03688
Se1 0.00000 0.00042 0.00009
Se2 0.00021 -0.00099 0.00558
Se3 0.00004 -0.00002 0.00090
Se4 0.00029 0.00861 0.00801
Se5 -0.00003 -0.00049 -0.00078
Se6 -0.00002 0.00082 -0.00041
Se7 0.00039 -0.06885 0.00935
Se8 0.00002 -0.00013 0.00043
Se9 -0.00003 0.00394 -0.00067
Se10 -0.00004 0.00263 -0.00120
Se11 0.00000 0.00007 0.00010
Se12 0.00000 0.00005 0.00003

Se7 moved by 0.00001 -0.01500 0.00009; energy -82543.608591
F1 -0.00002 0.00083 -0.00065
Si1 0.00000 -0.00091 -0.00011
Si2 0.00001 -0.00134 0.00015
Si3 0.00005 0.00045 0.00131
Si4 -0.00002 0.00108 -0.00045
Fe1 0.00019 0.00132 0.00532
Fe2 -0.00114 -0.02348 -0.03052
Fe3 0.00143 -0.03593 0.03761
Se1 -0.00001 0.00047 -0.00032
Se2 -0.00022 0.00094 -0.00588
Se3 0.00002 -0.00068 0.00042
Se4 -0.00017 -0.00854 -0.00430
Se5 0.00006 0.00002 0.00152
Se6 -0.00003 0.00085 -0.00084
Se7 -0.00032 0.06908 -0.00774
Se8 0.00001 -0.00012 0.00032
Se9 -0.00006 -0.00409 -0.00161
Se10 0.00023 0.00015 0.00593
Se11 0.00000 -0.00030 -0.00013
Se12 0.00000 0.00019 -0.00002

Se8 moved by -0.00059 -0.00106 0.01495; energy -82543.607972
F1 0.00005 -0.00081 0.00193
Si1 -0.00504 0.06066 0.13654
Si2 -0.00015 -0.00094 -0.00607
Si3 0.00003 -0.00603 0.00457
Si4 -0.00015 0.00074 -0.00389
Fe1 0.00000 0.00125 0.00025
Fe2 -0.00011 -0.00141 -0.00316
Fe3 0.00000 -0.00074 0.00000
Se1 -0.00023 0.00306 -0.00085
Se2 0.00000 -0.00002 -0.00017
Se3 0.00004 -0.00053 0.00097
Se4 0.00009 0.00006 0.00243
Se5 0.00010 0.00019 0.00333
Se6 -0.00024 0.00270 -0.00169
Se7 0.00005 -0.00019 0.00111
Se8 0.00529 -0.06744 -0.15613
Se9 -0.00004 0.00021 -0.00103
Se10 0.00009 0.00119 0.00236
Se11 0.00041 0.00723 0.01508
Se12 -0.00017 0.00082 0.00439

Se8 moved by 0.00059 0.00106 -0.01495; energy -82543.607945
F1 -0.00007 0.00201 -0.00256
Si1 0.00416 -0.06003 -0.13557
Si2 0.00015 -0.00039 0.00635
Si3 0.00002 0.00632 -0.00326
Si4 -0.00010 -0.00020 -0.00264
Fe1 0.00011 0.00029 0.00314
Fe2 -0.00010 -0.00124 -0.00281
Fe3 -0.00002 -0.00126 -0.00038
Se1 0.00021 -0.00216 0.00049
Se2 0.00000 -0.00001 -0.00012
Se3 0.00002 -0.00015 0.00032
Se4 0.00004 -0.00004 0.00135
Se5 -0.00008 -0.00062 -0.00259
Se6 0.00018 -0.00101 0.00043
Se7 0.00005 -0.00030 0.00124
Se8 -0.00438 0.06489 0.15532
Se9 -0.00007 0.00026 -0.00193
Se10 0.00010 0.00167 0.00233
Se11 -0.00041 -0.00743 -0.01464
Se12 0.00018 -0.00058 -0.00445

Se8 moved by -0.00001 0.01500 -0.00009; energy -82543.608566
F1 0.00000 0.00177 0.00004
Si1 0.00240 0.05409 0.06426
Si2 0.00000 -0.00150 0.00012
Si3 -0.00015 0.00844 -0.00398
Si4 -0.00012 0.00007 -0.00314
Fe1 0.00004 0.00075 0.00143
Fe2 -0.00011 -0.00125 -0.00296
Fe3 -0.00001 -0.00095 -0.00014
Se1 0.00054 0.01129 0.01457
Se2 0.00000 -0.00004 -0.00013
Se3 0.00003 -0.00025 0.00063
Se4 0.00006 0.00002 0.00177
Se5 0.00002 -0.00010 0.00056
Se6 0.00004 -0.00098 0.00108
Se7 0.00005 -0.00026 0.00118
Se8 -0.00263 -0.07030 -0.07046
Se9 -0.00005 0.00025 -0.00143
Se10 0.00010 0.00146 0.00242
Se11 -0.00021 -0.00538 -0.00558
Se12 -0.00001 0.00287 -0.00023

Se8 moved by 0.00001 -0.01500 0.00009; energy -82543.608558
F1 -0.00002 -0.00067 -0.00062
Si1 -0.00240 -0.05715 -0.06422
Si2 0.00000 0.00027 -0.00004
Si3 0.00020 -0.00800 0.00522
Si4 -0.00013 0.00047 -0.00339
Fe1 0.00006 0.00081 0.00194
Fe2 -0.00011 -0.00139 -0.00300
Fe3 -0.00001 -0.00104 -0.00023
Se1 -0.00054 -0.01018 -0.01451
Se2 0.00000 0.00000 -0.00016
Se3 0.00003 -0.00043 0.00066
Se4 0.00007 0.00000 0.00200
Se5 0.00001 -0.00033 0.00026
Se6 -0.00009 0.00264 -0.00231
Se7 0.00005 -0.00024 0.00118
Se8 0.00264 0.07120 0.07076
Se9 -0.00006 0.00021 -0.00152
Se10 0.00009 0.00140 0.00227
Se11 0.00021 0.00508 0.00548
Se12 0.00001 -0.00266 0.00024

Se9 moved by -0.00059 -0.00106 0.01495; energy -82543.608584
F1 0.00002 0.00064 0.00026
Si1 -0.00005 -0.00132 -0.00144
Si2 -0.00007 -0.00092 0.00021
Si3 0.00001 0.00011 0.00023
Si4 -0.00005 0.00051 -0.00120
Fe1 0.00108 0.02869 0.04486
Fe2 0.00035 0.00532 0.00835
Fe3 -0.00302 -0.02426 0.01355
Se1 0.00001 0.00080 0.00019
Se2 -0.00003 0.00373 0.00832
Se3 0.00001 -0.00018 0.00017
Se4 0.00010 0.00061 0.00565
Se5 0.00014 0.00474 0.00278
Se6 -0.00002 0.00088 -0.00046
Se7 -0.00056 0.00015 -0.01537
Se8 0.00003 -0.00008 0.00080
Se9 0.00211 -0.02095 -0.06624
Se10 -0.00008 0.00119 -0.00246
Se11 0.00002 -0.00010 0.00053
Se12 0.00001 0.00047 0.00128

Se9 moved by 0.00059 0.00106 -0.01495; energy -82543.608717
F1 -0.00004 0.00052 -0.00094
Si1 0.00005 -0.00031 0.00138
Si2 0.00009 -0.00021 0.00044
Si3 0.00004 0.00019 0.00098
Si4 -0.00020 0.00030 -0.00535
Fe1 -0.00088 -0.02586 -0.04001
Fe2 -0.00056 -0.00783 -0.01407
Fe3 0.00317 0.02298 -0.01447
Se1 -0.00002 0.00004 -0.00042
Se2 0.00003 -0.00382 -0.00830
Se3 0.00004 -0.00060 0.00113
Se4 0.00004 -0.00056 -0.00201
Se5 -0.00012 -0.00508 -0.00221
Se6 -0.00003 0.00081 -0.00081
Se7 0.00069 0.00005 0.01656
Se8 0.00000 -0.00018 -0.00012
Se9 -0.00252 0.01838 0.06291
Se10 0.00027 0.00153 0.00730
Se11 -0.00002 -0.00009 -0.00063
Se12 -0.00001 -0.00026 -0.00135

Se9 moved by -0.00001 0.01500 -0.00009; energy -82543.608275
F1 -0.00001 0.00030 -0.00018
Si1 -0.00001 -0.00088 -0.00014
Si2 -0.00004 -0.00019 -0.00114
Si3 0.00004 0.00043 0.00110
Si4 -0.00016 -0.00127 -0.00435
Fe1 0.00162 0.04207 0.04359
Fe2 -0.00041 -0.00519 -0.01097
Fe3 -0.00062 0.06600 -0.01569
Se1 -0.00001 0.00043 -0.00029
Se2 0.00004 0.00396 0.00103
Se3 0.00007 -0.00046 0.00190
Se4 0.00003 0.00334 0.00111
Se5 -0.00003 -0.00228 -0.00076
Se6 -0.00003 0.00077 -0.00065
Se7 0.00028 0.00418 0.00730
Se8 0.00001 -0.00011 0.00035
Se9 -0.00103 -0.11241 -0.02845
Se10 0.00026 0.00161 0.00680
Se11 0.00000 -0.00025 -0.00009
Se12 -0.00002 -0.00005 -0.00049

Se9 moved by 0.00001 -0.01500 0.00009; energy -82543.608284
F1 -0.00002 0.00086 -0.00044
Si1 0.00000 -0.00080 -0.00007
Si2 0.00005 -0.00108 0.00146
Si3 0.00000 -0.00013 0.00006
Si4 -0.00008 0.00214 -0.00220
Fe1 -0.00145 -0.04009 -0.03867
Fe2 0.00021 0.00270 0.00542
Fe3 0.00056 -0.06510 0.01402
Se1 0.00000 0.00045 0.00009
Se2 -0.00005 -0.00381 -0.00130
Se3 -0.00002 -0.00029 -0.00061
Se4 0.00010 -0.00333 0.00279
Se5 0.00005 0.00176 0.00146
Se6 -0.00002 0.00092 -0.00060
Se7 -0.00023 -0.00391 -0.00633
Se8 0.00002 -0.00015 0.00040
Se9 0.00094 0.10839 0.02614
Se10 -0.00008 0.00112 -0.00214
Se11 0.00000 0.00005 0.00005
Se12 0.00002 0.00029 0.00048

Se10 moved by -0.00059 -0.00106 0.01495; energy -82543.608614
F1 -0.00001 0.00060 -0.00018
Si1 0.00000 -0.00109 -0.00006
Si2 -0.00002 -0.00086 -0.00047
Si3 0.00006 -0.00060 0.00068
Si4 -0.00044 0.00030 0.01100
Fe1 0.00012 0.00202 0.00329
Fe2 -0.00237 -0.02268 0.03265
Fe3 -0.00009 0.00012 -0.00250
Se1 0.00001 0.00059 0.00094
Se2 0.00000 -0.00025 0.00010
Se3 -0.00080 -0.01353 0.00039
Se4 0.00047 0.00631 0.00168
Se5 0.00003 -0.00022 0.00079
Se6 -0.00007 0.00141 0.00260
Se7 0.00054 -0.00385 0.01786
Se8 0.00001 -0.00005 0.00042
Se9 -0.00022 0.00470 -0.00609
Se10 0.00277 0.02662 -0.06324
Se11 0.00000 0.00032 0.00002
Se12 0.00000 0.00014 0.00010

Se10 moved by 0.00059 0.00106 -0.01495; energy -82543.608574
F1 -0.00002 0.00057 -0.00039
Si1 -0.00001 -0.00062 -0.00024
Si2 0.00002 -0.00047 0.00060
Si3 -0.00002 0.00091 0.00046
Si4 0.00016 -0.00040 -0.01780
Fe1 -0.00001 -0.00046 0.00011
Fe2 0.00185 0.01872 -0.03752
Fe3 0.00008 -0.00211 0.00219
Se1 -0.00002 0.00031 -0.00115
Se2 -0.00001 0.00019 -0.00042
Se3 0.00086 0.01281 0.00093
Se4 -0.00034 -0.00620 0.00198
Se5 0.00000 -0.00018 0.00000
Se6 0.00003 0.00027 -0.00397
Se7 -0.00044 0.00322 -0.01534
Se8 0.00002 -0.00020 0.00035
Se9 0.00010 -0.00414 0.00306
Se10 -0.00225 -0.02178 0.06727
Se11 0.00000 -0.00055 -0.00003
Se12 0.00000 0.00011 -0.00007

Se10 moved by -0.00001 0.01500 -0.00009; energy -82543.607499
F1 -0.00002 0.00058 -0.00047
Si1 0.00000 -0.00115 0.00001
Si2 0.00002 -0.00049 0.00065
Si3 0.00012 0.00101 0.00320
Si4 0.00000 0.14859 0.00172
Fe1 0.00007 0.00075 0.00202
Fe2 -0.00080 0.01316 -0.02113
Fe3 -0.00004 -0.00146 -0.00091
Se1 -0.00003 0.00058 -0.00088
Se2 -0.00001 -0.00004 -0.00033
Se3 0.00012 0.03096 0.00357
Se4 0.00009 0.02124 0.00286
Se5 0.00000 -0.00021 0.00008
Se6 -0.00006 0.00143 -0.00167
Se7 0.00008 0.00105 0.00206
Se8 0.00001 -0.00010 0.00013
Se9 -0.00006 0.00045 -0.00159
Se10 0.00052 -0.21572 0.01134
Se11 -0.00002 -0.00071 -0.00044
Se12 -0.00001 0.00007 -0.00022

Se10 moved by 0.00001 -0.01500 0.00009; energy -82543.607502
F1 0.00000 0.00059 -0.00011
Si1 -0.00001 -0.00058 -0.00031
Si2 -0.00002 -0.00081 -0.00048
Si3 -0.00007 -0.00062 -0.00183
Si4 -0.00024 -0.13751 -0.00783
Fe1 0.00004 0.00080 0.00136
Fe2 0.00061 -0.01618 0.01576
Fe3 0.00002 -0.00059 0.00051
Se1 0.00002 0.00032 0.00063
Se2 0.00000 0.00001 0.00004
Se3 -0.00008 -0.03109 -0.00247
Se4 0.00006 -0.02115 0.00137
Se5 0.00003 -0.00021 0.00070
Se6 0.00001 0.00027 0.00041
Se7 0.00001 -0.00148 0.00017
Se8 0.00002 -0.00015 0.00062
Se9 -0.00005 0.00002 -0.00134
Se10 -0.00038 0.20775 -0.00784
Se11 0.00002 0.00046 0.00041
Se12 0.00001 0.00017 0.00024

Se11 moved by -0.00059 -0.00106 0.01495; energy -82543.607804
F1 0.00007 0.00131 0.00195
Si1 0.00401 -0.04056 0.12637
Si2 -0.00027 -0.00362 -0.00734
Si3 0.00036 0.00233 0.02707
Si4 -0.00016 0.00063 -0.00413
Fe1 -0.00001 0.00124 -0.00013
Fe2 -0.00012 -0.00136 -0.00328
Fe3 0.00000 -0.00070 -0.00001
Se1 0.00064 -0.01766 0.00226
Se2 0.00000 0.00000 -0.00009
Se3 0.00006 0.00003 0.00114
Se4 0.00010 0.00004 0.00261
Se5 0.00014 0.00027 0.00386
Se6 -0.00028 0.01461 -0.00138
Se7 0.00005 -0.00015 0.00113
Se8 0.00038 -0.00519 0.01418
Se9 -0.00003 0.00018 -0.00090
Se10 0.00009 0.00106 0.00231
Se11 -0.00510 0.04632 -0.16835
Se12 0.00008 0.00121 0.00274

Se11 moved by 0.00059 0.00106 -0.01495; energy -82543.607739
F1 -0.00009 -0.00015 -0.00251
Si1 -0.00446 0.04279 -0.13552
Si2 0.00027 0.00229 0.00744
Si3 -0.00031 -0.00234 -0.02612
Si4 -0.00008 -0.00013 -0.00235
Fe1 0.00012 0.00031 0.00348
Fe2 -0.00010 -0.00128 -0.00267
Fe3 -0.00001 -0.00129 -0.00036
Se1 -0.00067 0.01863 -0.00250
Se2 -0.00001 -0.00003 -0.00020
Se3 -0.00001 -0.00071 0.00012
Se4 0.00003 -0.00002 0.00112
Se5 -0.00011 -0.00069 -0.00303
Se6 0.00022 -0.01291 0.00015
Se7 0.00005 -0.00036 0.00122
Se8 -0.00037 0.00492 -0.01378
Se9 -0.00008 0.00029 -0.00204
Se10 0.00010 0.00182 0.00238
Se11 0.00559 -0.05017 0.17785
Se12 -0.00008 -0.00097 -0.00269

Se11 moved by -0.00001 0.01500 -0.00009; energy -82543.607419
F1 -0.00002 0.00092 -0.00042
Si1 -0.00176 0.04323 -0.04612
Si2 0.00003 -0.00109 0.00074
Si3 0.00058 0.14449 0.01698
Si4 -0.00018 0.00088 -0.00471
Fe1 0.00006 0.00070 0.00193
Fe2 -0.00013 -0.00134 -0.00344
Fe3 -0.00002 -0.00106 -0.00039
Se1 -0.00060 0.02656 -0.01553
Se2 0.00000 -0.00006 -0.00010
Se3 0.00009 0.00008 0.00241
Se4 0.00011 -0.00002 0.00304
Se5 -0.00001 -0.00030 -0.00033
Se6 0.00008 0.01150 0.00229
Se7 0.00005 -0.00007 0.00131
Se8 0.00028 -0.00533 0.00742
Se9 -0.00006 0.00009 -0.00148
Se10 0.00011 0.00086 0.00274
Se11 0.00137 -0.22050 0.03374
Se12 0.00000 0.00045 -0.00008

Se11 moved by 0.00001 -0.01500 0.00009; energy -82543.607529
F1 0.00000 0.00026 -0.00008
Si1 0.00170 -0.04487 0.04465
Si2 -0.00003 -0.00032 -0.00082
Si3 -0.00047 -0.13397 -0.01389
Si4 -0.00007 -0.00035 -0.00179
Fe1 0.00004 0.00086 0.00138
Fe2 -0.00009 -0.00130 -0.00251
Fe3 0.00000 -0.00092 0.00003
Se1 0.00057 -0.02527 0.01486
Se2 -0.00001 0.00002 -0.00020
Se3 -0.00004 -0.00079 -0.00114
Se4 0.00002 0.00004 0.00071
Se5 0.00005 -0.00011 0.00124
Se6 -0.00012 -0.00987 -0.00334
Se7 0.00004 -0.00044 0.00103
Se8 -0.00024 0.00499 -0.00641
Se9 -0.00005 0.00038 -0.00145
Se10 0.00008 0.00202 0.00195
Se11 -0.00139 0.20980 -0.03442
Se12 0.00001 -0.00017 0.00020

Se12 moved by -0.00059 -0.00106 0.01495; energy -82543.607623
F1 -0.00092 -0.00690 0.00156
Si1 -0.00019 -0.00484 -0.00692
Si2 -0.00331 -0.04617 0.17188
Si3 0.00008 0.00049 0.00139
Si4 -0.00014 0.00049 -0.00376
Fe1 0.00007 0.00325 -0.00116
Fe2 -0.00011 -0.00126 -0.00307
Fe3 0.00001 -0.00023 0.00029
Se1 0.00015 0.00333 0.00474
Se2 -0.00002 0.00073 -0.00053
Se3 0.00004 -0.00037 0.00093
Se4 0.00008 0.00008 0.00231
Se5 -0.00001 -0.00021 0.01628
Se6 0.00000 0.00088 -0.00009
Se7 0.00004 -0.00022 0.00090
Se8 -0.00017 -0.00056 0.00476
Se9 -0.00005 -0.00023 -0.00021
Se10 0.00010 0.00120 0.00242
Se11 0.00008 -0.00026 0.00263
Se12 0.00427 0.05078 -0.19435

Se12 moved by 0.00059 0.00106 -0.01495; energy -82543.607565
F1 0.00097 0.00822 -0.00205
Si1 0.00017 0.00307 0.00655
Si2 0.00431 0.04646 -0.17502
Si3 -0.00002 -0.00014 -0.00008
Si4 -0.00011 0.00005 -0.00278
Fe1 0.00003 -0.00173 0.00447
Fe2 -0.00010 -0.00137 -0.00289
Fe3 -0.00003 -0.00177 -0.00068
Se1 -0.00016 -0.00239 -0.00485
Se2 0.00002 -0.00078 0.00025
Se3 0.00002 -0.00032 0.00037
Se4 0.00005 -0.00006 0.00147
Se5 0.00006 -0.00033 -0.01578
Se6 -0.00005 0.00079 -0.00116
Se7 0.00005 -0.00027 0.00144
Se8 0.00019 0.00025 -0.00393
Se9 -0.00006 0.00069 -0.00270
Se10 0.00009 0.00165 0.00228
Se11 -0.00008 0.00003 -0.00262
Se12 -0.00536 -0.05208 0.19770

Se12 moved by -0.00001 0.01500 -0.00009; energy -82543.608752
F1 -0.00079 0.01109 -0.02087
Si1 -0.00014 -0.00136 -0.00361
Si2 -0.00139 0.03500 -0.03647
Si3 0.00002 0.00018 0.00048
Si4 -0.00013 0.00033 -0.00338
Fe1 0.00008 0.00246 0.00230
Fe2 -0.00011 -0.00132 -0.00302
Fe3 0.00000 -0.00066 0.00015
Se1 0.00002 0.00070 0.00055
Se2 -0.00002 -0.00036 -0.00067
Se3 0.00003 -0.00036 0.00072
Se4 0.00007 0.00003 0.00198
Se5 0.00033 -0.00520 0.00859
Se6 -0.00003 0.00092 -0.00067
Se7 0.00005 -0.00032 0.00118
Se8 0.00005 0.00264 0.00125
Se9 -0.00004 0.00006 -0.00113
Se10 0.00009 0.00138 0.00236
Se11 0.00004 0.00018 0.00108
Se12 0.00187 -0.04538 0.04917

Se12 moved by 0.00001 -0.01500 0.00009; energy -82543.608732
F1 0.00076 -0.00966 0.02000
Si1 0.00013 -0.00027 0.00341
Si2 0.00143 -0.03759 0.03756
Si3 0.00003 0.00024 0.00080
Si4 -0.00012 0.00021 -0.00315
Fe1 0.00003 -0.00089 0.00105
Fe2 -0.00011 -0.00132 -0.00295
Fe3 -0.00002 -0.00133 -0.00052
Se1 -0.00003 0.00016 -0.00084
Se2 0.00002 0.00033 0.00038
Se3 0.00002 -0.00032 0.00057
Se4 0.00006 0.00000 0.00179
Se5 -0.00029 0.00478 -0.00775
Se6 -0.00002 0.00074 -0.00057
Se7 0.00005 -0.00018 0.00118
Se8 -0.00002 -0.00290 -0.00050
Se9 -0.00007 0.00040 -0.00181
Se10 0.00009 0.00148 0.00234
Se11 -0.00004 -0.00045 -0.00112
Se12 -0.00190 0.04658 -0.04987
```

The force constants are Φ(iα, jβ) = −ΔF(jβ)/Δu(iα), with the forces at rest taken off. In the first cell the force on F1 changes by -0.08699 eV/Å along its shift, so its spring that way is 0.08699/0.015 = 5.799 eV/Å² from this one sense. The two senses are averaged, and symmetry supplies the other atoms.

An exact Φ is symmetric, and each row sums to zero over the atoms, since moving the whole crystal costs nothing. The raw one is asymmetric by 0.00095 eV/Å² in root mean square and 0.018 at most, and its sums miss zero by up to 0.0056. Both faults were taken out. That repair, weighted by the masses and applied to a mode's eigenvector, measures the mode's noise, which is taken as no less than the root-mean-square asymmetry divided by the mode's mean mass, weighted by the squared displacements. For the lowest mode its size is 1.5e-05 eV/Å²/amu, which is worth 521.47 × √1.5e-05 = 2.0 cm⁻¹. A mode whose frequency is under its own noise can't be told from zero.

Each site's own block of Φ gives the springs that hold it when all other atoms stand still, and the frequencies at which it would rattle alone:

| Site | Atoms | Principal springs (eV/Å²) | Lone frequencies (cm⁻¹) |
| --- | --- | --- | --- |
| F1 | 1 | 1.59 2.65 31.97 | 151 195 676 |
| Si1 | 1 | 9.46 12.93 22.40 | 303 354 466 |
| Si2 | 1 | 10.96 21.94 37.10 | 326 461 599 |
| Si3 | 1 | 9.59 12.84 22.25 | 305 353 464 |
| Si4 | 1 | 9.28 14.68 18.07 | 300 377 418 |
| Fe1 | 1 | 6.23 7.05 9.22 | 174 185 212 |
| Fe2 | 1 | 3.79 5.35 5.98 | 136 161 171 |
| Fe3 | 1 | 5.75 7.73 10.24 | 167 194 223 |
| Se1 | 1 | 1.10 10.54 15.64 | 62 190 232 |
| Se2 | 1 | 4.35 4.77 7.06 | 122 128 156 |
| Se3 | 1 | 2.62 8.87 12.61 | 95 175 208 |
| Se4 | 1 | 2.96 4.88 12.92 | 101 130 211 |
| Se5 | 1 | 3.42 6.45 13.63 | 109 149 217 |
| Se6 | 1 | 2.27 9.25 13.62 | 88 178 217 |
| Se7 | 1 | 4.36 4.88 5.84 | 123 130 142 |
| Se8 | 1 | 2.11 9.28 13.39 | 85 179 215 |
| Se9 | 1 | 3.56 4.12 8.26 | 111 119 169 |
| Se10 | 1 | 4.28 4.33 14.15 | 121 122 221 |
| Se11 | 1 | 1.05 10.25 15.53 | 60 188 231 |
| Se12 | 1 | 2.08 10.63 13.85 | 85 191 218 |

### The modes

Dividing Φ by the square roots of the two masses gives the dynamical matrix, whose eigenvalues are the squared frequencies. Three are the crystal's rigid translations, which leaves 57 optical modes. The matrix was first split by the point group's representations, so that each mode has a label however close two frequencies lie. By symmetry the optical modes are 38A′ + 19A″, allowed in both Raman and infrared spectra.

For the highest mode the eigenvalue is 2.8108 eV/Å²/amu, and 521.47 × √2.8108 = 874.3 cm⁻¹. The number of atoms that take part is the inverse of the sum of the squares of their shares of the kinetic energy.

| Mode | cm⁻¹ | THz | Symmetry | Allowed in | Atoms taking part | Kinetic energy and motion |
| --- | --- | --- | --- | --- | --- | --- |
| 1 | 14.9 | 0.45 | A″ | Raman and infrared | 10.2 | Se 81% |
| 2 | 18.3 | 0.55 | A′ | Raman and infrared | 10.4 | Se 80% |
| 3 | 22.4 | 0.67 | A′ | Raman and infrared | 12.5 | Se 73%, Fe 17% |
| 4 | 27.4 | 0.82 | A″ | Raman and infrared | 10.7 | Se 72% |
| 5 | 29.5 | 0.88 | A′ | Raman and infrared | 9.1 | Se 80% |
| 6 | 35.6 | 1.07 | A′ | Raman and infrared | 6.8 | Se 80% |
| 7 | 40.9 | 1.22 | A′ | Raman and infrared | 11.5 | Se 76% |
| 8 | 45.0 | 1.35 | A″ | Raman and infrared | 2.0 | Se 100% |
| 9 | 45.9 | 1.38 | A″ | Raman and infrared | 7.2 | Se 66% |
| 10 | 46.1 | 1.38 | A′ | Raman and infrared | 6.2 | Se 90% |
| 11 | 51.7 | 1.55 | A′ | Raman and infrared | 10.9 | Se 78%, Fe 16% |
| 12 | 62.4 | 1.87 | A′ | Raman and infrared | 8.7 | Se 68%, Fe 30% |
| 13 | 70.0 | 2.10 | A″ | Raman and infrared | 4.1 | Se 75%, Si 22% |
| 14 | 72.4 | 2.17 | A″ | Raman and infrared | 9.3 | Se 69%, Fe 20% |
| 15 | 73.0 | 2.19 | A′ | Raman and infrared | 9.5 | Se 67%, Fe 19% |
| 16 | 89.2 | 2.67 | A′ | Raman and infrared | 4.8 | Se 82% |
| 17 | 92.6 | 2.78 | A″ | Raman and infrared | 3.4 | Se 76% |
| 18 | 94.8 | 2.84 | A″ | Raman and infrared | 4.6 | Se 92% |
| 19 | 102.2 | 3.06 | A′ | Raman and infrared | 9.7 | Se 78% |
| 20 | 105.2 | 3.15 | A′ | Raman and infrared | 5.0 | Se 77%, Fe 16% |
| 21 | 105.4 | 3.16 | A″ | Raman and infrared | 2.5 | Se 93% |
| 22 | 110.3 | 3.31 | A′ | Raman and infrared | 4.5 | Se 93% |
| 23 | 112.8 | 3.38 | A″ | Raman and infrared | 2.5 | Se 93% |
| 24 | 121.1 | 3.63 | A′ | Raman and infrared | 5.6 | Se 83% |
| 25 | 124.5 | 3.73 | A″ | Raman and infrared | 2.1 | Se 99% |
| 26 | 130.8 | 3.92 | A′ | Raman and infrared | 5.1 | Se 86% |
| 27 | 133.9 | 4.01 | A′ | Raman and infrared | 9.8 | Se 77% |
| 28 | 136.4 | 4.09 | A′ | Raman and infrared | 5.1 | Se 86% |
| 29 | 156.6 | 4.70 | A′ | Raman and infrared | 3.8 | Se 90% |
| 30 | 163.8 | 4.91 | A′ | Raman and infrared | 4.7 | Se 84% |
| 31 | 170.5 | 5.11 | A″ | Raman and infrared | 1.8 | F 71%, Se 25%; turns SiF groups |
| 32 | 172.1 | 5.16 | A′ | Raman and infrared | 3.5 | Se 56%, Fe 43% |
| 33 | 191.3 | 5.74 | A″ | Raman and infrared | 2.0 | Fe 66%, Se 34% |
| 34 | 193.7 | 5.81 | A′ | Raman and infrared | 5.3 | Fe 59%, Se 41% |
| 35 | 199.8 | 5.99 | A′ | Raman and infrared | 5.4 | Fe 59%, Se 41% |
| 36 | 203.2 | 6.09 | A″ | Raman and infrared | 1.9 | Fe 70%, Se 29% |
| 37 | 213.1 | 6.39 | A′ | Raman and infrared | 4.6 | Se 59%, F 40% |
| 38 | 214.6 | 6.43 | A′ | Raman and infrared | 5.6 | Se 69%, F 30% |
| 39 | 224.7 | 6.74 | A″ | Raman and infrared | 1.8 | Fe 73%, Se 27% |
| 40 | 229.3 | 6.88 | A′ | Raman and infrared | 3.5 | Se 91% |
| 41 | 234.1 | 7.02 | A′ | Raman and infrared | 3.6 | Fe 60%, Se 39% |
| 42 | 242.3 | 7.26 | A′ | Raman and infrared | 3.0 | Se 99% |
| 43 | 246.0 | 7.37 | A′ | Raman and infrared | 2.2 | Fe 70%, Se 30% |
| 44 | 261.7 | 7.85 | A′ | Raman and infrared | 2.2 | Fe 71%, Se 29% |
| 45 | 296.1 | 8.88 | A′ | Raman and infrared | 4.1 | Se 48%, Si 28%, F 23% |
| 46 | 338.6 | 10.15 | A″ | Raman and infrared | 1.6 | Si 77%, Se 23%; stretches Si–Se |
| 47 | 342.0 | 10.25 | A″ | Raman and infrared | 3.0 | Si 75%, Se 25%; stretches Si–Se |
| 48 | 344.7 | 10.33 | A′ | Raman and infrared | 2.9 | Si 80%, Se 20%; stretches Si–Se |
| 49 | 350.1 | 10.50 | A″ | Raman and infrared | 2.9 | Si 77%, Se 23%; stretches Si–Se |
| 50 | 367.0 | 11.00 | A″ | Raman and infrared | 1.5 | Si 78%, Se 22%; stretches Si–Se |
| 51 | 416.3 | 12.48 | A′ | Raman and infrared | 1.5 | Si 81%, Se 19%; stretches Si–Se |
| 52 | 439.1 | 13.16 | A′ | Raman and infrared | 3.1 | Si 78%, Se 22%; stretches Si–Se |
| 53 | 458.5 | 13.74 | A′ | Raman and infrared | 1.5 | Si 83%, Se 17%; stretches Si–Se |
| 54 | 483.4 | 14.49 | A′ | Raman and infrared | 3.6 | Si 84%; stretches Si–Se |
| 55 | 501.2 | 15.03 | A′ | Raman and infrared | 2.3 | Si 85%; stretches Si–Se |
| 56 | 519.5 | 15.57 | A′ | Raman and infrared | 3.2 | Si 86%; stretches Si–Se |
| 57 | 874.3 | 26.21 | A′ | Raman and infrared | 2.0 | F 57%, Si 43%; stretches Si–F |

The eigenvectors of the lowest and highest modes follow, weighted by mass and of unit length, with one partner of any degenerate set:

| Atom | 15 cm⁻¹ (A″) | 18 cm⁻¹ (A′) | 22 cm⁻¹ (A′) | 519 cm⁻¹ (A′) | 874 cm⁻¹ (A′) |
| --- | --- | --- | --- | --- | --- |
| F1 | -0.001 0.000 0.000 | 0.004 -0.093 0.105 | 0.002 0.154 0.046 | 0.003 0.064 0.072 | -0.008 0.726 -0.201 |
| Si1 | -0.210 0.000 0.008 | 0.003 -0.185 0.067 | 0.000 -0.093 -0.010 | 0.022 0.300 0.581 | 0.000 0.001 -0.002 |
| Si2 | 0.015 0.000 -0.001 | 0.001 -0.144 0.015 | 0.001 0.176 0.018 | -0.021 -0.143 -0.560 | 0.008 -0.623 0.208 |
| Si3 | -0.232 0.000 0.009 | 0.001 -0.103 0.019 | 0.001 -0.145 0.019 | -0.010 -0.160 -0.269 | 0.000 0.001 -0.001 |
| Si4 | 0.141 0.000 -0.005 | -0.001 0.128 -0.024 | 0.001 -0.129 0.037 | 0.001 -0.016 0.029 | 0.000 0.000 0.000 |
| Fe1 | 0.112 0.000 -0.004 | -0.001 0.095 -0.021 | -0.001 0.322 -0.015 | 0.000 -0.003 0.006 | 0.000 -0.008 -0.004 |
| Fe2 | 0.182 0.000 -0.007 | 0.000 0.206 -0.002 | 0.000 -0.192 -0.014 | 0.000 0.001 0.003 | 0.000 0.000 0.000 |
| Fe3 | 0.150 0.000 -0.006 | -0.001 0.192 -0.018 | 0.000 0.164 -0.001 | 0.000 -0.001 -0.001 | 0.000 -0.001 -0.001 |
| Se1 | -0.370 0.000 0.014 | 0.000 -0.288 -0.009 | 0.002 -0.172 0.056 | 0.001 -0.110 0.014 | 0.000 0.000 0.000 |
| Se2 | 0.147 0.000 -0.006 | 0.002 0.128 0.042 | -0.004 0.356 -0.106 | 0.000 0.000 0.002 | 0.000 0.001 0.002 |
| Se3 | 0.242 0.000 -0.009 | -0.002 0.175 -0.060 | 0.002 -0.221 0.059 | 0.000 0.004 -0.010 | 0.000 0.000 0.000 |
| Se4 | 0.232 0.000 -0.009 | -0.002 0.235 -0.047 | 0.002 -0.180 0.050 | 0.000 -0.002 -0.009 | 0.000 0.000 0.000 |
| Se5 | 0.095 0.000 -0.004 | -0.005 -0.013 -0.137 | -0.001 0.384 -0.026 | 0.005 0.081 0.129 | 0.000 0.012 0.007 |
| Se6 | -0.388 0.000 0.015 | -0.001 -0.083 -0.017 | 0.002 -0.285 0.055 | 0.003 0.046 0.082 | 0.000 0.000 0.000 |
| Se7 | 0.187 0.000 -0.007 | 0.000 0.255 -0.002 | -0.004 -0.018 -0.110 | 0.000 0.000 -0.001 | 0.000 0.000 0.000 |
| Se8 | -0.346 0.000 0.013 | 0.006 -0.375 0.146 | -0.002 -0.102 -0.044 | -0.007 -0.094 -0.180 | 0.000 -0.001 0.002 |
| Se9 | 0.171 0.000 -0.006 | -0.004 0.208 -0.091 | 0.001 0.251 0.041 | 0.000 0.000 0.000 | 0.000 0.001 0.000 |
| Se10 | 0.205 0.000 -0.008 | 0.000 0.212 -0.010 | 0.001 -0.211 0.023 | 0.000 0.006 -0.001 | 0.000 0.000 0.000 |
| Se11 | -0.395 0.000 0.015 | 0.006 -0.199 0.155 | -0.002 -0.230 -0.043 | -0.004 0.076 -0.101 | 0.000 -0.001 0.000 |
| Se12 | 0.017 0.000 -0.001 | -0.001 -0.444 -0.034 | 0.000 0.218 0.010 | 0.006 -0.025 0.164 | -0.001 0.009 -0.031 |

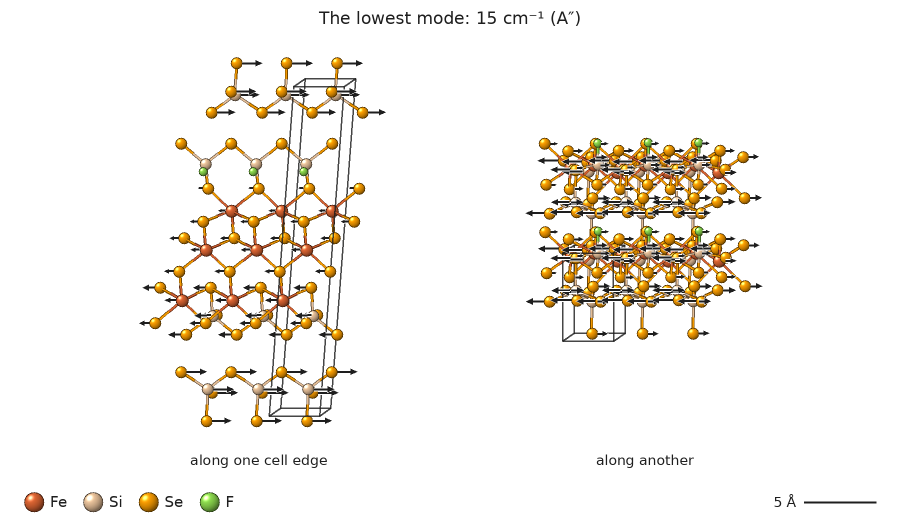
The lowest mode of polymorph S4 of Fe3Si4Se12F, at 15 cm⁻¹ (A″). Its kinetic energy and motion: Se 81%. The arrows give the atoms' displacements, much enlarged and seen along two edges of the cell. Those under 15% of the largest are left out.

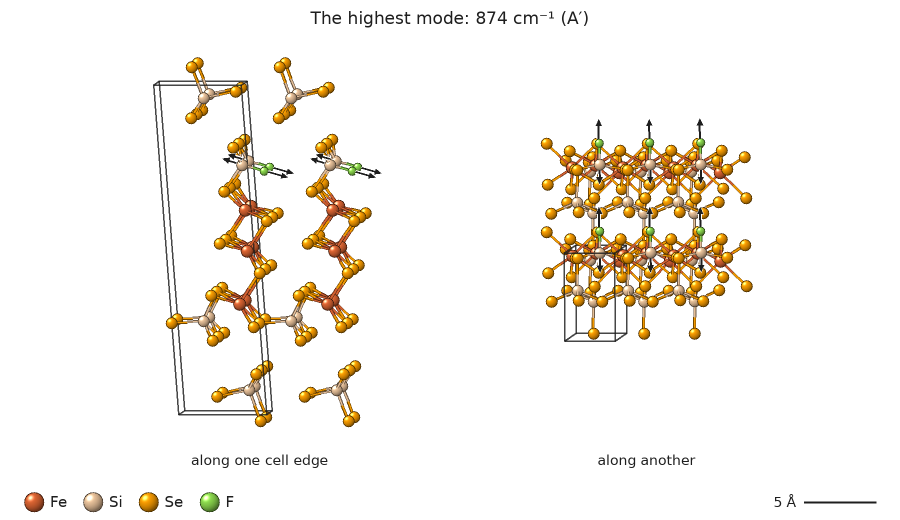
The highest mode of polymorph S4 of Fe3Si4Se12F, at 874 cm⁻¹ (A′). Its kinetic energy and motion: F 57%, Si 43%; stretches Si–F. The arrows give the atoms' displacements, much enlarged and seen along two edges of the cell. Those under 15% of the largest are left out.

### Convergence and error bars

To test the settings, a mode was frozen in, by 0.03 Å for the atom that moves most, in both senses. The table has its normal coordinate Q in Å √amu, and the returned forces projected on it, in eV/(Å √amu). The frequency is 521.47 times the root of (F₋ − F₊)/2Q.

| Mode | k-mesh | Cutoff (eV) | Q | F₊ | F₋ | cm⁻¹ |
| --- | --- | --- | --- | --- | --- | --- |
| 15 cm⁻¹ (A″) | 10×6×2 | 500 | 0.67499 | -0.000555 | 0.000555 | 14.96 |
| 15 cm⁻¹ (A″) | 15×9×3 | 500 | 0.67499 | -0.000554 | 0.000554 | 14.94 |
| 15 cm⁻¹ (A″) | 10×6×2 | 650 | 0.67499 | -0.000556 | 0.000556 | 14.96 |
| 874 cm⁻¹ (A′) | 10×6×2 | 500 | 0.17360 | -0.570221 | 0.418867 | 880.14 |
| 874 cm⁻¹ (A′) | 15×9×3 | 500 | 0.17360 | -0.570298 | 0.418695 | 880.10 |
| 874 cm⁻¹ (A′) | 10×6×2 | 650 | 0.17360 | -0.569182 | 0.420257 | 880.30 |

So the mode at 15 cm⁻¹ (A″) moves by 0.02 for the finer mesh, 0.00 for the higher cutoff, 0.02 for freezing the mode in place of single atoms and 0.14 for the noise in the force constants, which add in quadrature to ±0.2 cm⁻¹.

So the mode at 874 cm⁻¹ (A′) moves by 0.04 for the finer mesh, 0.16 for the higher cutoff, 5.87 for freezing the mode in place of single atoms and 0.12 for the noise in the force constants, which add in quadrature to ±5.9 cm⁻¹.

A frozen mode moves its atoms further than the force constants' step does, so in a stiff bond the change from freezing it is largely that longer step's anharmonicity, and overstates the error.

The error bars are numerical, and rounded up. They leave out the functional's own error, which is usually the larger, and all effects of temperature.

### Against the learned potential

The search kept no frequencies for this cell, so they can't be compared.


```
Our DFT code, r²SCAN+rVV10+U with spin, the search for a lower electronic state: 20 atoms (Cm at rest), 5×3×1 k-points, 500 eV, 35 s on one NVIDIA H100 GPU
Our DFT code, r²SCAN+rVV10+U with spin, a relaxation of the cell and the atoms: 20 atoms (Cm at rest), 10×6×2 k-points, 500 eV, 73 s on one NVIDIA H100 GPU
Our DFT code, r²SCAN+rVV10+U with spin, the forces and stress at rest: 20 atoms (Cm at rest), 10×6×2 k-points, 500 eV, 10 s on one NVIDIA H100 GPU
Our DFT code, r²SCAN+rVV10+U with spin, the forces of a displaced cell: 20 atoms (Cm at rest), 10×6×2 k-points, 500 eV, 10 s (median of 80 runs) on one NVIDIA H100 GPU
Our DFT code, r²SCAN+rVV10+U with spin, the forces of a frozen mode: 20 atoms (Cm at rest), 10×6×2 k-points, 500 eV, 10 s (median of 4 runs) on one NVIDIA H100 GPU
Our DFT code, r²SCAN+rVV10+U with spin, the forces of a frozen mode: 20 atoms (Cm at rest), 15×9×3 k-points, 500 eV, 25 s (median of 4 runs) on one NVIDIA H100 GPU
Our DFT code, r²SCAN+rVV10+U with spin, the forces of a frozen mode: 20 atoms (Cm at rest), 10×6×2 k-points, 650 eV, 14 s (median of 4 runs) on one NVIDIA H100 GPU
```

### Limits

Only Γ was calculated, so these modes say nothing of distortions that enlarge the cell. They are harmonic, at 0 K.

## Isotope shifts of the vibrations: polymorph S4 of Fe3Si4Se12F

The modes are from r²SCAN+rVV10 with a Hubbard U of 4.96 eV on Fe, in our DFT code. The log of the vibrations tells of the spins and the U.

Changing an isotope changes the masses and leaves the force constants alone, so the shifts show which atoms each line belongs to. The dynamical matrix was built again from the force constants that were calculated for the vibrations at Γ, with each of the elements below in turn given another mass, and modes were paired by the overlap of their eigenvectors. A star marks a pair whose squared overlap is under 0.7, where the new mass mixes neighbouring modes and the shift means little. The masses are physical constants.

| Element | Usual mass (amu) | Substituted mass (amu) |
| --- | --- | --- |
| Si | 28.085 | 29.974 |
| Fe | 55.845 | 56.935 |
| Se | 78.971 | 81.917 |

| cm⁻¹ | Symmetry | Si's share (%), and shift with ³⁰Si (cm⁻¹) | Fe's share (%), and shift with ⁵⁷Fe (cm⁻¹) | Se's share (%), and shift with ⁸²Se (cm⁻¹) |
| --- | --- | --- | --- | --- |
| 14.9 | A″ | 12, -0.06 | 7, -0.01 | 81, -0.22 |
| 18.3 | A′ | 9, -0.05 | 9, -0.02 | 80, -0.27 |
| 22.4 | A′ | 8, -0.06 | 17, -0.04 | 73, -0.30 |
| 27.4 | A″ | 10, -0.10 | 13, -0.04 | 72, -0.36 |
| 29.5 | A′ | 11, -0.10 | 9, -0.03 | 80, -0.43 |
| 35.6 | A′ | 9, -0.11 | 7, -0.03 | 80, -0.52 |
| 40.9 | A′ | 10, -0.13 | 8, -0.03 | 76, -0.57 |
| 45.0 | A″ | 0, 0.00 | 0, 0.00 | 100, -0.82 |
| 45.9 | A″ | 10, -0.16 | 12, -0.05 | 66, -0.56 |
| 46.1 | A′ | 8, -0.12 | 2, -0.01 | 90, -0.75 |
| 51.7 | A′ | 3, -0.05 | 16, -0.08 | 78, -0.74 |
| 62.4 | A′ | 2, -0.04 | 30, -0.18 | 68, -0.78 |
| 70.0 | A″ | 22, -0.51 | 3, -0.02 | 75, -0.96 |
| 72.4 | A″ | 5, -0.11 | 20, -0.14 | 69, -0.92 |
| 73.0 | A′ | 6, -0.14 | 19, -0.14 | 67, -0.89 |
| 89.2 | A′ | 2, -0.06 | 13, -0.12 | 82, -1.33 |
| 92.6 | A″ | 11, -0.35 | 13, -0.12 | 76, -1.29 |
| 94.8 | A″ | 8, -0.26 | 0, 0.00 | 92, -1.58 |
| 102.2 | A′ | 5, -0.19 | 12, -0.12 | 78, -1.45 |
| 105.2 | A′ | 6, -0.23 | 16, -0.16 | 77, -1.47 |
| 105.4 | A″ | 1, -0.05 | 6, -0.06 | 93, -1.77 |
| 110.3 | A′ | 6, -0.23 | 1, -0.01 | 93, -1.87 |
| 112.8 | A″ | 0, 0.00 | 2, -0.02 | 93, -1.90 |
| 121.1 | A′ | 4, -0.18 | 10, -0.12 | 83, -1.83 |
| 124.5 | A″ | 0, 0.00 | 0, -0.01 | 99, -2.25 |
| 130.8 | A′ | 12, -0.52 | 2, -0.03 | 86, -2.04 |
| 133.9 | A′ | 6, -0.27 | 14, -0.18 | 77, -1.88 |
| 136.4 | A′ | 14, -0.64 | 0, 0.00 | 86, -2.13 |
| 156.6 | A′ | 7, -0.39 | 3, -0.05 | 90, -2.55 |
| 163.8 | A′ | 3, -0.15 | 12, -0.20 | 84, -2.52 |
| 170.5 | A″ | 3, -0.17 | 1, -0.02 | 25, -0.77 |
| 172.1 | A′ | 0, -0.02 | 43, -0.70 | 56, -1.72 |
| 191.3 | A″ | 0, 0.00 | 66, -1.21 | 34, -1.16 |
| 193.7 | A′ | 0, -0.01 | 59, -1.09 | 41, -1.43 |
| 199.8 | A′ | 0, -0.01 | 59, -1.12 | 41, -1.49 |
| 203.2 | A″ | 0, 0.00 | 70, -1.37 | 29, -1.06 |
| 213.1 | A′ | 1, -0.04 | 1, -0.01 | 59, -3.20* |
| 214.6 | A′ | 0, -0.02 | 0, -0.01 | 69, -1.76* |
| 224.7 | A″ | 0, 0.00 | 73, -1.57 | 27, -1.10 |
| 229.3 | A′ | 0, -0.02 | 9, -0.19 | 91, -3.76 |
| 234.1 | A′ | 0, -0.03 | 60, -1.34 | 39, -1.63 |
| 242.3 | A′ | 0, -0.04 | 0, -0.02 | 99, -4.37 |
| 246.0 | A′ | 0, -0.01 | 70, -1.64 | 30, -1.30 |
| 261.7 | A′ | 0, -0.01 | 71, -1.78 | 29, -1.36 |
| 296.1 | A′ | 28, -2.68 | 1, -0.02 | 48, -2.57 |
| 338.6 | A″ | 77, -8.35 | 0, 0.00 | 23, -1.38 |
| 342.0 | A″ | 75, -8.23 | 0, 0.00 | 25, -1.51 |
| 344.7 | A′ | 80, -8.80 | 0, 0.00 | 20, -1.23 |
| 350.1 | A″ | 77, -8.58 | 0, 0.00 | 23, -1.46 |
| 367.0 | A″ | 78, -9.11 | 0, 0.00 | 22, -1.43 |
| 416.3 | A′ | 81, -10.70 | 0, -0.01 | 19, -1.43 |
| 439.1 | A′ | 78, -10.94 | 0, 0.00 | 22, -1.73 |
| 458.5 | A′ | 83, -12.09 | 0, -0.01 | 17, -1.41 |
| 483.4 | A′ | 84, -13.02 | 0, 0.00 | 15, -1.30 |
| 501.2 | A′ | 85, -13.66 | 0, 0.00 | 14, -1.27 |
| 519.5 | A′ | 86, -14.28 | 0, 0.00 | 13, -1.21 |
| 874.3 | A′ | 43, -11.93 | 0, 0.00 | 0, -0.02 |

For a small change of mass, or a mode that the element dominates, and unless the mode mixes with a near one of its own symmetry, a shift is close to ω[√(1 − s(1 − m/m′)) − 1], where m and m′ are the two masses and s is the element's share of the kinetic energy. That is exact for a diatomic molecule, and for any mode to first order in the change of mass. For the mode at 519 cm⁻¹ (A′) with ³⁰Si that is 519.5 × [√(1 − 0.861 × 0.0630) − 1] = -14.29 cm⁻¹, against -14.28 from the whole matrix. The shifts are harmonic, and leave out the change of volume and the disorder of a mixture of isotopes.

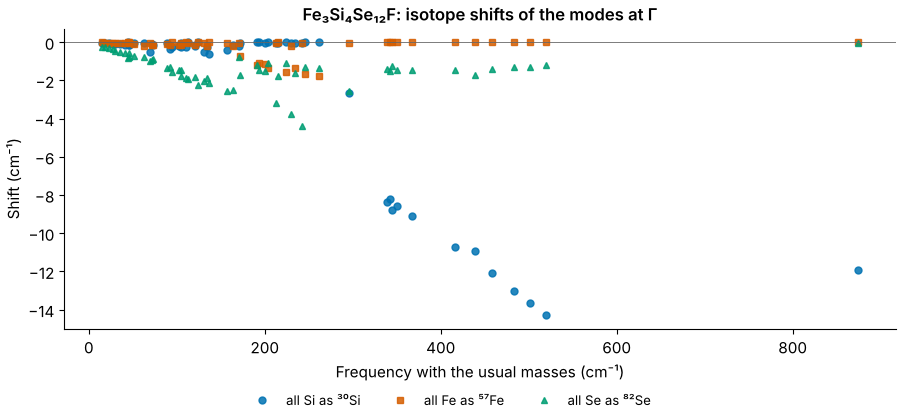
How far each real mode at Γ of polymorph S4 of Fe3Si4Se12F moves when all atoms of one element are given another isotope's mass.

## The vibrations under pressure: polymorph S4 of Fe3Si4Se12F

The modes are from r²SCAN+rVV10 with a Hubbard U of 4.96 eV on Fe, in our DFT code. The log of the vibrations tells of the spins and the U.

Pressure shortens bonds and usually raises their frequencies, and a mode that falls instead may point to a coming distortion. The elastic constants and the atoms' shifts under strain, from strained cells, gave the cell and the atoms for a small pressure of each sign. Each of those cells then had its force constants calculated as the relaxed one had, by displacements of 0.015 Å in r²SCAN+rVV10 with a Hubbard U of 4.96 eV on Fe, in our DFT code.

The relaxed cell was strained in each of the six ways, in both senses, with the atoms held at their fractional places. The stress in GPa, positive in tension, and the forces in eV/Å are from r²SCAN+rVV10 with a Hubbard U of 4.96 eV on Fe on a mesh of 11×7×2 k-points. Shears are engineering strains, and tensors are listed as xx, yy, zz, yz, xz and xy. Our DFT code returned:

```
strain xx +1%
stress 1.3224 0.2308 0.2963 -0.1075 -0.0096 -0.0051
F1 0.00223 -0.00958 0.00392
Si1 -0.00916 -0.04642 -0.07772
Si2 0.01158 -0.02103 0.12926
Si3 0.01019 0.05182 0.09775
Si4 -0.00875 0.03877 -0.07644
Fe1 0.00061 0.02555 0.02690
Fe2 -0.00381 -0.03046 -0.06056
Fe3 -0.00360 -0.01802 -0.05788
Se1 0.00011 0.00366 -0.00936
Se2 0.00061 -0.05363 0.01960
Se3 0.01233 -0.03971 0.10060
Se4 -0.00286 0.03121 -0.02288
Se5 -0.00157 0.03337 -0.04750
Se6 -0.01255 -0.05066 -0.09560
Se7 0.00723 -0.05960 0.11339
Se8 0.01188 0.04937 0.08683
Se9 -0.00231 0.08122 -0.05169
Se10 0.00368 -0.01714 0.04671
Se11 -0.00043 -0.00713 -0.00084
Se12 -0.01541 0.03838 -0.12446

strain xx -1%
stress -1.3748 -0.2861 -0.3355 0.1282 0.0072 0.0067
F1 -0.00265 0.00826 -0.01464
Si1 0.01173 0.05797 0.11114
Si2 -0.01181 0.03945 -0.09491
Si3 -0.01150 -0.05588 -0.09758
Si4 0.01041 -0.04139 0.08846
Fe1 -0.00116 -0.04678 -0.03610
Fe2 0.00340 0.02155 0.04651
Fe3 0.00141 0.00984 -0.00921
Se1 -0.00043 -0.01220 0.00142
Se2 0.00050 0.07687 0.01202
Se3 -0.01396 0.05452 -0.10851
Se4 0.00319 -0.05096 0.02299
Se5 0.00106 -0.03930 0.02466
Se6 0.01399 0.05597 0.09848
Se7 -0.00601 0.05973 -0.06998
Se8 -0.01379 -0.05536 -0.10218
Se9 0.00332 -0.08362 0.07605
Se10 -0.00452 0.03601 -0.05862
Se11 0.00005 0.01011 -0.00945
Se12 0.01679 -0.04487 0.11948

strain yy +1%
stress 0.2742 1.2457 0.3375 0.0222 0.0027 0.0000
F1 0.00396 -0.46073 0.10022
Si1 0.00191 0.14031 0.05321
Si2 -0.00555 0.34689 -0.14229
Si3 -0.00136 -0.13359 -0.03872
Si4 0.00061 -0.12842 0.01124
Fe1 -0.00176 0.00220 -0.04584
Fe2 0.00120 -0.00925 0.02964
Fe3 -0.00040 -0.02323 -0.01234
Se1 0.00028 -0.27776 0.00451
Se2 0.00082 -0.12009 0.02151
Se3 0.00107 -0.05268 0.02609
Se4 -0.00233 0.01123 -0.05260
Se5 0.00125 0.13196 0.03328
Se6 -0.00115 -0.04998 -0.02947
Se7 -0.00009 -0.06157 -0.00120
Se8 0.00106 0.04595 0.02699
Se9 0.00121 0.11843 0.03394
Se10 0.00043 0.21983 0.01149
Se11 -0.00063 0.27279 -0.01380
Se12 -0.00057 0.02769 -0.01584

strain yy -1%
stress -0.2403 -1.3809 -0.3783 -0.0151 -0.0048 -0.0010
F1 -0.00482 0.49987 -0.12257
Si1 -0.00113 -0.15584 -0.03285
Si2 0.00781 -0.37001 0.20192
Si3 0.00186 0.15638 0.05220
Si4 -0.00030 0.15468 -0.00735
Fe1 0.00155 -0.02194 0.04236
Fe2 -0.00170 0.00141 -0.04850
Fe3 -0.00221 0.01611 -0.06001
Se1 -0.00045 0.29235 -0.00885
Se2 0.00036 0.14149 0.00900
Se3 -0.00086 0.06229 -0.02752
Se4 0.00165 -0.03027 0.05520
Se5 -0.00224 -0.13843 -0.06045
Se6 0.00095 0.05043 0.02413
Se7 0.00217 0.05598 0.05676
Se8 -0.00135 -0.04720 -0.03471
Se9 -0.00074 -0.11595 -0.01675
Se10 -0.00066 -0.22773 -0.02239
Se11 0.00011 -0.29258 -0.00013
Se12 -0.00001 -0.03106 0.00052

strain zz +1%
stress 0.3295 0.3259 1.1827 0.0733 0.0027 0.0045
F1 -0.00149 -0.04627 0.01349
Si1 0.01005 -0.06645 0.09184
Si2 -0.00693 -0.07374 -0.00049
Si3 -0.00984 0.06749 -0.07904
Si4 0.00846 0.10442 0.06514
Fe1 -0.00159 -0.06085 -0.05088
Fe2 0.00257 0.03520 0.03021
Fe3 0.00090 0.04127 -0.01442
Se1 0.00662 -0.07700 0.18730
Se2 -0.00107 -0.02810 -0.03429
Se3 -0.00330 -0.03955 0.14473
Se4 -0.00621 -0.05780 -0.22258
Se5 0.00349 0.11239 0.09827
Se6 0.00381 -0.05323 -0.14615
Se7 -0.00170 -0.06736 0.03174
Se8 -0.00321 0.05256 0.15225
Se9 0.00315 0.05512 0.07595
Se10 -0.00045 -0.00976 0.04112
Se11 -0.00735 0.07768 -0.20507
Se12 0.00408 0.03395 -0.17908

strain zz -1%
stress -0.3008 -0.3906 -1.2760 -0.0720 -0.0052 -0.0046
F1 0.00121 0.04480 -0.02334
Si1 -0.01047 0.08125 -0.08258
Si2 0.00980 0.09798 0.05172
Si3 0.01156 -0.07453 0.10387
Si4 -0.00951 -0.11217 -0.07503
Fe1 0.00160 0.04833 0.04914
Fe2 -0.00363 -0.05034 -0.05097
Fe3 -0.00395 -0.05540 -0.05990
Se1 -0.00760 0.07545 -0.21268
Se2 0.00248 0.04993 0.07023
Se3 0.00385 0.05066 -0.14917
Se4 0.00676 0.04931 0.23762
Se5 -0.00488 -0.12612 -0.13114
Se6 -0.00467 0.05516 0.14285
Se7 0.00436 0.06321 0.02958
Se8 0.00361 -0.05530 -0.16294
Se9 -0.00282 -0.05124 -0.06561
Se10 0.00027 0.02868 -0.05165
Se11 0.00774 -0.08203 0.21396
Se12 -0.00572 -0.03770 0.16606

strain yz +2%
stress -0.2154 -0.0110 0.1113 0.8695 0.0139 0.0140
F1 -0.00336 0.21709 -0.14008
Si1 -0.00180 0.06602 -0.13979
Si2 -0.00144 -0.28955 -0.11504
Si3 0.00282 -0.05957 0.16936
Si4 0.00247 -0.02237 0.19501
Fe1 -0.00527 -0.07105 -0.09812
Fe2 0.00197 -0.00711 0.03527
Fe3 0.00213 0.03406 0.05794
Se1 -0.00791 0.04898 -0.22376
Se2 0.00144 0.03068 -0.11383
Se3 0.00104 0.09959 -0.11078
Se4 -0.00465 -0.12749 -0.10521
Se5 0.00694 0.07324 0.26783
Se6 -0.00037 -0.10784 -0.13797
Se7 0.00137 -0.00421 -0.07037
Se8 -0.00019 0.11513 0.12530
Se9 -0.00129 0.04155 0.10911
Se10 0.00015 0.09091 0.02047
Se11 0.00738 -0.05611 0.20963
Se12 -0.00147 -0.07197 0.06504

strain yz -2%
stress 0.2472 -0.0788 -0.1776 -0.8616 -0.0176 -0.0129
F1 0.00304 -0.20471 0.12974
Si1 0.00195 -0.05888 0.15653
Si2 0.00422 0.30653 0.17886
Si3 -0.00156 0.06090 -0.15008
Si4 -0.00346 0.01778 -0.19961
Fe1 0.00493 0.05794 0.09231
Fe2 -0.00306 -0.00953 -0.05714
Fe3 -0.00531 -0.04999 -0.13855
Se1 0.00687 -0.04832 0.20311
Se2 0.00076 -0.00082 0.15809
Se3 -0.00078 -0.08659 0.10959
Se4 0.00612 0.11261 0.11769
Se5 -0.00895 -0.09673 -0.30889
Se6 -0.00049 0.11003 0.13159
Se7 0.00094 0.01064 0.12048
Se8 0.00026 -0.11786 -0.13272
Se9 0.00156 -0.05081 -0.08985
Se10 -0.00072 -0.06970 -0.03289
Se11 -0.00710 0.04919 -0.20846
Se12 0.00075 0.06830 -0.07977

strain xz +2%
stress -0.0277 -0.0197 -0.0256 0.0218 0.8066 -0.0405
F1 0.05416 -0.00280 -0.00763
Si1 -0.18253 0.00685 0.04204
Si2 0.19659 0.00685 -0.00796
Si3 0.19065 -0.00367 -0.02674
Si4 -0.16950 0.00178 0.02789
Fe1 -0.00766 -0.01306 -0.00954
Fe2 -0.04386 -0.00256 0.00164
Fe3 -0.04335 -0.00297 -0.02495
Se1 0.01297 -0.00976 0.01017
Se2 -0.00392 0.01105 0.01051
Se3 0.24006 0.01018 -0.01625
Se4 -0.05412 -0.01772 -0.01339
Se5 0.00249 0.00192 0.00271
Se6 -0.25639 0.00641 0.01267
Se7 0.08371 -0.00116 0.01879
Se8 0.24716 -0.00680 -0.01812
Se9 -0.00796 0.00337 0.01376
Se10 0.05532 0.01149 -0.01007
Se11 -0.01145 0.00763 -0.02001
Se12 -0.30241 -0.00706 0.01448

strain xz -2%
stress 0.0062 -0.0345 -0.0415 -0.0102 -0.8065 0.0393
F1 -0.05477 0.00288 -0.00499
Si1 0.18303 0.01027 0.00052
Si2 -0.19473 0.01480 0.02777
Si3 -0.18993 -0.00639 0.01657
Si4 0.16932 -0.00833 -0.00792
Fe1 0.00715 0.00063 0.00221
Fe2 0.04379 -0.01290 -0.01604
Fe3 0.04107 -0.01232 -0.03524
Se1 -0.01325 0.00298 -0.02012
Se2 0.00545 0.00710 0.01850
Se3 -0.23955 0.00967 -0.00452
Se4 0.05327 -0.00346 0.01373
Se5 -0.00337 -0.01053 -0.01966
Se6 0.25563 0.00663 0.00024
Se7 -0.08147 -0.00036 0.03885
Se8 -0.24708 -0.00712 -0.00876
Se9 0.00789 0.00788 -0.00722
Se10 -0.05560 0.01028 -0.00474
Se11 0.01101 -0.00579 0.01165
Se12 0.30214 -0.00596 -0.00081

strain xy +2%
stress -0.0094 -0.0293 -0.0134 0.0186 -0.0451 0.5096
F1 -0.05228 0.00679 -0.00993
Si1 -0.10036 0.00709 0.01379
Si2 -0.06596 -0.00264 0.01828
Si3 0.10435 -0.00349 0.00302
Si4 0.11701 -0.00310 0.00646
Fe1 0.04086 -0.01454 -0.00365
Fe2 -0.02055 -0.00415 -0.01139
Fe3 -0.00235 0.00236 -0.02903
Se1 -0.01840 -0.00266 -0.01022
Se2 -0.14509 0.01708 0.01125
Se3 -0.13382 0.00951 -0.00392
Se4 0.03358 -0.01687 -0.00516
Se5 0.07690 -0.00134 -0.00143
Se6 -0.13768 -0.00298 0.00139
Se7 -0.10035 -0.00211 0.03578
Se8 0.13601 0.00283 -0.00681
Se9 0.13811 0.00002 0.00146
Se10 0.01331 0.01318 -0.00347
Se11 0.01778 0.00012 0.00127
Se12 0.09893 -0.00514 -0.00765

strain xy -2%
stress 0.0143 -0.0314 -0.0310 -0.0076 0.0426 -0.5088
F1 0.05171 -0.00989 -0.00348
Si1 0.10204 0.00280 0.01758
Si2 0.06718 0.02058 0.02384
Si3 -0.10485 0.00058 -0.00150
Si4 -0.11611 -0.00192 0.00052
Fe1 -0.04083 -0.00979 0.00641
Fe2 0.01964 -0.00404 -0.01588
Fe3 -0.00001 -0.00076 -0.03645
Se1 0.01844 -0.00681 0.00459
Se2 0.14556 0.01586 0.01056
Se3 0.13297 0.00260 -0.00582
Se4 -0.03386 -0.00803 0.00586
Se5 -0.07711 -0.00764 -0.01730
Se6 0.13841 0.00539 0.00128
Se7 0.10252 -0.00139 0.03459
Se8 -0.13688 -0.00609 -0.00635
Se9 -0.13735 -0.00377 0.00487
Se10 -0.01376 0.00761 -0.00472
Se11 -0.01847 0.00460 -0.01317
Se12 -0.09927 0.00004 -0.00543
```

### The squeezed cell

Its vectors, as rows in Å, are:

```
 3.5251   0.0015  -0.1331
-0.0038   6.1308  -0.0309
-0.9023  -1.6101  22.8335
```

It returned this stress in GPa, positive in tension:

```
-0.2255   0.0003  -0.0003
 0.0003  -0.2373   0.0078
-0.0003   0.0078  -0.2324
```

So its pressure is +0.2294 GPa from the relaxed cell's 0.0023, at a volume -1.20% from it. The largest force left on an atom is 7.4 meV/Å. Its displaced cells returned these forces in eV/Å, with the shifts in Å:

```
at rest
F1 0.00000 -0.00025 0.00006
Si1 0.00002 -0.00073 0.00052
Si2 -0.00003 -0.00093 -0.00076
Si3 0.00003 0.00020 0.00087
Si4 -0.00012 0.00126 -0.00315
Fe1 0.00012 0.00160 0.00338
Fe2 -0.00023 -0.00401 -0.00623
Fe3 -0.00002 -0.00031 -0.00037
Se1 0.00004 -0.00032 0.00115
Se2 -0.00005 -0.00152 -0.00137
Se3 0.00006 -0.00198 0.00148
Se4 0.00000 0.00201 0.00007
Se5 0.00004 0.00063 0.00100
Se6 -0.00008 0.00057 -0.00218
Se7 0.00020 -0.00191 0.00500
Se8 0.00002 0.00020 0.00063
Se9 -0.00013 0.00263 -0.00342
Se10 0.00024 0.00178 0.00619
Se11 -0.00002 0.00049 -0.00047
Se12 -0.00009 0.00060 -0.00237

F1 moved by -0.00059 -0.00105 0.01495
F1 -0.00126 0.14557 -0.07851
Si1 -0.00020 -0.00294 -0.00520
Si2 0.00183 -0.13675 0.07596
Si3 0.00003 0.00059 0.00055
Si4 -0.00014 0.00142 -0.00359
Fe1 0.00004 -0.00049 0.00083
Fe2 -0.00024 -0.00400 -0.00639
Fe3 -0.00002 -0.00078 -0.00069
Se1 0.00007 0.00086 0.00190
Se2 0.00013 -0.00013 0.00278
Se3 0.00007 -0.00200 0.00174
Se4 0.00002 0.00211 0.00043
Se5 0.00036 0.01294 0.00021
Se6 -0.00007 0.00060 -0.00177
Se7 0.00019 -0.00159 0.00486
Se8 0.00009 0.00045 0.00311
Se9 -0.00011 0.00289 -0.00296
Se10 0.00024 0.00158 0.00633
Se11 0.00006 0.00036 0.00173
Se12 -0.00109 -0.02068 -0.00130

F1 moved by 0.00059 0.00105 -0.01495
F1 0.00120 -0.14371 0.08052
Si1 0.00023 0.00149 0.00627
Si2 -0.00175 0.13272 -0.07928
Si3 0.00004 -0.00020 0.00117
Si4 -0.00011 0.00110 -0.00272
Fe1 0.00020 0.00375 0.00594
Fe2 -0.00023 -0.00402 -0.00606
Fe3 -0.00002 0.00019 -0.00005
Se1 0.00002 -0.00152 0.00038
Se2 -0.00023 -0.00293 -0.00568
Se3 0.00005 -0.00195 0.00122
Se4 -0.00001 0.00191 -0.00029
Se5 -0.00029 -0.01169 0.00182
Se6 -0.00010 0.00055 -0.00258
Se7 0.00020 -0.00224 0.00514
Se8 -0.00004 -0.00003 -0.00185
Se9 -0.00016 0.00236 -0.00390
Se10 0.00023 0.00197 0.00605
Se11 -0.00010 0.00064 -0.00267
Se12 0.00085 0.02161 -0.00342

F1 moved by -0.00001 0.01500 -0.00008
F1 0.00427 -0.42938 0.10830
Si1 0.00002 -0.00195 0.00056
Si2 -0.00428 0.39754 -0.10885
Si3 0.00004 -0.00029 0.00107
Si4 -0.00012 0.00128 -0.00318
Fe1 0.00016 0.00610 0.00436
Fe2 -0.00023 -0.00405 -0.00627
Fe3 -0.00001 0.00048 -0.00007
Se1 0.00005 0.00017 0.00127
Se2 -0.00010 -0.00147 -0.00267
Se3 0.00006 -0.00199 0.00149
Se4 0.00000 0.00200 0.00007
Se5 0.00029 0.01564 0.00792
Se6 -0.00009 0.00071 -0.00231
Se7 0.00020 -0.00219 0.00517
Se8 -0.00003 0.00147 -0.00076
Se9 -0.00013 0.00236 -0.00342
Se10 0.00024 0.00177 0.00619
Se11 0.00001 0.00084 0.00028
Se12 -0.00035 0.01096 -0.00915

F1 moved by 0.00001 -0.01500 0.00008
F1 -0.00474 0.46695 -0.12041
Si1 0.00002 0.00050 0.00048
Si2 0.00470 -0.43702 0.11956
Si3 0.00003 0.00070 0.00066
Si4 -0.00012 0.00124 -0.00313
Fe1 0.00008 -0.00294 0.00235
Fe2 -0.00023 -0.00396 -0.00618
Fe3 -0.00003 -0.00110 -0.00069
Se1 0.00004 -0.00083 0.00102
Se2 0.00000 -0.00157 -0.00001
Se3 0.00006 -0.00196 0.00147
Se4 0.00000 0.00202 0.00007
Se5 -0.00022 -0.01482 -0.00608
Se6 -0.00008 0.00044 -0.00205
Se7 0.00019 -0.00164 0.00483
Se8 0.00008 -0.00105 0.00198
Se9 -0.00013 0.00290 -0.00343
Se10 0.00024 0.00178 0.00618
Se11 -0.00005 0.00014 -0.00123
Se12 0.00018 -0.00976 0.00457

Si1 moved by -0.00059 -0.00105 0.01495
F1 -0.00021 -0.00016 -0.00550
Si1 -0.00093 -0.04064 -0.30270
Si2 0.00067 0.00513 0.01819
Si3 0.00041 0.02848 0.00233
Si4 -0.00009 0.00082 -0.00254
Fe1 0.00029 0.00033 0.00777
Fe2 -0.00022 -0.00385 -0.00595
Fe3 -0.00005 -0.00109 -0.00113
Se1 0.00036 0.00672 0.02709
Se2 -0.00005 -0.00156 -0.00135
Se3 0.00004 -0.00180 0.00124
Se4 -0.00002 0.00190 -0.00040
Se5 -0.00030 -0.00067 -0.00797
Se6 -0.00009 -0.00450 0.00178
Se7 0.00020 -0.00182 0.00505
Se8 -0.00425 0.06038 0.13656
Se9 -0.00017 0.00240 -0.00449
Se10 0.00024 0.00198 0.00628
Se11 0.00442 -0.04898 0.13472
Se12 -0.00026 -0.00308 -0.00897

Si1 moved by 0.00059 0.00105 -0.01495
F1 0.00021 -0.00035 0.00565
Si1 -0.00039 0.04583 0.29644
Si2 -0.00073 -0.00704 -0.01980
Si3 -0.00033 -0.02738 -0.00074
Si4 -0.00015 0.00169 -0.00374
Fe1 -0.00005 0.00286 -0.00106
Fe2 -0.00024 -0.00416 -0.00649
Fe3 0.00001 0.00048 0.00038
Se1 -0.00027 -0.00814 -0.02508
Se2 -0.00005 -0.00148 -0.00136
Se3 0.00007 -0.00216 0.00170
Se4 0.00002 0.00211 0.00051
Se5 0.00037 0.00192 0.01001
Se6 -0.00007 0.00554 -0.00605
Se7 0.00019 -0.00201 0.00494
Se8 0.00519 -0.06245 -0.13661
Se9 -0.00009 0.00285 -0.00233
Se10 0.00023 0.00158 0.00610
Se11 -0.00403 0.04601 -0.12676
Se12 0.00008 0.00430 0.00431

Si1 moved by -0.00001 0.01500 -0.00008
F1 -0.00008 -0.00150 -0.00219
Si1 -0.00212 -0.23196 -0.05868
Si2 0.00023 0.00303 0.00608
Si3 0.00105 -0.02604 0.02755
Si4 -0.00015 0.00236 -0.00400
Fe1 0.00018 0.00133 0.00499
Fe2 -0.00024 -0.00435 -0.00640
Fe3 -0.00003 -0.00061 -0.00065
Se1 0.00050 0.14742 0.01496
Se2 -0.00005 -0.00154 -0.00142
Se3 0.00007 -0.00239 0.00188
Se4 0.00003 0.00197 0.00087
Se5 -0.00006 0.00006 -0.00163
Se6 -0.00030 0.00897 -0.00796
Se7 0.00020 -0.00183 0.00504
Se8 0.00243 0.05663 0.06505
Se9 -0.00015 0.00254 -0.00382
Se10 0.00023 0.00150 0.00589
Se11 -0.00150 0.04421 -0.03914
Se12 -0.00024 0.00020 -0.00642

Si1 moved by 0.00001 -0.01500 0.00008
F1 0.00009 0.00098 0.00238
Si1 0.00206 0.21861 0.05708
Si2 -0.00030 -0.00495 -0.00790
Si3 -0.00097 0.02593 -0.02543
Si4 -0.00009 0.00012 -0.00223
Fe1 0.00006 0.00189 0.00170
Fe2 -0.00023 -0.00366 -0.00602
Fe3 -0.00001 0.00001 -0.00007
Se1 -0.00036 -0.13757 -0.01096
Se2 -0.00005 -0.00150 -0.00132
Se3 0.00004 -0.00158 0.00102
Se4 -0.00003 0.00204 -0.00080
Se5 0.00014 0.00121 0.00379
Se6 0.00013 -0.00771 0.00347
Se7 0.00020 -0.00202 0.00495
Se8 -0.00239 -0.05469 -0.06399
Se9 -0.00012 0.00273 -0.00302
Se10 0.00025 0.00209 0.00645
Se11 0.00149 -0.04294 0.03911
Se12 0.00007 0.00101 0.00178

Si2 moved by -0.00059 -0.00105 0.01495
F1 0.00172 -0.14164 0.07804
Si1 0.00073 0.00608 0.01967
Si2 -0.00060 0.12124 -0.37269
Si3 0.00006 -0.00109 0.00182
Si4 -0.00007 0.00077 -0.00173
Fe1 0.00069 0.00159 0.01824
Fe2 -0.00020 -0.00372 -0.00530
Fe3 -0.00004 -0.00091 -0.00129
Se1 -0.00002 -0.00535 -0.00125
Se2 -0.00003 -0.00207 -0.00063
Se3 0.00003 -0.00188 0.00068
Se4 -0.00004 0.00173 -0.00095
Se5 0.00267 0.05985 0.10097
Se6 -0.00013 0.00051 -0.00342
Se7 0.00017 -0.00180 0.00419
Se8 -0.00012 0.00045 -0.00573
Se9 -0.00020 0.00102 -0.00311
Se10 0.00022 0.00235 0.00565
Se11 -0.00028 0.00124 -0.00769
Se12 -0.00454 -0.03837 0.17453

Si2 moved by 0.00059 0.00105 -0.01495
F1 -0.00183 0.14303 -0.07610
Si1 -0.00068 -0.00749 -0.01844
Si2 0.00198 -0.11896 0.37081
Si3 0.00001 0.00139 -0.00016
Si4 -0.00018 0.00177 -0.00461
Fe1 -0.00046 0.00160 -0.01180
Fe2 -0.00027 -0.00428 -0.00715
Fe3 0.00000 0.00028 0.00046
Se1 0.00010 0.00460 0.00343
Se2 -0.00006 -0.00094 -0.00203
Se3 0.00009 -0.00208 0.00229
Se4 0.00004 0.00228 0.00111
Se5 -0.00286 -0.06299 -0.10357
Se6 -0.00003 0.00066 -0.00092
Se7 0.00022 -0.00199 0.00578
Se8 0.00017 -0.00009 0.00681
Se9 -0.00006 0.00422 -0.00362
Se10 0.00026 0.00119 0.00673
Se11 0.00025 -0.00008 0.00674
Se12 0.00331 0.03788 -0.17575

Si2 moved by -0.00001 0.01500 -0.00008
F1 -0.00444 0.43600 -0.11265
Si1 0.00026 0.00329 0.00683
Si2 0.00376 -0.53950 0.09357
Si3 0.00003 0.00026 0.00083
Si4 -0.00010 0.00107 -0.00268
Fe1 0.00000 -0.01056 -0.00004
Fe2 -0.00022 -0.00379 -0.00580
Fe3 -0.00009 -0.00208 -0.00224
Se1 0.00000 -0.00143 -0.00007
Se2 0.00009 0.00096 0.00241
Se3 0.00005 -0.00192 0.00122
Se4 -0.00001 0.00195 -0.00018
Se5 0.00243 0.07517 0.06528
Se6 -0.00009 0.00040 -0.00237
Se7 0.00016 -0.00108 0.00416
Se8 0.00001 -0.00060 0.00035
Se9 -0.00014 0.00303 -0.00358
Se10 0.00023 0.00193 0.00600
Se11 -0.00013 0.00004 -0.00350
Se12 -0.00181 0.03688 -0.04754

Si2 moved by 0.00001 -0.01500 0.00008
F1 0.00396 -0.39864 0.10050
Si1 -0.00022 -0.00468 -0.00576
Si2 -0.00318 0.49959 -0.07871
Si3 0.00004 0.00016 0.00090
Si4 -0.00014 0.00145 -0.00363
Fe1 0.00025 0.01374 0.00693
Fe2 -0.00025 -0.00423 -0.00667
Fe3 0.00005 0.00145 0.00148
Se1 0.00009 0.00076 0.00234
Se2 -0.00019 -0.00400 -0.00506
Se3 0.00007 -0.00203 0.00174
Se4 0.00001 0.00207 0.00032
Se5 -0.00248 -0.07516 -0.06646
Se6 -0.00008 0.00074 -0.00198
Se7 0.00023 -0.00275 0.00586
Se8 0.00003 0.00096 0.00085
Se9 -0.00013 0.00224 -0.00329
Se10 0.00024 0.00162 0.00638
Se11 0.00010 0.00094 0.00254
Se12 0.00159 -0.03421 0.04172

Si3 moved by -0.00059 -0.00105 0.01495
F1 -0.00001 -0.00001 -0.00025
Si1 0.00038 0.02709 0.00219
Si2 0.00000 -0.00098 0.00029
Si3 0.00063 -0.04521 -0.29478
Si4 0.00009 -0.00176 0.00232
Fe1 0.00013 0.00130 0.00365
Fe2 -0.00018 -0.00347 -0.00465
Fe3 0.00000 -0.00028 0.00014
Se1 0.00402 -0.04577 0.12638
Se2 -0.00005 -0.00145 -0.00149
Se3 -0.00007 -0.00257 -0.00114
Se4 -0.00017 0.00162 -0.00446
Se5 0.00001 0.00074 0.00021
Se6 -0.00542 0.06369 0.13509
Se7 0.00019 -0.00256 0.00470
Se8 0.00002 -0.00480 0.00453
Se9 -0.00014 0.00315 -0.00378
Se10 0.00028 0.00436 0.00650
Se11 0.00031 0.00650 0.02616
Se12 -0.00004 0.00040 -0.00161

Si3 moved by 0.00059 0.00105 -0.01495
F1 0.00001 -0.00049 0.00038
Si1 -0.00035 -0.02929 -0.00091
Si2 -0.00006 -0.00091 -0.00188
Si3 0.00080 0.03894 0.30395
Si4 -0.00034 0.00428 -0.00863
Fe1 0.00011 0.00190 0.00311
Fe2 -0.00029 -0.00455 -0.00781
Fe3 -0.00004 -0.00035 -0.00090
Se1 -0.00436 0.04908 -0.13299
Se2 -0.00004 -0.00159 -0.00124
Se3 0.00018 -0.00136 0.00406
Se4 0.00018 0.00234 0.00461
Se5 0.00006 0.00052 0.00180
Se6 0.00434 -0.06006 -0.13826
Se7 0.00021 -0.00131 0.00535
Se8 0.00002 0.00533 -0.00337
Se9 -0.00012 0.00214 -0.00311
Se10 0.00019 -0.00079 0.00583
Se11 -0.00036 -0.00469 -0.02686
Se12 -0.00014 0.00083 -0.00313

Si3 moved by -0.00001 0.01500 -0.00008
F1 0.00002 -0.00073 0.00047
Si1 0.00101 -0.02639 0.02655
Si2 -0.00008 -0.00095 -0.00215
Si3 -0.00196 -0.21679 -0.05444
Si4 -0.00008 0.00184 -0.00213
Fe1 0.00011 0.00174 0.00295
Fe2 -0.00022 -0.00448 -0.00583
Fe3 -0.00001 -0.00025 0.00004
Se1 -0.00154 0.04321 -0.04031
Se2 -0.00005 -0.00150 -0.00149
Se3 0.00002 -0.00224 0.00043
Se4 -0.00004 0.00169 -0.00104
Se5 0.00008 0.00087 0.00221
Se6 0.00241 0.05679 0.06441
Se7 0.00019 -0.00219 0.00476
Se8 -0.00019 0.00825 -0.00490
Se9 -0.00013 0.00296 -0.00350
Se10 0.00021 0.00263 0.00538
Se11 0.00035 0.13496 0.01066
Se12 -0.00008 0.00059 -0.00205

Si3 moved by 0.00001 -0.01500 0.00008
F1 -0.00001 0.00025 -0.00026
Si1 -0.00099 0.02558 -0.02590
Si2 0.00001 -0.00103 0.00032
Si3 0.00212 0.22907 0.05867
Si4 -0.00016 0.00060 -0.00408
Fe1 0.00014 0.00148 0.00374
Fe2 -0.00025 -0.00351 -0.00659
Fe3 -0.00004 -0.00035 -0.00077
Se1 0.00159 -0.04429 0.04173
Se2 -0.00004 -0.00154 -0.00125
Se3 0.00009 -0.00168 0.00245
Se4 0.00004 0.00231 0.00109
Se5 0.00000 0.00041 -0.00007
Se6 -0.00256 -0.05719 -0.06846
Se7 0.00021 -0.00165 0.00524
Se8 0.00024 -0.00798 0.00633
Se9 -0.00013 0.00231 -0.00334
Se10 0.00027 0.00095 0.00696
Se11 -0.00044 -0.14438 -0.01327
Se12 -0.00010 0.00065 -0.00256

Si4 moved by -0.00059 -0.00105 0.01495
F1 -0.00001 -0.00028 -0.00039
Si1 0.00004 -0.00168 0.00108
Si2 0.00003 -0.00044 0.00076
Si3 0.00026 0.00115 0.00659
Si4 0.00044 0.03812 -0.25974
Fe1 0.00010 0.00087 0.00306
Fe2 -0.00077 -0.00438 -0.02296
Fe3 0.00004 0.00047 0.00177
Se1 -0.00002 0.00022 -0.00048
Se2 -0.00004 -0.00140 -0.00132
Se3 -0.00398 -0.06904 0.12444
Se4 0.00434 0.03947 0.13380
Se5 0.00000 0.00066 0.00006
Se6 -0.00018 0.00156 -0.00362
Se7 0.00002 -0.00494 0.00264
Se8 0.00000 0.00034 -0.00007
Se9 -0.00007 0.00186 -0.00153
Se10 -0.00002 -0.00202 0.02037
Se11 -0.00006 -0.00100 -0.00150
Se12 -0.00011 0.00046 -0.00296

Si4 moved by 0.00059 0.00105 -0.01495
F1 0.00002 -0.00022 0.00050
Si1 -0.00001 0.00024 -0.00005
Si2 -0.00009 -0.00143 -0.00228
Si3 -0.00019 -0.00075 -0.00490
Si4 -0.00189 -0.04289 0.24884
Fe1 0.00014 0.00233 0.00373
Fe2 0.00030 -0.00359 0.01047
Fe3 -0.00009 -0.00117 -0.00258
Se1 0.00011 -0.00089 0.00279
Se2 -0.00006 -0.00165 -0.00142
Se3 0.00495 0.06764 -0.12351
Se4 -0.00401 -0.03184 -0.12699
Se5 0.00007 0.00060 0.00193
Se6 0.00002 -0.00041 -0.00073
Se7 0.00038 0.00102 0.00748
Se8 0.00005 0.00006 0.00132
Se9 -0.00020 0.00353 -0.00538
Se10 0.00052 0.00667 -0.00804
Se11 0.00003 0.00199 0.00058
Se12 -0.00007 0.00075 -0.00178

Si4 moved by -0.00001 0.01500 -0.00008
F1 0.00001 -0.00023 0.00022
Si1 0.00000 0.00038 0.00015
Si2 -0.00005 -0.00113 -0.00129
Si3 -0.00008 0.00085 -0.00204
Si4 0.00093 -0.23509 0.02208
Fe1 0.00010 0.00167 0.00293
Fe2 -0.00012 0.01799 -0.00308
Fe3 0.00000 0.00248 0.00028
Se1 0.00005 -0.00109 0.00141
Se2 -0.00005 -0.00175 -0.00144
Se3 -0.00266 0.04939 -0.06999
Se4 0.00119 0.02417 0.03172
Se5 0.00005 0.00059 0.00139
Se6 -0.00003 -0.00011 -0.00067
Se7 0.00021 -0.00262 0.00525
Se8 0.00004 -0.00001 0.00111
Se9 -0.00012 0.00053 -0.00315
Se10 0.00060 0.14224 0.01731
Se11 0.00000 0.00110 -0.00004
Se12 -0.00008 0.00067 -0.00213

Si4 moved by 0.00001 -0.01500 0.00008
F1 0.00000 -0.00027 -0.00011
Si1 0.00003 -0.00186 0.00087
Si2 -0.00001 -0.00074 -0.00023
Si3 0.00015 -0.00037 0.00397
Si4 -0.00115 0.24930 -0.02774
Fe1 0.00014 0.00160 0.00398
Fe2 -0.00035 -0.02631 -0.00954
Fe3 -0.00005 -0.00325 -0.00120
Se1 0.00003 0.00045 0.00083
Se2 -0.00005 -0.00131 -0.00130
Se3 0.00274 -0.05409 0.07209
Se4 -0.00115 -0.02040 -0.03062
Se5 0.00002 0.00067 0.00060
Se6 -0.00014 0.00129 -0.00372
Se7 0.00021 -0.00142 0.00536
Se8 0.00000 0.00042 0.00013
Se9 -0.00016 0.00517 -0.00407
Se10 -0.00015 -0.14922 -0.00575
Se11 -0.00003 -0.00016 -0.00091
Se12 -0.00010 0.00054 -0.00262

Fe1 moved by -0.00059 -0.00105 0.01495
F1 -0.00007 0.00042 -0.00231
Si1 0.00019 0.00097 0.00519
Si2 0.00054 -0.00348 0.01421
Si3 0.00004 -0.00021 0.00113
Si4 -0.00014 0.00073 -0.00348
Fe1 0.00262 0.02647 -0.12415
Fe2 -0.00036 -0.00638 -0.00962
Fe3 0.00023 -0.00690 0.00934
Se1 0.00001 -0.00148 0.00036
Se2 -0.00324 -0.02102 0.01575
Se3 0.00005 -0.00195 0.00151
Se4 0.00000 0.00209 -0.00034
Se5 -0.00138 -0.02871 0.04116
Se6 -0.00010 0.00057 -0.00257
Se7 0.00064 -0.00541 0.01509
Se8 -0.00003 -0.00004 -0.00085
Se9 0.00085 0.04028 0.03971
Se10 0.00029 0.00222 0.00741
Se11 -0.00009 0.00074 -0.00227
Se12 -0.00008 0.00109 -0.00527

Fe1 moved by 0.00059 0.00105 -0.01495
F1 0.00008 -0.00091 0.00240
Si1 -0.00015 -0.00239 -0.00405
Si2 -0.00060 0.00160 -0.01545
Si3 0.00002 0.00060 0.00060
Si4 -0.00010 0.00179 -0.00284
Fe1 -0.00225 -0.02001 0.13177
Fe2 -0.00011 -0.00162 -0.00285
Fe3 -0.00026 0.00654 -0.01031
Se1 0.00007 0.00080 0.00191
Se2 0.00335 0.01784 -0.01833
Se3 0.00006 -0.00201 0.00145
Se4 0.00001 0.00194 0.00048
Se5 0.00121 0.02851 -0.03819
Se6 -0.00007 0.00058 -0.00179
Se7 -0.00025 0.00162 -0.00520
Se8 0.00008 0.00044 0.00206
Se9 -0.00122 -0.03699 -0.04847
Se10 0.00019 0.00132 0.00501
Se11 0.00005 0.00026 0.00129
Se12 -0.00011 0.00012 0.00053

Fe1 moved by -0.00001 0.01500 -0.00008
F1 -0.00007 0.00429 -0.00177
Si1 -0.00003 -0.00103 -0.00082
Si2 -0.00006 -0.01317 -0.00176
Si3 0.00002 0.00033 0.00056
Si4 -0.00015 0.00129 -0.00390
Fe1 0.00079 -0.11858 0.01999
Fe2 -0.00034 -0.00585 -0.00912
Fe3 -0.00024 -0.01108 -0.00616
Se1 0.00006 -0.00002 0.00149
Se2 -0.00083 0.06050 -0.02130
Se3 0.00006 -0.00200 0.00169
Se4 0.00000 0.00217 0.00014
Se5 -0.00094 0.03615 -0.02437
Se6 -0.00008 0.00056 -0.00202
Se7 0.00046 -0.00215 0.01185
Se8 0.00004 0.00018 0.00114
Se9 0.00099 0.04386 0.02684
Se10 0.00027 0.00179 0.00718
Se11 0.00000 0.00041 0.00003
Se12 0.00001 0.00233 0.00032

Fe1 moved by 0.00001 -0.01500 0.00008
F1 0.00007 -0.00472 0.00184
Si1 0.00007 -0.00044 0.00180
Si2 0.00000 0.01110 0.00011
Si3 0.00005 0.00007 0.00115
Si4 -0.00009 0.00123 -0.00244
Fe1 -0.00047 0.11959 -0.01121
Fe2 -0.00013 -0.00218 -0.00339
Fe3 0.00019 0.01040 0.00536
Se1 0.00003 -0.00062 0.00082
Se2 0.00068 -0.06068 0.01724
Se3 0.00005 -0.00197 0.00128
Se4 0.00000 0.00185 0.00001
Se5 0.00104 -0.03490 0.02729
Se6 -0.00009 0.00059 -0.00233
Se7 -0.00006 -0.00170 -0.00179
Se8 0.00001 0.00023 0.00013
Se9 -0.00131 -0.03908 -0.03518
Se10 0.00020 0.00175 0.00526
Se11 -0.00004 0.00057 -0.00095
Se12 -0.00019 -0.00109 -0.00500

Fe2 moved by -0.00059 -0.00105 0.01495
F1 0.00000 -0.00029 -0.00011
Si1 0.00003 -0.00089 0.00076
Si2 0.00000 -0.00052 0.00016
Si3 0.00009 0.00062 0.00243
Si4 -0.00065 0.00284 -0.01978
Fe1 0.00000 -0.00109 0.00004
Fe2 0.00303 0.01514 -0.07989
Fe3 0.00024 -0.00112 0.00631
Se1 0.00002 -0.00024 0.00055
Se2 -0.00006 -0.00112 -0.00107
Se3 0.00013 -0.00339 0.00405
Se4 -0.00168 -0.01519 0.02151
Se5 0.00000 0.00075 0.00008
Se6 -0.00010 0.00066 -0.00289
Se7 0.00045 0.02504 0.02240
Se8 0.00002 0.00022 0.00042
Se9 0.00028 -0.00481 0.00626
Se10 -0.00167 -0.01718 0.04216
Se11 -0.00003 0.00003 -0.00085
Se12 -0.00010 0.00055 -0.00253

Fe2 moved by 0.00059 0.00105 -0.01495
F1 0.00001 -0.00021 0.00022
Si1 0.00001 -0.00056 0.00027
Si2 -0.00007 -0.00137 -0.00172
Si3 -0.00002 -0.00022 -0.00073
Si4 0.00042 -0.00032 0.01337
Fe1 0.00025 0.00439 0.00685
Fe2 -0.00376 -0.02567 0.06700
Fe3 -0.00027 0.00049 -0.00686
Se1 0.00006 -0.00041 0.00176
Se2 -0.00003 -0.00206 -0.00173
Se3 0.00000 -0.00056 -0.00113
Se4 0.00150 0.01893 -0.02159
Se5 0.00007 0.00053 0.00189
Se6 -0.00006 0.00049 -0.00145
Se7 0.00004 -0.02773 -0.01044
Se8 0.00003 0.00019 0.00083
Se9 -0.00056 0.01040 -0.01341
Se10 0.00245 0.02208 -0.03087
Se11 -0.00001 0.00096 -0.00008
Se12 -0.00008 0.00066 -0.00221

Fe2 moved by -0.00001 0.01500 -0.00008
F1 0.00000 -0.00030 0.00007
Si1 0.00002 -0.00107 0.00064
Si2 -0.00002 -0.00072 -0.00048
Si3 0.00005 -0.00027 0.00138
Si4 -0.00009 0.02340 -0.00190
Fe1 0.00003 -0.00021 0.00092
Fe2 0.00036 -0.08139 0.00872
Fe3 0.00004 -0.00385 0.00122
Se1 0.00005 -0.00007 0.00138
Se2 -0.00004 -0.00106 -0.00110
Se3 -0.00002 -0.00616 -0.00060
Se4 -0.00045 0.03251 -0.01167
Se5 0.00002 0.00074 0.00047
Se6 -0.00012 0.00112 -0.00308
Se7 0.00068 0.02078 0.01800
Se8 0.00002 0.00028 0.00052
Se9 0.00009 -0.00073 0.00238
Se10 -0.00053 0.01594 -0.01398
Se11 -0.00002 0.00047 -0.00053
Se12 -0.00009 0.00060 -0.00234

Fe2 moved by 0.00001 -0.01500 0.00008
F1 0.00000 -0.00021 0.00005
Si1 0.00001 -0.00039 0.00038
Si2 -0.00004 -0.00116 -0.00107
Si3 0.00002 0.00069 0.00038
Si4 -0.00016 -0.02088 -0.00439
Fe1 0.00022 0.00347 0.00593
Fe2 -0.00086 0.07494 -0.02203
Fe3 -0.00008 0.00319 -0.00196
Se1 0.00003 -0.00057 0.00091
Se2 -0.00006 -0.00203 -0.00165
Se3 0.00013 0.00225 0.00354
Se4 0.00048 -0.03052 0.01245
Se5 0.00006 0.00053 0.00153
Se6 -0.00005 0.00003 -0.00128
Se7 -0.00024 -0.02451 -0.00694
Se8 0.00003 0.00013 0.00073
Se9 -0.00036 0.00623 -0.00943
Se10 0.00098 -0.01228 0.02566
Se11 -0.00002 0.00050 -0.00041
Se12 -0.00009 0.00061 -0.00240

Fe3 moved by -0.00059 -0.00105 0.01495
F1 0.00000 0.00000 -0.00021
Si1 -0.00001 -0.00099 -0.00020
Si2 -0.00005 -0.00266 -0.00170
Si3 0.00005 0.00060 0.00140
Si4 -0.00006 0.00183 -0.00103
Fe1 0.00037 -0.00348 0.01339
Fe2 0.00003 -0.00211 0.00057
Fe3 0.00409 0.03928 -0.12171
Se1 0.00004 -0.00014 0.00105
Se2 0.00070 0.02058 0.03609
Se3 0.00001 -0.00190 0.00067
Se4 0.00013 0.00084 0.00003
Se5 0.00019 0.00163 0.00401
Se6 -0.00009 0.00049 -0.00228
Se7 -0.00222 -0.03973 0.05710
Se8 0.00003 0.00025 0.00083
Se9 -0.00327 -0.01665 0.01065
Se10 0.00014 0.00097 0.00352
Se11 -0.00001 0.00027 -0.00031
Se12 -0.00007 0.00093 -0.00188

Fe3 moved by 0.00059 0.00105 -0.01495
F1 0.00000 -0.00050 0.00033
Si1 0.00005 -0.00046 0.00123
Si2 -0.00001 0.00080 0.00020
Si3 0.00001 -0.00020 0.00031
Si4 -0.00018 0.00074 -0.00534
Fe1 -0.00014 0.00638 -0.00650
Fe2 -0.00049 -0.00584 -0.01300
Fe3 -0.00440 -0.04269 0.12026
Se1 0.00005 -0.00051 0.00125
Se2 -0.00072 -0.02212 -0.03699
Se3 0.00010 -0.00207 0.00229
Se4 -0.00013 0.00315 0.00023
Se5 -0.00012 -0.00030 -0.00206
Se6 -0.00008 0.00066 -0.00208
Se7 0.00302 0.03770 -0.04864
Se8 0.00002 0.00016 0.00043
Se9 0.00282 0.02152 -0.01729
Se10 0.00033 0.00259 0.00884
Se11 -0.00002 0.00072 -0.00063
Se12 -0.00011 0.00028 -0.00285

Fe3 moved by -0.00001 0.01500 -0.00008
F1 -0.00001 0.00053 -0.00036
Si1 -0.00001 -0.00103 -0.00029
Si2 -0.00006 -0.00267 -0.00146
Si3 0.00004 0.00025 0.00088
Si4 -0.00008 0.00412 -0.00213
Fe1 -0.00016 -0.00916 -0.00429
Fe2 -0.00027 -0.00743 -0.00717
Fe3 0.00127 -0.11708 0.03234
Se1 0.00005 -0.00009 0.00132
Se2 0.00095 0.02650 0.02530
Se3 0.00001 -0.00226 0.00036
Se4 0.00004 0.00333 0.00108
Se5 0.00007 0.00284 0.00182
Se6 -0.00008 0.00063 -0.00220
Se7 -0.00117 0.03365 -0.03083
Se8 0.00003 0.00025 0.00089
Se9 -0.00081 0.06500 -0.02076
Se10 0.00028 0.00126 0.00725
Se11 -0.00001 0.00043 -0.00018
Se12 -0.00006 0.00095 -0.00157

Fe3 moved by 0.00001 -0.01500 0.00008
F1 0.00002 -0.00105 0.00049
Si1 0.00005 -0.00042 0.00132
Si2 0.00000 0.00085 -0.00003
Si3 0.00003 0.00014 0.00081
Si4 -0.00016 -0.00161 -0.00416
Fe1 0.00040 0.01234 0.01083
Fe2 -0.00019 -0.00036 -0.00500
Fe3 -0.00136 0.11849 -0.03463
Se1 0.00004 -0.00056 0.00099
Se2 -0.00100 -0.02912 -0.02682
Se3 0.00010 -0.00168 0.00260
Se4 -0.00003 0.00071 -0.00083
Se5 0.00001 -0.00159 0.00015
Se6 -0.00008 0.00052 -0.00215
Se7 0.00151 -0.03728 0.03929
Se8 0.00001 0.00016 0.00036
Se9 0.00062 -0.06262 0.01569
Se10 0.00019 0.00228 0.00500
Se11 -0.00003 0.00056 -0.00076
Se12 -0.00012 0.00025 -0.00317

Se1 moved by -0.00059 -0.00105 0.01495
F1 0.00003 -0.00016 0.00077
Si1 0.00033 0.00245 0.02650
Si2 -0.00009 -0.00208 -0.00296
Si3 0.00446 -0.04504 0.13530
Si4 -0.00019 0.00159 -0.00480
Fe1 0.00010 0.00192 0.00269
Fe2 -0.00025 -0.00379 -0.00682
Fe3 -0.00002 -0.00016 -0.00047
Se1 -0.00568 0.04869 -0.18141
Se2 -0.00005 -0.00156 -0.00133
Se3 0.00009 -0.00159 0.00228
Se4 0.00006 0.00215 0.00141
Se5 0.00009 0.00086 0.00265
Se6 0.00021 -0.00371 0.01073
Se7 0.00021 -0.00174 0.00526
Se8 -0.00016 0.01371 0.00092
Se9 -0.00012 0.00245 -0.00319
Se10 0.00025 0.00098 0.00730
Se11 0.00066 -0.01632 0.00221
Se12 0.00009 0.00137 0.00296

Se1 moved by 0.00059 0.00105 -0.01495
F1 -0.00002 -0.00034 -0.00060
Si1 -0.00028 -0.00354 -0.02503
Si2 0.00002 0.00019 0.00119
Si3 -0.00394 0.04153 -0.12466
Si4 -0.00005 0.00092 -0.00150
Fe1 0.00014 0.00130 0.00402
Fe2 -0.00021 -0.00422 -0.00563
Fe3 -0.00002 -0.00045 -0.00027
Se1 0.00526 -0.04572 0.17427
Se2 -0.00005 -0.00148 -0.00140
Se3 0.00002 -0.00235 0.00066
Se4 -0.00005 0.00186 -0.00129
Se5 -0.00001 0.00040 -0.00055
Se6 -0.00035 0.00488 -0.01470
Se7 0.00019 -0.00209 0.00475
Se8 0.00022 -0.01333 0.00031
Se9 -0.00014 0.00281 -0.00365
Se10 0.00022 0.00258 0.00506
Se11 -0.00067 0.01724 -0.00319
Se12 -0.00027 -0.00016 -0.00778

Se1 moved by -0.00001 0.01500 -0.00008
F1 0.00005 0.00026 0.00131
Si1 0.00058 0.13664 0.01702
Si2 -0.00022 -0.00207 -0.00590
Si3 -0.00167 0.04394 -0.04374
Si4 -0.00010 0.00047 -0.00261
Fe1 0.00008 0.00190 0.00225
Fe2 -0.00023 -0.00376 -0.00611
Fe3 -0.00001 -0.00007 -0.00016
Se1 0.00139 -0.21356 0.03436
Se2 -0.00005 -0.00150 -0.00136
Se3 0.00005 -0.00161 0.00127
Se4 -0.00002 0.00205 -0.00042
Se5 0.00012 0.00083 0.00326
Se6 0.00019 -0.00463 0.00499
Se7 0.00020 -0.00197 0.00496
Se8 0.00014 0.01126 0.00370
Se9 -0.00012 0.00266 -0.00311
Se10 0.00024 0.00192 0.00634
Se11 -0.00064 0.02637 -0.01658
Se12 0.00002 0.00087 0.00056

Se1 moved by 0.00001 -0.01500 0.00008
F1 -0.00004 -0.00075 -0.00115
Si1 -0.00061 -0.14839 -0.01783
Si2 0.00016 0.00015 0.00422
Si3 0.00178 -0.04351 0.04662
Si4 -0.00014 0.00202 -0.00363
Fe1 0.00016 0.00130 0.00448
Fe2 -0.00024 -0.00426 -0.00632
Fe3 -0.00003 -0.00054 -0.00057
Se1 -0.00128 0.22349 -0.03132
Se2 -0.00005 -0.00154 -0.00138
Se3 0.00006 -0.00236 0.00165
Se4 0.00002 0.00196 0.00050
Se5 -0.00005 0.00043 -0.00121
Se6 -0.00036 0.00584 -0.00957
Se7 0.00020 -0.00187 0.00503
Se8 -0.00009 -0.01082 -0.00262
Se9 -0.00014 0.00261 -0.00374
Se10 0.00023 0.00166 0.00601
Se11 0.00062 -0.02582 0.01607
Se12 -0.00020 0.00039 -0.00525

Se2 moved by -0.00059 -0.00105 0.01495
F1 0.00018 -0.00155 0.00418
Si1 0.00002 -0.00077 0.00052
Si2 0.00000 0.00260 0.00026
Si3 0.00003 0.00008 0.00073
Si4 -0.00012 0.00121 -0.00313
Fe1 -0.00329 -0.02188 0.02002
Fe2 -0.00025 -0.00379 -0.00596
Fe3 0.00064 0.02303 0.03543
Se1 0.00004 -0.00032 0.00118
Se2 0.00238 -0.00010 -0.07285
Se3 0.00007 -0.00202 0.00151
Se4 -0.00001 0.00228 0.00015
Se5 0.00025 -0.00942 0.00365
Se6 -0.00008 0.00061 -0.00215
Se7 0.00016 0.00357 0.00807
Se8 0.00002 0.00022 0.00058
Se9 -0.00017 0.00406 0.00449
Se10 0.00025 0.00158 0.00663
Se11 -0.00002 0.00056 -0.00043
Se12 -0.00012 0.00008 -0.00288

Se2 moved by 0.00059 0.00105 -0.01495
F1 -0.00017 0.00106 -0.00391
Si1 0.00002 -0.00068 0.00052
Si2 -0.00005 -0.00450 -0.00173
Si3 0.00004 0.00033 0.00100
Si4 -0.00013 0.00131 -0.00320
Fe1 0.00333 0.02481 -0.01350
Fe2 -0.00022 -0.00427 -0.00658
Fe3 -0.00078 -0.02532 -0.03804
Se1 0.00004 -0.00034 0.00111
Se2 -0.00219 -0.00090 0.07224
Se3 0.00004 -0.00194 0.00145
Se4 0.00002 0.00174 -0.00002
Se5 -0.00017 0.01060 -0.00157
Se6 -0.00008 0.00054 -0.00221
Se7 0.00024 -0.00754 0.00192
Se8 0.00003 0.00019 0.00067
Se9 -0.00010 0.00139 -0.01155
Se10 0.00022 0.00197 0.00579
Se11 -0.00002 0.00042 -0.00051
Se12 -0.00007 0.00113 -0.00186

Se2 moved by -0.00001 0.01500 -0.00008
F1 0.00005 -0.00015 0.00144
Si1 0.00002 -0.00077 0.00041
Si2 -0.00005 0.00140 -0.00123
Si3 0.00004 0.00023 0.00092
Si4 -0.00012 0.00103 -0.00306
Fe1 -0.00045 0.06075 -0.01107
Fe2 -0.00022 -0.00356 -0.00581
Fe3 0.00082 0.02732 0.02219
Se1 0.00004 -0.00029 0.00112
Se2 -0.00027 -0.10411 -0.00833
Se3 0.00006 -0.00194 0.00151
Se4 0.00001 0.00117 0.00017
Se5 -0.00009 0.01232 -0.00237
Se6 -0.00008 0.00058 -0.00214
Se7 0.00009 -0.00340 0.00205
Se8 0.00002 0.00018 0.00063
Se9 -0.00003 0.00674 -0.00073
Se10 0.00024 0.00173 0.00632
Se11 -0.00002 0.00046 -0.00044
Se12 -0.00006 0.00032 -0.00158

Se2 moved by 0.00001 -0.01500 0.00008
F1 -0.00005 -0.00028 -0.00134
Si1 0.00002 -0.00072 0.00050
Si2 -0.00002 -0.00352 -0.00043
Si3 0.00003 0.00018 0.00078
Si4 -0.00013 0.00147 -0.00328
Fe1 0.00076 -0.06047 0.01958
Fe2 -0.00025 -0.00453 -0.00679
Fe3 -0.00091 -0.02828 -0.02424
Se1 0.00004 -0.00033 0.00120
Se2 0.00014 0.10503 0.00488
Se3 0.00006 -0.00202 0.00147
Se4 0.00000 0.00285 -0.00004
Se5 0.00019 -0.01111 0.00499
Se6 -0.00008 0.00057 -0.00220
Se7 0.00032 -0.00049 0.00826
Se8 0.00003 0.00024 0.00066
Se9 -0.00025 -0.00187 -0.00666
Se10 0.00024 0.00181 0.00616
Se11 -0.00002 0.00052 -0.00045
Se12 -0.00012 0.00095 -0.00307

Se3 moved by -0.00059 -0.00105 0.01495
F1 0.00001 -0.00024 0.00032
Si1 0.00000 -0.00027 0.00030
Si2 -0.00006 -0.00119 -0.00159
Si3 -0.00009 -0.00078 -0.00174
Si4 -0.00503 -0.07382 0.12129
Fe1 0.00011 0.00180 0.00342
Fe2 -0.00017 -0.00570 -0.00356
Fe3 -0.00007 -0.00141 -0.00126
Se1 0.00008 -0.00054 0.00191
Se2 -0.00004 -0.00151 -0.00134
Se3 0.00507 0.07232 -0.15154
Se4 0.00038 0.00376 0.02190
Se5 0.00005 0.00066 0.00146
Se6 0.00021 -0.00123 0.00211
Se7 0.00028 -0.00161 0.00617
Se8 0.00003 0.00018 0.00099
Se9 -0.00015 0.00381 -0.00370
Se10 -0.00058 0.00284 0.00670
Se11 0.00003 0.00226 0.00021
Se12 -0.00008 0.00069 -0.00205

Se3 moved by 0.00059 0.00105 -0.01495
F1 -0.00001 -0.00026 -0.00020
Si1 0.00004 -0.00118 0.00073
Si2 0.00000 -0.00067 0.00008
Si3 0.00016 0.00122 0.00350
Si4 0.00393 0.07365 -0.12590
Fe1 0.00013 0.00140 0.00334
Fe2 -0.00029 -0.00219 -0.00869
Fe3 0.00002 0.00079 0.00052
Se1 0.00001 -0.00011 0.00037
Se2 -0.00006 -0.00154 -0.00141
Se3 -0.00406 -0.07390 0.15255
Se4 -0.00039 0.00032 -0.02140
Se5 0.00002 0.00059 0.00053
Se6 -0.00039 0.00242 -0.00655
Se7 0.00012 -0.00223 0.00381
Se8 0.00001 0.00023 0.00026
Se9 -0.00011 0.00146 -0.00316
Se10 0.00104 0.00081 0.00548
Se11 -0.00006 -0.00131 -0.00117
Se12 -0.00010 0.00052 -0.00270

Se3 moved by -0.00001 0.01500 -0.00008
F1 0.00000 -0.00027 0.00003
Si1 0.00002 -0.00114 0.00067
Si2 -0.00003 -0.00088 -0.00066
Si3 0.00001 -0.00010 0.00023
Si4 -0.00260 0.05347 -0.06824
Fe1 0.00012 0.00159 0.00341
Fe2 -0.00030 -0.00821 -0.00797
Fe3 -0.00002 -0.00059 -0.00030
Se1 0.00006 0.00006 0.00157
Se2 -0.00005 -0.00148 -0.00141
Se3 0.00265 -0.08582 0.06931
Se4 0.00037 0.00044 0.00984
Se5 0.00003 0.00063 0.00093
Se6 -0.00008 0.00602 -0.00211
Se7 0.00019 -0.00167 0.00470
Se8 0.00002 0.00030 0.00042
Se9 -0.00013 0.00273 -0.00344
Se10 -0.00018 0.03338 -0.00454
Se11 0.00000 0.00096 -0.00003
Se12 -0.00009 0.00058 -0.00240

Se3 moved by 0.00001 -0.01500 0.00008
F1 0.00000 -0.00024 0.00009
Si1 0.00001 -0.00033 0.00036
Si2 -0.00003 -0.00099 -0.00087
Si3 0.00006 0.00046 0.00146
Si4 0.00240 -0.05005 0.06301
Fe1 0.00012 0.00162 0.00335
Fe2 -0.00017 0.00020 -0.00450
Fe3 -0.00002 -0.00002 -0.00044
Se1 0.00003 -0.00070 0.00075
Se2 -0.00005 -0.00156 -0.00133
Se3 -0.00258 0.08111 -0.06734
Se4 -0.00037 0.00350 -0.00983
Se5 0.00004 0.00062 0.00107
Se6 -0.00009 -0.00484 -0.00237
Se7 0.00021 -0.00216 0.00529
Se8 0.00003 0.00011 0.00082
Se9 -0.00013 0.00252 -0.00342
Se10 0.00066 -0.02992 0.01712
Se11 -0.00003 0.00004 -0.00089
Se12 -0.00009 0.00063 -0.00234

Se4 moved by -0.00059 -0.00105 0.01495
F1 0.00002 -0.00025 0.00041
Si1 0.00000 0.00010 0.00012
Si2 -0.00007 -0.00119 -0.00180
Si3 -0.00014 -0.00085 -0.00369
Si4 0.00386 0.02957 0.12334
Fe1 0.00012 0.00167 0.00301
Fe2 -0.00172 -0.01795 0.01561
Fe3 0.00011 0.00050 -0.00039
Se1 0.00010 -0.00078 0.00245
Se2 -0.00006 -0.00136 -0.00130
Se3 0.00046 0.00793 0.02341
Se4 -0.00318 -0.02666 -0.17505
Se5 0.00007 0.00054 0.00154
Se6 0.00000 0.00013 -0.00063
Se7 -0.00005 0.00349 0.00736
Se8 0.00004 0.00009 0.00118
Se9 -0.00012 0.00183 0.00016
Se10 0.00062 0.00088 0.00582
Se11 0.00002 0.00161 0.00037
Se12 -0.00007 0.00071 -0.00190

Se4 moved by 0.00059 0.00105 -0.01495
F1 -0.00001 -0.00025 -0.00030
Si1 0.00004 -0.00156 0.00091
Si2 0.00001 -0.00068 0.00027
Si3 0.00021 0.00127 0.00546
Si4 -0.00446 -0.03074 -0.13667
Fe1 0.00013 0.00157 0.00383
Fe2 0.00145 0.01025 -0.02791
Fe3 -0.00016 -0.00121 -0.00047
Se1 -0.00001 0.00013 -0.00016
Se2 -0.00003 -0.00169 -0.00146
Se3 -0.00035 -0.01208 -0.02107
Se4 0.00338 0.03414 0.18263
Se5 0.00001 0.00072 0.00046
Se6 -0.00017 0.00103 -0.00373
Se7 0.00044 -0.00733 0.00282
Se8 0.00000 0.00032 0.00006
Se9 -0.00015 0.00360 -0.00707
Se10 -0.00017 0.00267 0.00653
Se11 -0.00005 -0.00063 -0.00130
Se12 -0.00011 0.00050 -0.00284

Se4 moved by -0.00001 0.01500 -0.00008
F1 0.00001 -0.00026 0.00015
Si1 0.00001 -0.00077 0.00041
Si2 -0.00004 -0.00100 -0.00104
Si3 0.00002 -0.00010 0.00051
Si4 0.00123 0.02349 0.03300
Fe1 0.00012 0.00175 0.00347
Fe2 -0.00083 0.02838 -0.02174
Fe3 -0.00006 0.00092 -0.00144
Se1 0.00005 -0.00028 0.00129
Se2 -0.00004 -0.00234 -0.00115
Se3 0.00012 -0.00345 0.00305
Se4 -0.00127 -0.08499 -0.03462
Se5 0.00004 0.00065 0.00099
Se6 -0.00007 0.00077 -0.00185
Se7 0.00037 0.00738 0.00957
Se8 0.00003 0.00022 0.00068
Se9 -0.00008 0.00567 -0.00212
Se10 0.00051 0.02288 0.01356
Se11 -0.00002 0.00048 -0.00043
Se12 -0.00009 0.00062 -0.00229

Se4 moved by 0.00001 -0.01500 0.00008
F1 0.00000 -0.00024 -0.00004
Si1 0.00002 -0.00068 0.00062
Si2 -0.00002 -0.00087 -0.00048
Si3 0.00005 0.00052 0.00123
Si4 -0.00152 -0.02114 -0.04040
Fe1 0.00012 0.00143 0.00330
Fe2 0.00033 -0.03461 0.00833
Fe3 0.00002 -0.00168 0.00070
Se1 0.00004 -0.00037 0.00100
Se2 -0.00006 -0.00067 -0.00158
Se3 0.00000 -0.00031 0.00004
Se4 0.00135 0.08742 0.03673
Se5 0.00004 0.00062 0.00100
Se6 -0.00009 0.00038 -0.00249
Se7 0.00003 -0.01126 0.00060
Se8 0.00002 0.00019 0.00057
Se9 -0.00018 -0.00037 -0.00471
Se10 -0.00004 -0.01943 -0.00148
Se11 -0.00002 0.00050 -0.00051
Se12 -0.00009 0.00059 -0.00245

Se5 moved by -0.00059 -0.00105 0.01495
F1 0.00031 0.00566 -0.00125
Si1 -0.00032 -0.00343 -0.00855
Si2 0.00287 0.06207 0.10380
Si3 0.00001 0.00130 0.00013
Si4 -0.00016 0.00165 -0.00407
Fe1 -0.00104 -0.02588 0.04261
Fe2 -0.00027 -0.00453 -0.00717
Fe3 0.00013 0.00039 0.00258
Se1 0.00010 0.00189 0.00286
Se2 0.00018 -0.00586 0.00164
Se3 0.00007 -0.00205 0.00194
Se4 0.00003 0.00201 0.00062
Se5 -0.00246 -0.04328 -0.16636
Se6 -0.00005 0.00049 -0.00130
Se7 0.00027 -0.00316 0.00653
Se8 0.00011 0.00032 0.00354
Se9 -0.00004 0.00170 -0.00167
Se10 0.00025 0.00144 0.00663
Se11 0.00011 -0.00021 0.00288
Se12 -0.00011 0.00949 0.01460

Se5 moved by 0.00059 0.00105 -0.01495
F1 -0.00031 -0.00611 0.00127
Si1 0.00036 0.00198 0.00962
Si2 -0.00265 -0.05956 -0.10069
Si3 0.00006 -0.00093 0.00158
Si4 -0.00009 0.00087 -0.00225
Fe1 0.00154 0.03013 -0.03683
Fe2 -0.00020 -0.00346 -0.00527
Fe3 -0.00018 -0.00099 -0.00347
Se1 -0.00002 -0.00256 -0.00062
Se2 -0.00027 0.00309 -0.00437
Se3 0.00004 -0.00191 0.00102
Se4 -0.00003 0.00202 -0.00047
Se5 0.00200 0.03866 0.16444
Se6 -0.00012 0.00067 -0.00305
Se7 0.00013 -0.00063 0.00340
Se8 -0.00006 0.00007 -0.00232
Se9 -0.00023 0.00343 -0.00516
Se10 0.00022 0.00210 0.00575
Se11 -0.00014 0.00124 -0.00382
Se12 -0.00007 -0.00810 -0.01879

Se5 moved by -0.00001 0.01500 -0.00008
F1 0.00051 0.01525 0.01371
Si1 -0.00003 -0.00130 -0.00077
Si2 0.00251 0.07476 0.06734
Si3 0.00004 0.00042 0.00099
Si4 -0.00012 0.00122 -0.00313
Fe1 -0.00091 0.03712 -0.02351
Fe2 -0.00023 -0.00389 -0.00610
Fe3 0.00002 0.00191 0.00072
Se1 0.00005 -0.00014 0.00138
Se2 -0.00040 0.01025 -0.01071
Se3 0.00006 -0.00197 0.00151
Se4 0.00000 0.00202 -0.00002
Se5 -0.00183 -0.13271 -0.04991
Se6 -0.00008 0.00055 -0.00211
Se7 0.00018 -0.00231 0.00462
Se8 0.00004 0.00031 0.00104
Se9 0.00005 0.00071 0.00142
Se10 0.00024 0.00179 0.00617
Se11 0.00000 0.00041 0.00000
Se12 -0.00010 -0.00441 -0.00266

Se5 moved by 0.00001 -0.01500 0.00008
F1 -0.00049 -0.01528 -0.01320
Si1 0.00007 -0.00016 0.00181
Si2 -0.00245 -0.07557 -0.06561
Si3 0.00003 -0.00002 0.00073
Si4 -0.00012 0.00131 -0.00318
Fe1 0.00112 -0.03392 0.02935
Fe2 -0.00024 -0.00412 -0.00634
Fe3 -0.00006 -0.00253 -0.00150
Se1 0.00003 -0.00051 0.00091
Se2 0.00030 -0.01312 0.00779
Se3 0.00005 -0.00198 0.00145
Se4 0.00001 0.00199 0.00016
Se5 0.00181 0.13225 0.04942
Se6 -0.00009 0.00060 -0.00225
Se7 0.00021 -0.00150 0.00535
Se8 0.00001 0.00010 0.00021
Se9 -0.00031 0.00452 -0.00823
Se10 0.00024 0.00176 0.00621
Se11 -0.00004 0.00058 -0.00095
Se12 -0.00008 0.00559 -0.00212

Se6 moved by -0.00059 -0.00105 0.01495
F1 0.00002 -0.00039 0.00045
Si1 0.00001 -0.00693 0.00432
Si2 -0.00008 -0.00112 -0.00202
Si3 -0.00439 0.06185 0.13703
Si4 -0.00022 0.00285 -0.00458
Fe1 0.00011 0.00175 0.00300
Fe2 -0.00026 -0.00496 -0.00703
Fe3 -0.00002 -0.00034 -0.00047
Se1 0.00035 0.00733 0.01446
Se2 -0.00005 -0.00150 -0.00134
Se3 0.00037 -0.00220 0.00597
Se4 0.00009 0.00231 0.00169
Se5 0.00007 0.00070 0.00188
Se6 0.00430 -0.06567 -0.16093
Se7 0.00020 -0.00173 0.00507
Se8 -0.00018 0.00198 -0.00043
Se9 -0.00013 0.00266 -0.00330
Se10 0.00018 0.00066 0.00999
Se11 -0.00029 0.00220 -0.00197
Se12 -0.00006 0.00054 -0.00180

Se6 moved by 0.00059 0.00105 -0.01495
F1 -0.00001 -0.00011 -0.00034
Si1 0.00003 0.00557 -0.00334
Si2 0.00002 -0.00075 0.00050
Si3 0.00535 -0.06378 -0.13646
Si4 -0.00002 -0.00027 -0.00177
Fe1 0.00014 0.00145 0.00376
Fe2 -0.00021 -0.00309 -0.00544
Fe3 -0.00002 -0.00028 -0.00028
Se1 -0.00026 -0.00803 -0.01266
Se2 -0.00005 -0.00155 -0.00140
Se3 -0.00025 -0.00175 -0.00291
Se4 -0.00008 0.00170 -0.00152
Se5 0.00000 0.00055 0.00011
Se6 -0.00538 0.06918 0.15798
Se7 0.00020 -0.00210 0.00493
Se8 0.00024 -0.00160 0.00169
Se9 -0.00014 0.00260 -0.00355
Se10 0.00029 0.00286 0.00249
Se11 0.00027 -0.00125 0.00114
Se12 -0.00012 0.00066 -0.00293

Se6 moved by -0.00001 0.01500 -0.00008
F1 0.00000 -0.00012 0.00009
Si1 -0.00015 0.00759 -0.00394
Si2 -0.00003 -0.00110 -0.00085
Si3 0.00247 0.05785 0.06613
Si4 -0.00008 0.00053 -0.00217
Fe1 0.00012 0.00158 0.00338
Fe2 -0.00023 -0.00344 -0.00609
Fe3 -0.00002 -0.00025 -0.00046
Se1 -0.00013 -0.00559 -0.00355
Se2 -0.00005 -0.00151 -0.00133
Se3 0.00000 0.00342 0.00005
Se4 -0.00002 0.00220 -0.00040
Se5 0.00003 0.00060 0.00091
Se6 -0.00277 -0.07537 -0.07421
Se7 0.00020 -0.00194 0.00515
Se8 0.00009 -0.00153 0.00234
Se9 -0.00013 0.00254 -0.00338
Se10 0.00026 0.00237 0.00685
Se11 0.00052 0.01149 0.01379
Se12 -0.00009 0.00070 -0.00231

Se6 moved by 0.00001 -0.01500 0.00008
F1 0.00000 -0.00039 0.00003
Si1 0.00019 -0.00911 0.00501
Si2 -0.00003 -0.00077 -0.00069
Si3 -0.00242 -0.05612 -0.06484
Si4 -0.00016 0.00193 -0.00406
Fe1 0.00012 0.00162 0.00338
Fe2 -0.00024 -0.00454 -0.00635
Fe3 -0.00002 -0.00036 -0.00029
Se1 0.00022 0.00500 0.00596
Se2 -0.00005 -0.00153 -0.00141
Se3 0.00012 -0.00742 0.00299
Se4 0.00002 0.00181 0.00050
Se5 0.00004 0.00065 0.00110
Se6 0.00262 0.07550 0.07030
Se7 0.00019 -0.00189 0.00485
Se8 -0.00004 0.00196 -0.00111
Se9 -0.00013 0.00272 -0.00347
Se10 0.00021 0.00117 0.00554
Se11 -0.00056 -0.01072 -0.01502
Se12 -0.00009 0.00051 -0.00242

Se7 moved by -0.00059 -0.00105 0.01495
F1 0.00000 -0.00007 -0.00012
Si1 0.00002 -0.00068 0.00061
Si2 -0.00006 -0.00182 -0.00156
Si3 0.00003 -0.00001 0.00063
Si4 -0.00030 0.00144 -0.00545
Fe1 0.00059 0.00856 0.01433
Fe2 -0.00010 0.00622 0.00824
Fe3 -0.00280 -0.03832 0.05373
Se1 0.00005 -0.00036 0.00137
Se2 -0.00011 -0.00472 0.00111
Se3 0.00013 -0.00238 0.00266
Se4 -0.00024 0.00603 0.00219
Se5 0.00011 0.00027 0.00257
Se6 -0.00008 0.00072 -0.00213
Se7 0.00284 0.01056 -0.07894
Se8 0.00002 0.00021 0.00061
Se9 -0.00072 0.00994 -0.01935
Se10 0.00072 0.00317 0.02249
Se11 -0.00002 0.00060 -0.00045
Se12 -0.00009 0.00064 -0.00254

Se7 moved by 0.00059 0.00105 -0.01495
F1 0.00001 -0.00044 0.00017
Si1 0.00002 -0.00077 0.00050
Si2 0.00000 -0.00002 0.00016
Si3 0.00005 0.00049 0.00130
Si4 0.00005 0.00144 -0.00105
Fe1 -0.00034 -0.00510 -0.00731
Fe2 -0.00044 -0.01572 -0.02261
Fe3 0.00242 0.03589 -0.05229
Se1 0.00003 -0.00030 0.00085
Se2 0.00000 0.00126 -0.00384
Se3 -0.00003 -0.00177 0.00041
Se4 0.00026 -0.00151 -0.00221
Se5 -0.00004 0.00094 -0.00069
Se6 -0.00008 0.00042 -0.00227
Se7 -0.00197 -0.01096 0.08805
Se8 0.00002 0.00020 0.00060
Se9 0.00035 -0.00503 0.01262
Se10 -0.00021 0.00012 -0.00957
Se11 -0.00002 0.00033 -0.00056
Se12 -0.00009 0.00056 -0.00225

Se7 moved by -0.00001 0.01500 -0.00008
F1 0.00001 -0.00054 0.00036
Si1 0.00002 -0.00063 0.00063
Si2 -0.00002 -0.00007 -0.00057
Si3 0.00001 -0.00007 0.00023
Si4 -0.00024 0.00064 -0.00621
Fe1 -0.00002 0.00135 -0.00024
Fe2 0.00080 0.01858 0.02127
Fe3 -0.00140 0.03518 -0.03642
Se1 0.00005 -0.00038 0.00131
Se2 0.00016 -0.00298 0.00406
Se3 0.00007 -0.00173 0.00182
Se4 0.00023 0.01140 0.00609
Se5 -0.00001 0.00019 -0.00033
Se6 -0.00008 0.00055 -0.00199
Se7 0.00045 -0.07125 0.01095
Se8 0.00002 0.00019 0.00064
Se9 -0.00008 0.00557 -0.00194
Se10 0.00012 0.00283 0.00319
Se11 -0.00002 0.00067 -0.00042
Se12 -0.00009 0.00050 -0.00242

Se7 moved by 0.00001 -0.01500 0.00008
F1 -0.00001 0.00002 -0.00026
Si1 0.00002 -0.00082 0.00043
Si2 -0.00003 -0.00175 -0.00089
Si3 0.00006 0.00047 0.00151
Si4 -0.00001 0.00187 -0.00016
Fe1 0.00026 0.00190 0.00695
Fe2 -0.00130 -0.02685 -0.03478
Fe3 0.00140 -0.03572 0.03690
Se1 0.00004 -0.00028 0.00098
Se2 -0.00026 -0.00016 -0.00687
Se3 0.00004 -0.00224 0.00118
Se4 -0.00023 -0.00727 -0.00607
Se5 0.00009 0.00101 0.00228
Se6 -0.00009 0.00060 -0.00236
Se7 -0.00008 0.06819 -0.00150
Se8 0.00002 0.00022 0.00060
Se9 -0.00017 -0.00083 -0.00442
Se10 0.00036 0.00064 0.00935
Se11 -0.00002 0.00031 -0.00054
Se12 -0.00009 0.00070 -0.00233

Se8 moved by -0.00059 -0.00105 0.01495
F1 0.00006 -0.00168 0.00239
Si1 -0.00514 0.06145 0.13772
Si2 -0.00017 -0.00117 -0.00700
Si3 0.00003 -0.00598 0.00476
Si4 -0.00015 0.00176 -0.00382
Fe1 0.00007 0.00209 0.00198
Fe2 -0.00024 -0.00411 -0.00644
Fe3 -0.00001 -0.00005 -0.00016
Se1 -0.00018 0.00204 0.00061
Se2 -0.00005 -0.00154 -0.00141
Se3 0.00007 -0.00218 0.00183
Se4 0.00002 0.00207 0.00064
Se5 0.00012 0.00104 0.00392
Se6 -0.00030 0.00242 -0.00323
Se7 0.00020 -0.00190 0.00501
Se8 0.00544 -0.06760 -0.15683
Se9 -0.00012 0.00266 -0.00307
Se10 0.00023 0.00152 0.00622
Se11 0.00039 0.00789 0.01464
Se12 -0.00029 0.00127 0.00225

Se8 moved by 0.00059 0.00105 -0.01495
F1 -0.00006 0.00121 -0.00233
Si1 0.00430 -0.06055 -0.13539
Si2 0.00012 -0.00072 0.00560
Si3 0.00003 0.00630 -0.00299
Si4 -0.00010 0.00076 -0.00248
Fe1 0.00017 0.00110 0.00480
Fe2 -0.00023 -0.00390 -0.00601
Fe3 -0.00003 -0.00057 -0.00059
Se1 0.00025 -0.00269 0.00157
Se2 -0.00005 -0.00151 -0.00132
Se3 0.00005 -0.00177 0.00112
Se4 -0.00002 0.00195 -0.00050
Se5 -0.00005 0.00021 -0.00198
Se6 0.00012 -0.00125 -0.00113
Se7 0.00020 -0.00193 0.00499
Se8 -0.00451 0.06570 0.15650
Se9 -0.00014 0.00259 -0.00379
Se10 0.00024 0.00204 0.00615
Se11 -0.00043 -0.00687 -0.01512
Se12 0.00012 -0.00007 -0.00708

Se8 moved by -0.00001 0.01500 -0.00008
F1 0.00001 0.00099 0.00037
Si1 0.00245 0.05426 0.06563
Si2 -0.00002 -0.00167 -0.00056
Si3 -0.00014 0.00835 -0.00369
Si4 -0.00012 0.00105 -0.00302
Fe1 0.00011 0.00157 0.00314
Fe2 -0.00023 -0.00393 -0.00620
Fe3 -0.00002 -0.00026 -0.00032
Se1 0.00059 0.01087 0.01566
Se2 -0.00005 -0.00155 -0.00136
Se3 0.00006 -0.00188 0.00146
Se4 0.00000 0.00202 -0.00005
Se5 0.00004 0.00073 0.00113
Se6 -0.00002 -0.00118 -0.00049
Se7 0.00020 -0.00193 0.00501
Se8 -0.00264 -0.07100 -0.07084
Se9 -0.00013 0.00265 -0.00339
Se10 0.00024 0.00181 0.00627
Se11 -0.00023 -0.00459 -0.00605
Se12 -0.00010 0.00371 -0.00269

Se8 moved by 0.00001 -0.01500 0.00008
F1 -0.00001 -0.00156 -0.00026
Si1 -0.00240 -0.05707 -0.06424
Si2 -0.00004 -0.00012 -0.00106
Si3 0.00021 -0.00788 0.00538
Si4 -0.00013 0.00147 -0.00328
Fe1 0.00013 0.00163 0.00361
Fe2 -0.00023 -0.00408 -0.00625
Fe3 -0.00002 -0.00035 -0.00042
Se1 -0.00049 -0.01132 -0.01307
Se2 -0.00005 -0.00149 -0.00138
Se3 0.00006 -0.00207 0.00150
Se4 0.00001 0.00200 0.00018
Se5 0.00003 0.00052 0.00090
Se6 -0.00015 0.00231 -0.00385
Se7 0.00020 -0.00190 0.00499
Se8 0.00267 0.07258 0.07162
Se9 -0.00013 0.00260 -0.00345
Se10 0.00023 0.00175 0.00611
Se11 0.00019 0.00551 0.00504
Se12 -0.00008 -0.00253 -0.00207

Se9 moved by -0.00059 -0.00105 0.01495
F1 0.00003 -0.00023 0.00048
Si1 -0.00002 -0.00111 -0.00054
Si2 -0.00009 -0.00108 -0.00033
Si3 0.00002 0.00011 0.00051
Si4 -0.00006 0.00196 -0.00119
Fe1 0.00118 0.03071 0.04778
Fe2 0.00021 0.00202 0.00435
Fe3 -0.00298 -0.02240 0.01335
Se1 0.00005 -0.00002 0.00141
Se2 -0.00009 0.00089 0.00662
Se3 0.00003 -0.00205 0.00116
Se4 0.00002 0.00318 0.00367
Se5 0.00015 0.00560 0.00318
Se6 -0.00008 0.00062 -0.00206
Se7 -0.00032 -0.00095 -0.01153
Se8 0.00004 0.00023 0.00097
Se9 0.00189 -0.02017 -0.06897
Se10 0.00010 0.00126 0.00238
Se11 0.00000 0.00051 -0.00003
Se12 -0.00009 0.00092 -0.00121

Se9 moved by 0.00059 0.00105 -0.01495
F1 -0.00002 -0.00028 -0.00043
Si1 0.00006 -0.00031 0.00166
Si2 0.00004 -0.00072 -0.00101
Si3 0.00005 0.00030 0.00125
Si4 -0.00020 0.00072 -0.00523
Fe1 -0.00084 -0.02567 -0.03899
Fe2 -0.00069 -0.01028 -0.01722
Fe3 0.00312 0.02267 -0.01412
Se1 0.00003 -0.00065 0.00087
Se2 -0.00002 -0.00448 -0.00955
Se3 0.00007 -0.00201 0.00186
Se4 -0.00002 0.00098 -0.00382
Se5 -0.00008 -0.00430 -0.00116
Se6 -0.00009 0.00053 -0.00231
Se7 0.00079 -0.00272 0.02150
Se8 0.00001 0.00017 0.00025
Se9 -0.00249 0.02316 0.06048
Se10 0.00038 0.00218 0.01048
Se11 -0.00004 0.00047 -0.00095
Se12 -0.00009 0.00028 -0.00355

Se9 moved by -0.00001 0.01500 -0.00008
F1 0.00001 -0.00052 0.00028
Si1 0.00001 -0.00081 0.00033
Si2 -0.00009 -0.00053 -0.00227
Si3 0.00005 0.00052 0.00140
Si4 -0.00016 -0.00094 -0.00420
Fe1 0.00171 0.04348 0.04583
Fe2 -0.00053 -0.00762 -0.01423
Fe3 -0.00063 0.06502 -0.01571
Se1 0.00004 -0.00031 0.00096
Se2 0.00001 0.00275 0.00018
Se3 0.00010 -0.00192 0.00269
Se4 -0.00003 0.00510 -0.00063
Se5 0.00000 -0.00136 -0.00006
Se6 -0.00008 0.00049 -0.00216
Se7 0.00048 0.00162 0.01256
Se8 0.00002 0.00023 0.00065
Se9 -0.00118 -0.10825 -0.03252
Se10 0.00039 0.00229 0.01017
Se11 -0.00002 0.00033 -0.00048
Se12 -0.00011 0.00045 -0.00278

Se9 moved by 0.00001 -0.01500 0.00008
F1 -0.00001 0.00001 -0.00022
Si1 0.00003 -0.00062 0.00079
Si2 0.00003 -0.00130 0.00089
Si3 0.00002 -0.00012 0.00036
Si4 -0.00009 0.00369 -0.00218
Fe1 -0.00139 -0.03953 -0.03716
Fe2 0.00006 -0.00055 0.00161
Fe3 0.00054 -0.06261 0.01377
Se1 0.00005 -0.00036 0.00132
Se2 -0.00011 -0.00587 -0.00304
Se3 0.00001 -0.00213 0.00032
Se4 0.00003 -0.00089 0.00074
Se5 0.00007 0.00250 0.00196
Se6 -0.00008 0.00066 -0.00221
Se7 -0.00012 -0.00486 -0.00330
Se8 0.00002 0.00018 0.00057
Se9 0.00092 0.10929 0.02573
Se10 0.00010 0.00112 0.00255
Se11 -0.00002 0.00065 -0.00050
Se12 -0.00008 0.00075 -0.00200

Se10 moved by -0.00059 -0.00105 0.01495
F1 0.00001 -0.00024 0.00021
Si1 0.00002 -0.00098 0.00057
Si2 -0.00005 -0.00115 -0.00137
Si3 0.00007 -0.00066 0.00091
Si4 -0.00040 0.00222 0.01130
Fe1 0.00017 0.00258 0.00466
Fe2 -0.00245 -0.02525 0.03070
Fe3 -0.00011 0.00082 -0.00289
Se1 0.00006 -0.00016 0.00234
Se2 -0.00003 -0.00146 -0.00094
Se3 -0.00078 -0.01500 0.00112
Se4 0.00041 0.00808 0.00012
Se5 0.00005 0.00062 0.00146
Se6 -0.00013 0.00120 0.00163
Se7 0.00066 -0.00509 0.02099
Se8 0.00002 0.00028 0.00069
Se9 -0.00027 0.00651 -0.00730
Se10 0.00286 0.02609 -0.06154
Se11 -0.00002 0.00098 -0.00041
Se12 -0.00009 0.00063 -0.00223

Se10 moved by 0.00059 0.00105 -0.01495
F1 0.00000 -0.00026 -0.00009
Si1 0.00002 -0.00047 0.00046
Si2 -0.00001 -0.00074 -0.00018
Si3 -0.00001 0.00103 0.00073
Si4 0.00012 -0.00037 -0.01792
Fe1 0.00007 0.00065 0.00218
Fe2 0.00167 0.01583 -0.04218
Fe3 0.00007 -0.00146 0.00215
Se1 0.00003 -0.00048 -0.00004
Se2 -0.00006 -0.00161 -0.00182
Se3 0.00090 0.01100 0.00188
Se4 -0.00041 -0.00392 -0.00014
Se5 0.00002 0.00066 0.00054
Se6 -0.00003 -0.00005 -0.00612
Se7 -0.00026 0.00104 -0.01058
Se8 0.00003 0.00013 0.00057
Se9 0.00000 -0.00101 0.00024
Se10 -0.00204 -0.02054 0.07335
Se11 -0.00001 0.00000 -0.00052
Se12 -0.00010 0.00058 -0.00250

Se10 moved by -0.00001 0.01500 -0.00008
F1 0.00000 -0.00026 -0.00014
Si1 0.00003 -0.00103 0.00070
Si2 -0.00001 -0.00077 -0.00015
Si3 0.00014 0.00107 0.00355
Si4 0.00004 0.15230 0.00294
Fe1 0.00014 0.00162 0.00383
Fe2 -0.00094 0.00992 -0.02484
Fe3 -0.00005 -0.00086 -0.00123
Se1 0.00001 -0.00019 0.00034
Se2 -0.00005 -0.00156 -0.00157
Se3 0.00016 0.03002 0.00463
Se4 0.00002 0.02316 0.00089
Se5 0.00002 0.00064 0.00066
Se6 -0.00012 0.00118 -0.00326
Se7 0.00025 -0.00077 0.00648
Se8 0.00001 0.00023 0.00036
Se9 -0.00015 0.00319 -0.00383
Se10 0.00063 -0.21832 0.01417
Se11 -0.00003 -0.00013 -0.00092
Se12 -0.00010 0.00055 -0.00263

Se10 moved by 0.00001 -0.01500 0.00008
F1 0.00001 -0.00025 0.00025
Si1 0.00001 -0.00044 0.00034
Si2 -0.00005 -0.00109 -0.00135
Si3 -0.00006 -0.00065 -0.00173
Si4 -0.00027 -0.13911 -0.00875
Fe1 0.00010 0.00158 0.00293
Fe2 0.00050 -0.01830 0.01297
Fe3 0.00001 0.00018 0.00045
Se1 0.00007 -0.00045 0.00194
Se2 -0.00004 -0.00147 -0.00116
Se3 -0.00006 -0.03343 -0.00188
Se4 0.00000 -0.01908 -0.00031
Se5 0.00005 0.00062 0.00132
Se6 -0.00004 0.00000 -0.00110
Se7 0.00014 -0.00301 0.00341
Se8 0.00003 0.00018 0.00088
Se9 -0.00012 0.00207 -0.00302
Se10 -0.00020 0.21091 -0.00304
Se11 0.00000 0.00110 -0.00003
Se12 -0.00008 0.00066 -0.00212

Se11 moved by -0.00059 -0.00105 0.01495
F1 0.00009 0.00048 0.00233
Si1 0.00404 -0.04014 0.12725
Si2 -0.00031 -0.00395 -0.00826
Si3 0.00036 0.00221 0.02697
Si4 -0.00016 0.00163 -0.00403
Fe1 0.00005 0.00209 0.00161
Fe2 -0.00024 -0.00407 -0.00657
Fe3 -0.00001 -0.00001 -0.00017
Se1 0.00070 -0.01836 0.00375
Se2 -0.00005 -0.00151 -0.00133
Se3 0.00010 -0.00158 0.00206
Se4 0.00003 0.00205 0.00080
Se5 0.00017 0.00113 0.00446
Se6 -0.00034 0.01414 -0.00289
Se7 0.00020 -0.00187 0.00504
Se8 0.00040 -0.00490 0.01445
Se9 -0.00011 0.00265 -0.00297
Se10 0.00023 0.00139 0.00617
Se11 -0.00512 0.04692 -0.16904
Se12 -0.00001 0.00171 0.00037

Se11 moved by 0.00059 0.00105 -0.01495
F1 -0.00008 -0.00099 -0.00220
Si1 -0.00444 0.04261 -0.13509
Si2 0.00024 0.00207 0.00668
Si3 -0.00030 -0.00220 -0.02556
Si4 -0.00008 0.00085 -0.00222
Fe1 0.00019 0.00111 0.00513
Fe2 -0.00022 -0.00394 -0.00586
Fe3 -0.00003 -0.00060 -0.00057
Se1 -0.00063 0.01778 -0.00147
Se2 -0.00005 -0.00153 -0.00140
Se3 0.00001 -0.00237 0.00087
Se4 -0.00003 0.00196 -0.00071
Se5 -0.00009 0.00013 -0.00242
Se6 0.00017 -0.01296 -0.00145
Se7 0.00020 -0.00197 0.00495
Se8 -0.00037 0.00529 -0.01355
Se9 -0.00015 0.00261 -0.00388
Se10 0.00024 0.00219 0.00619
Se11 0.00558 -0.04953 0.17764
Se12 -0.00017 -0.00051 -0.00508

Se11 moved by -0.00001 0.01500 -0.00008
F1 0.00000 0.00010 -0.00004
Si1 -0.00173 0.04285 -0.04532
Si2 -0.00001 -0.00141 -0.00022
Si3 0.00059 0.14498 0.01714
Si4 -0.00018 0.00188 -0.00459
Fe1 0.00013 0.00152 0.00360
Fe2 -0.00025 -0.00402 -0.00669
Fe3 -0.00003 -0.00037 -0.00060
Se1 -0.00054 0.02596 -0.01410
Se2 -0.00004 -0.00155 -0.00131
Se3 0.00012 -0.00152 0.00329
Se4 0.00004 0.00200 0.00118
Se5 0.00001 0.00055 0.00030
Se6 0.00001 0.01160 0.00045
Se7 0.00020 -0.00174 0.00514
Se8 0.00029 -0.00483 0.00774
Se9 -0.00013 0.00246 -0.00341
Se10 0.00025 0.00118 0.00663
Se11 0.00135 -0.22058 0.03323
Se12 -0.00009 0.00095 -0.00242

Se11 moved by 0.00001 -0.01500 0.00008
F1 0.00001 -0.00059 0.00022
Si1 0.00173 -0.04423 0.04522
Si2 -0.00006 -0.00054 -0.00153
Si3 -0.00046 -0.13440 -0.01362
Si4 -0.00007 0.00064 -0.00169
Fe1 0.00011 0.00169 0.00311
Fe2 -0.00022 -0.00399 -0.00576
Fe3 -0.00001 -0.00024 -0.00014
Se1 0.00061 -0.02624 0.01596
Se2 -0.00005 -0.00149 -0.00143
Se3 -0.00001 -0.00246 -0.00035
Se4 -0.00004 0.00201 -0.00106
Se5 0.00007 0.00073 0.00180
Se6 -0.00017 -0.01049 -0.00459
Se7 0.00019 -0.00210 0.00486
Se8 -0.00024 0.00515 -0.00624
Se9 -0.00013 0.00280 -0.00343
Se10 0.00022 0.00239 0.00573
Se11 -0.00140 0.21110 -0.03484
Se12 -0.00009 0.00029 -0.00222

Se12 moved by -0.00059 -0.00105 0.01495
F1 -0.00090 -0.00772 0.00212
Si1 -0.00015 -0.00484 -0.00618
Si2 -0.00347 -0.04619 0.17215
Si3 0.00009 0.00045 0.00168
Si4 -0.00014 0.00150 -0.00372
Fe1 0.00014 0.00410 0.00060
Fe2 -0.00024 -0.00398 -0.00638
Fe3 0.00000 0.00047 0.00014
Se1 0.00023 0.00259 0.00674
Se2 -0.00007 -0.00077 -0.00178
Se3 0.00007 -0.00201 0.00180
Se4 0.00002 0.00209 0.00054
Se5 0.00001 0.00073 0.01694
Se6 -0.00006 0.00063 -0.00160
Se7 0.00020 -0.00195 0.00484
Se8 -0.00019 -0.00033 0.00525
Se9 -0.00013 0.00226 -0.00230
Se10 0.00024 0.00152 0.00630
Se11 0.00006 0.00039 0.00218
Se12 0.00428 0.05106 -0.19931

Se12 moved by 0.00059 0.00105 -0.01495
F1 0.00098 0.00737 -0.00192
Si1 0.00019 0.00333 0.00714
Si2 0.00442 0.04591 -0.17704
Si3 -0.00002 -0.00007 0.00010
Si4 -0.00010 0.00103 -0.00260
Fe1 0.00010 -0.00093 0.00611
Fe2 -0.00023 -0.00403 -0.00607
Fe3 -0.00005 -0.00108 -0.00090
Se1 -0.00014 -0.00321 -0.00430
Se2 -0.00003 -0.00228 -0.00094
Se3 0.00004 -0.00195 0.00117
Se4 -0.00002 0.00193 -0.00039
Se5 0.00009 0.00040 -0.01524
Se6 -0.00011 0.00053 -0.00275
Se7 0.00020 -0.00188 0.00515
Se8 0.00022 0.00068 -0.00393
Se9 -0.00013 0.00300 -0.00453
Se10 0.00023 0.00202 0.00607
Se11 -0.00009 0.00061 -0.00309
Se12 -0.00557 -0.05138 0.19794

Se12 moved by -0.00001 0.01500 -0.00008
F1 -0.00078 0.01017 -0.02061
Si1 -0.00012 -0.00109 -0.00313
Si2 -0.00141 0.03402 -0.03693
Si3 0.00003 0.00019 0.00064
Si4 -0.00013 0.00132 -0.00329
Fe1 0.00014 0.00331 0.00399
Fe2 -0.00024 -0.00401 -0.00628
Fe3 -0.00001 0.00004 -0.00002
Se1 0.00007 -0.00012 0.00188
Se2 -0.00007 -0.00184 -0.00191
Se3 0.00006 -0.00200 0.00156
Se4 0.00001 0.00202 0.00018
Se5 0.00036 -0.00433 0.00941
Se6 -0.00008 0.00066 -0.00222
Se7 0.00020 -0.00201 0.00503
Se8 0.00006 0.00333 0.00150
Se9 -0.00012 0.00248 -0.00311
Se10 0.00024 0.00172 0.00621
Se11 0.00002 0.00081 0.00064
Se12 0.00177 -0.04466 0.04647

Se12 moved by 0.00001 -0.01500 0.00008
F1 0.00078 -0.01042 0.02043
Si1 0.00016 -0.00028 0.00428
Si2 0.00139 -0.03715 0.03638
Si3 0.00004 0.00026 0.00109
Si4 -0.00012 0.00120 -0.00302
Fe1 0.00010 -0.00009 0.00275
Fe2 -0.00023 -0.00400 -0.00617
Fe3 -0.00003 -0.00065 -0.00073
Se1 0.00001 -0.00058 0.00037
Se2 -0.00003 -0.00119 -0.00082
Se3 0.00005 -0.00195 0.00140
Se4 0.00000 0.00199 -0.00004
Se5 -0.00028 0.00559 -0.00738
Se6 -0.00008 0.00048 -0.00211
Se7 0.00020 -0.00182 0.00496
Se8 -0.00001 -0.00292 -0.00025
Se9 -0.00014 0.00277 -0.00373
Se10 0.00024 0.00183 0.00617
Se11 -0.00006 0.00014 -0.00161
Se12 -0.00198 0.04682 -0.05197
```

### The stretched cell

Its vectors, as rows in Å, are:

```
 3.5378   0.0015  -0.1336
-0.0041   6.1901  -0.0405
-0.8992  -1.6602  23.0829
```

It returned this stress in GPa, positive in tension:

```
 0.2053  -0.0002   0.0003
-0.0002   0.2192  -0.0055
 0.0003  -0.0055   0.2140
```

So its pressure is -0.2151 GPa from the relaxed cell's 0.0023, at a volume +1.20% from it. The largest force left on an atom is 6.8 meV/Å. Its displaced cells returned these forces in eV/Å, with the shifts in Å:

```
at rest
F1 0.00000 -0.00030 -0.00011
Si1 0.00004 -0.00057 0.00099
Si2 0.00001 -0.00007 0.00038
Si3 0.00000 -0.00030 -0.00017
Si4 -0.00010 0.00032 -0.00277
Fe1 -0.00002 -0.00036 -0.00027
Fe2 -0.00001 0.00087 -0.00022
Fe3 -0.00002 -0.00022 -0.00065
Se1 0.00005 -0.00022 0.00133
Se2 0.00003 0.00040 0.00077
Se3 0.00005 -0.00068 0.00125
Se4 0.00007 -0.00056 0.00202
Se5 0.00000 0.00061 0.00010
Se6 -0.00007 0.00068 -0.00193
Se7 -0.00019 0.00285 -0.00497
Se8 0.00002 0.00014 0.00052
Se9 0.00016 -0.00541 0.00412
Se10 0.00010 0.00175 0.00249
Se11 -0.00002 0.00062 -0.00051
Se12 -0.00009 0.00044 -0.00234

F1 moved by -0.00058 -0.00108 0.01495
F1 -0.00115 0.14218 -0.07570
Si1 -0.00017 -0.00277 -0.00460
Si2 0.00180 -0.13321 0.07516
Si3 -0.00001 0.00017 -0.00031
Si4 -0.00012 0.00045 -0.00309
Fe1 -0.00011 -0.00259 -0.00308
Fe2 -0.00001 0.00093 -0.00027
Fe3 -0.00003 -0.00066 -0.00116
Se1 0.00007 0.00098 0.00208
Se2 0.00019 0.00189 0.00452
Se3 0.00006 -0.00070 0.00145
Se4 0.00008 -0.00047 0.00230
Se5 0.00032 0.01348 -0.00054
Se6 -0.00006 0.00069 -0.00156
Se7 -0.00020 0.00328 -0.00534
Se8 0.00008 0.00042 0.00277
Se9 0.00019 -0.00536 0.00495
Se10 0.00010 0.00159 0.00256
Se11 0.00006 0.00042 0.00161
Se12 -0.00110 -0.02069 -0.00173

F1 moved by 0.00058 0.00108 -0.01495
F1 0.00109 -0.14066 0.07740
Si1 0.00025 0.00165 0.00661
Si2 -0.00164 0.13118 -0.07623
Si3 0.00000 -0.00078 -0.00003
Si4 -0.00009 0.00020 -0.00245
Fe1 0.00007 0.00194 0.00254
Fe2 -0.00001 0.00080 -0.00018
Fe3 -0.00001 0.00025 -0.00016
Se1 0.00002 -0.00144 0.00056
Se2 -0.00013 -0.00112 -0.00311
Se3 0.00004 -0.00066 0.00105
Se4 0.00005 -0.00065 0.00173
Se5 -0.00033 -0.01227 0.00076
Se6 -0.00009 0.00068 -0.00230
Se7 -0.00017 0.00241 -0.00459
Se8 -0.00004 -0.00012 -0.00174
Se9 0.00012 -0.00545 0.00330
Se10 0.00009 0.00191 0.00242
Se11 -0.00010 0.00084 -0.00263
Se12 0.00087 0.02130 -0.00295

F1 moved by -0.00001 0.01500 -0.00010
F1 0.00412 -0.43180 0.10437
Si1 0.00004 -0.00174 0.00094
Si2 -0.00411 0.40105 -0.10433
Si3 0.00000 -0.00074 0.00004
Si4 -0.00010 0.00035 -0.00279
Fe1 0.00001 0.00419 0.00064
Fe2 -0.00001 0.00083 -0.00025
Fe3 -0.00001 0.00058 -0.00032
Se1 0.00006 0.00025 0.00147
Se2 -0.00002 0.00027 -0.00061
Se3 0.00005 -0.00070 0.00125
Se4 0.00007 -0.00056 0.00202
Se5 0.00028 0.01531 0.00747
Se6 -0.00008 0.00081 -0.00205
Se7 -0.00018 0.00263 -0.00487
Se8 -0.00003 0.00131 -0.00080
Se9 0.00016 -0.00571 0.00422
Se10 0.00010 0.00174 0.00250
Se11 0.00001 0.00094 0.00022
Se12 -0.00035 0.01097 -0.00912

F1 moved by 0.00001 -0.01500 0.00010
F1 -0.00460 0.46964 -0.11644
Si1 0.00004 0.00061 0.00105
Si2 0.00460 -0.43915 0.11697
Si3 -0.00001 0.00014 -0.00038
Si4 -0.00010 0.00029 -0.00275
Fe1 -0.00005 -0.00495 -0.00124
Fe2 -0.00001 0.00090 -0.00020
Fe3 -0.00003 -0.00102 -0.00100
Se1 0.00004 -0.00071 0.00118
Se2 0.00009 0.00053 0.00220
Se3 0.00005 -0.00066 0.00124
Se4 0.00007 -0.00056 0.00201
Se5 -0.00027 -0.01452 -0.00743
Se6 -0.00007 0.00055 -0.00182
Se7 -0.00019 0.00306 -0.00506
Se8 0.00007 -0.00101 0.00181
Se9 0.00015 -0.00510 0.00403
Se10 0.00010 0.00176 0.00249
Se11 -0.00005 0.00030 -0.00124
Se12 0.00018 -0.01012 0.00459

Si1 moved by -0.00058 -0.00108 0.01495
F1 -0.00021 -0.00030 -0.00555
Si1 -0.00112 -0.03914 -0.30125
Si2 0.00070 0.00576 0.01893
Si3 0.00035 0.02824 0.00107
Si4 -0.00009 -0.00006 -0.00239
Fe1 0.00016 -0.00137 0.00450
Fe2 -0.00001 0.00089 -0.00021
Fe3 -0.00003 -0.00095 -0.00100
Se1 0.00040 0.00659 0.02821
Se2 0.00002 0.00017 0.00046
Se3 0.00004 -0.00050 0.00111
Se4 0.00005 -0.00068 0.00172
Se5 -0.00033 -0.00063 -0.00885
Se6 -0.00008 -0.00454 0.00205
Se7 -0.00016 0.00261 -0.00436
Se8 -0.00401 0.05910 0.13549
Se9 0.00008 -0.00517 0.00220
Se10 0.00010 0.00192 0.00265
Se11 0.00441 -0.04907 0.13425
Se12 -0.00027 -0.00286 -0.00900

Si1 moved by 0.00058 0.00108 -0.01495
F1 0.00020 -0.00029 0.00535
Si1 -0.00013 0.04462 0.29595
Si2 -0.00068 -0.00590 -0.01820
Si3 -0.00036 -0.02814 -0.00155
Si4 -0.00012 0.00069 -0.00313
Fe1 -0.00020 0.00060 -0.00513
Fe2 -0.00001 0.00086 -0.00021
Fe3 -0.00001 0.00050 -0.00039
Se1 -0.00028 -0.00779 -0.02583
Se2 0.00005 0.00068 0.00116
Se3 0.00006 -0.00086 0.00137
Se4 0.00008 -0.00043 0.00229
Se5 0.00034 0.00184 0.00906
Se6 -0.00007 0.00578 -0.00583
Se7 -0.00021 0.00312 -0.00563
Se8 0.00493 -0.06123 -0.13574
Se9 0.00023 -0.00568 0.00617
Se10 0.00009 0.00159 0.00233
Se11 -0.00402 0.04631 -0.12643
Se12 0.00010 0.00373 0.00438

Si1 moved by -0.00001 0.01500 -0.00010
F1 -0.00009 -0.00149 -0.00234
Si1 -0.00204 -0.23105 -0.05672
Si2 0.00027 0.00380 0.00722
Si3 0.00102 -0.02729 0.02670
Si4 -0.00014 0.00131 -0.00365
Fe1 0.00005 -0.00055 0.00150
Fe2 -0.00002 0.00053 -0.00048
Fe3 -0.00003 -0.00049 -0.00077
Se1 0.00052 0.14672 0.01529
Se2 0.00003 0.00029 0.00059
Se3 0.00007 -0.00106 0.00165
Se4 0.00010 -0.00061 0.00284
Se5 -0.00010 0.00005 -0.00262
Se6 -0.00030 0.00928 -0.00773
Se7 -0.00018 0.00282 -0.00473
Se8 0.00237 0.05646 0.06353
Se9 0.00013 -0.00533 0.00342
Se10 0.00009 0.00150 0.00227
Se11 -0.00152 0.04535 -0.03982
Se12 -0.00023 -0.00023 -0.00613

Si1 moved by 0.00001 -0.01500 0.00010
F1 0.00008 0.00088 0.00220
Si1 0.00202 0.21814 0.05596
Si2 -0.00025 -0.00399 -0.00676
Si3 -0.00102 0.02617 -0.02664
Si4 -0.00007 -0.00071 -0.00180
Fe1 -0.00009 -0.00016 -0.00213
Fe2 0.00000 0.00122 0.00008
Fe3 -0.00002 0.00008 -0.00053
Se1 -0.00035 -0.13674 -0.01091
Se2 0.00004 0.00052 0.00096
Se3 0.00003 -0.00031 0.00079
Se4 0.00003 -0.00051 0.00112
Se5 0.00011 0.00119 0.00298
Se6 0.00014 -0.00781 0.00373
Se7 -0.00020 0.00287 -0.00524
Se8 -0.00234 -0.05466 -0.06265
Se9 0.00018 -0.00549 0.00488
Se10 0.00010 0.00205 0.00268
Se11 0.00152 -0.04385 0.03975
Se12 0.00006 0.00110 0.00155

Si2 moved by -0.00058 -0.00108 0.01495
F1 0.00164 -0.13895 0.07596
Si1 0.00073 0.00627 0.01976
Si2 -0.00077 0.12162 -0.36780
Si3 0.00000 -0.00187 0.00027
Si4 -0.00006 -0.00013 -0.00169
Fe1 0.00058 -0.00014 0.01489
Fe2 0.00002 0.00102 0.00036
Fe3 -0.00002 -0.00078 -0.00094
Se1 -0.00003 -0.00516 -0.00124
Se2 0.00003 -0.00050 0.00100
Se3 0.00003 -0.00058 0.00060
Se4 0.00003 -0.00086 0.00123
Se5 0.00267 0.05846 0.10127
Se6 -0.00012 0.00068 -0.00309
Se7 -0.00018 0.00244 -0.00492
Se8 -0.00013 0.00009 -0.00563
Se9 0.00004 -0.00630 0.00311
Se10 0.00008 0.00226 0.00210
Se11 -0.00028 0.00155 -0.00752
Se12 -0.00426 -0.03912 0.17226

Si2 moved by 0.00058 0.00108 -0.01495
F1 -0.00177 0.13999 -0.07437
Si1 -0.00065 -0.00734 -0.01751
Si2 0.00222 -0.11729 0.36861
Si3 -0.00002 0.00115 -0.00069
Si4 -0.00015 0.00079 -0.00388
Fe1 -0.00063 -0.00072 -0.01588
Fe2 -0.00003 0.00076 -0.00077
Fe3 -0.00004 0.00027 -0.00067
Se1 0.00012 0.00462 0.00380
Se2 0.00005 0.00146 0.00079
Se3 0.00008 -0.00078 0.00191
Se4 0.00010 -0.00025 0.00283
Se5 -0.00293 -0.06161 -0.10595
Se6 -0.00003 0.00071 -0.00077
Se7 -0.00020 0.00338 -0.00519
Se8 0.00017 0.00016 0.00647
Se9 0.00029 -0.00463 0.00554
Se10 0.00011 0.00122 0.00288
Se11 0.00024 -0.00016 0.00645
Se12 0.00306 0.03826 -0.17360

Si2 moved by -0.00001 0.01500 -0.00010
F1 -0.00432 0.43897 -0.10940
Si1 0.00026 0.00335 0.00703
Si2 0.00376 -0.54033 0.09350
Si3 -0.00001 -0.00029 -0.00038
Si4 -0.00009 0.00012 -0.00242
Fe1 -0.00015 -0.01227 -0.00375
Fe2 0.00000 0.00103 0.00008
Fe3 -0.00008 -0.00192 -0.00226
Se1 0.00001 -0.00139 0.00023
Se2 0.00016 0.00304 0.00427
Se3 0.00004 -0.00062 0.00104
Se4 0.00006 -0.00065 0.00183
Se5 0.00236 0.07246 0.06331
Se6 -0.00008 0.00052 -0.00209
Se7 -0.00020 0.00335 -0.00542
Se8 0.00001 -0.00086 0.00017
Se9 0.00013 -0.00480 0.00338
Se10 0.00009 0.00190 0.00234
Se11 -0.00013 0.00025 -0.00339
Se12 -0.00183 0.03812 -0.04806

Si2 moved by 0.00001 -0.01500 0.00010
F1 0.00384 -0.40134 0.09727
Si1 -0.00019 -0.00442 -0.00500
Si2 -0.00312 0.50162 -0.07692
Si3 0.00000 -0.00030 0.00003
Si4 -0.00012 0.00053 -0.00313
Fe1 0.00011 0.01150 0.00330
Fe2 -0.00002 0.00071 -0.00052
Fe3 0.00004 0.00145 0.00089
Se1 0.00009 0.00091 0.00241
Se2 -0.00009 -0.00222 -0.00260
Se3 0.00006 -0.00074 0.00145
Se4 0.00007 -0.00047 0.00220
Se5 -0.00247 -0.07232 -0.06614
Se6 -0.00007 0.00084 -0.00177
Se7 -0.00017 0.00237 -0.00453
Se8 0.00003 0.00110 0.00081
Se9 0.00019 -0.00602 0.00491
Se10 0.00010 0.00160 0.00265
Se11 0.00009 0.00099 0.00235
Se12 0.00161 -0.03577 0.04236

Si3 moved by -0.00058 -0.00108 0.01495
F1 -0.00001 -0.00006 -0.00026
Si1 0.00039 0.02753 0.00244
Si2 0.00003 -0.00028 0.00093
Si3 0.00035 -0.04461 -0.29383
Si4 0.00011 -0.00245 0.00269
Fe1 -0.00002 -0.00070 -0.00019
Fe2 0.00006 0.00154 0.00167
Fe3 0.00000 -0.00011 -0.00010
Se1 0.00397 -0.04542 0.12515
Se2 0.00003 0.00052 0.00071
Se3 -0.00008 -0.00112 -0.00152
Se4 -0.00011 -0.00088 -0.00258
Se5 -0.00001 0.00076 -0.00045
Se6 -0.00508 0.06209 0.13483
Se7 -0.00021 0.00230 -0.00573
Se8 0.00002 -0.00501 0.00451
Se9 0.00015 -0.00524 0.00407
Se10 0.00013 0.00409 0.00256
Se11 0.00033 0.00667 0.02678
Se12 -0.00005 0.00035 -0.00167

Si3 moved by 0.00058 0.00108 -0.01495
F1 0.00000 -0.00053 0.00005
Si1 -0.00032 -0.02941 -0.00022
Si2 0.00000 0.00013 -0.00023
Si3 0.00098 0.03736 0.30079
Si4 -0.00032 0.00310 -0.00824
Fe1 -0.00002 -0.00004 -0.00040
Fe2 -0.00007 0.00028 -0.00199
Fe3 -0.00004 -0.00031 -0.00118
Se1 -0.00429 0.04897 -0.13128
Se2 0.00004 0.00029 0.00084
Se3 0.00018 -0.00021 0.00397
Se4 0.00025 -0.00033 0.00667
Se5 0.00002 0.00046 0.00066
Se6 0.00405 -0.05830 -0.13748
Se7 -0.00016 0.00341 -0.00434
Se8 0.00001 0.00542 -0.00357
Se9 0.00016 -0.00565 0.00425
Se10 0.00006 -0.00057 0.00230
Se11 -0.00038 -0.00461 -0.02758
Se12 -0.00013 0.00053 -0.00301

Si3 moved by -0.00001 0.01500 -0.00010
F1 0.00001 -0.00073 0.00037
Si1 0.00104 -0.02697 0.02719
Si2 -0.00005 -0.00012 -0.00129
Si3 -0.00195 -0.21592 -0.05409
Si4 -0.00006 0.00083 -0.00162
Fe1 -0.00004 -0.00029 -0.00086
Fe2 0.00002 0.00057 0.00039
Fe3 -0.00001 -0.00011 -0.00030
Se1 -0.00153 0.04414 -0.04005
Se2 0.00003 0.00048 0.00073
Se3 0.00001 -0.00100 0.00019
Se4 0.00002 -0.00081 0.00081
Se5 0.00005 0.00084 0.00138
Se6 0.00234 0.05619 0.06261
Se7 -0.00021 0.00267 -0.00552
Se8 -0.00019 0.00839 -0.00507
Se9 0.00016 -0.00534 0.00435
Se10 0.00007 0.00252 0.00175
Se11 0.00036 0.13425 0.01093
Se12 -0.00007 0.00043 -0.00192

Si3 moved by 0.00001 -0.01500 0.00010
F1 -0.00002 0.00015 -0.00051
Si1 -0.00098 0.02649 -0.02559
Si2 0.00006 -0.00012 0.00175
Si3 0.00203 0.22705 0.05638
Si4 -0.00014 -0.00026 -0.00383
Fe1 0.00000 -0.00042 0.00023
Fe2 -0.00003 0.00121 -0.00077
Fe3 -0.00003 -0.00030 -0.00099
Se1 0.00160 -0.04497 0.04179
Se2 0.00004 0.00033 0.00082
Se3 0.00009 -0.00033 0.00223
Se4 0.00011 -0.00033 0.00314
Se5 -0.00004 0.00040 -0.00105
Se6 -0.00248 -0.05636 -0.06624
Se7 -0.00017 0.00302 -0.00447
Se8 0.00024 -0.00823 0.00628
Se9 0.00015 -0.00549 0.00394
Se10 0.00012 0.00101 0.00319
Se11 -0.00045 -0.14334 -0.01364
Se12 -0.00010 0.00048 -0.00264

Si4 moved by -0.00058 -0.00108 0.01495
F1 -0.00002 -0.00033 -0.00044
Si1 0.00005 -0.00155 0.00131
Si2 0.00006 0.00031 0.00155
Si3 0.00022 0.00079 0.00554
Si4 0.00038 0.03871 -0.25686
Fe1 -0.00005 -0.00109 -0.00067
Fe2 -0.00049 -0.00020 -0.01595
Fe3 0.00004 0.00042 0.00137
Se1 -0.00002 0.00037 -0.00030
Se2 0.00004 0.00059 0.00085
Se3 -0.00378 -0.06693 0.12414
Se4 0.00432 0.03711 0.13341
Se5 -0.00003 0.00064 -0.00063
Se6 -0.00017 0.00151 -0.00352
Se7 -0.00039 0.00018 -0.00775
Se8 0.00000 0.00028 -0.00008
Se9 0.00023 -0.00633 0.00607
Se10 -0.00025 -0.00394 0.01627
Se11 -0.00006 -0.00088 -0.00150
Se12 -0.00011 0.00033 -0.00279

Si4 moved by 0.00058 0.00108 -0.01495
F1 0.00001 -0.00027 0.00022
Si1 0.00002 0.00043 0.00067
Si2 -0.00003 -0.00044 -0.00078
Si3 -0.00023 -0.00141 -0.00594
Si4 -0.00176 -0.04527 0.24694
Fe1 0.00000 0.00036 0.00012
Fe2 0.00048 0.00206 0.01559
Fe3 -0.00008 -0.00091 -0.00270
Se1 0.00012 -0.00084 0.00298
Se2 0.00002 0.00020 0.00070
Se3 0.00472 0.06808 -0.12364
Se4 -0.00387 -0.03467 -0.12288
Se5 0.00003 0.00057 0.00082
Se6 0.00003 -0.00014 -0.00033
Se7 0.00001 0.00551 -0.00227
Se8 0.00004 0.00001 0.00111
Se9 0.00008 -0.00449 0.00223
Se10 0.00046 0.00853 -0.01145
Se11 0.00003 0.00215 0.00052
Se12 -0.00007 0.00054 -0.00190

Si4 moved by -0.00001 0.01500 -0.00010
F1 0.00000 -0.00026 0.00001
Si1 0.00002 0.00043 0.00068
Si2 0.00000 -0.00028 -0.00011
Si3 -0.00011 0.00025 -0.00286
Si4 0.00102 -0.22976 0.02432
Fe1 -0.00002 -0.00015 -0.00036
Fe2 0.00010 0.02114 0.00282
Fe3 -0.00001 0.00216 -0.00022
Se1 0.00006 -0.00094 0.00159
Se2 0.00003 0.00018 0.00069
Se3 -0.00265 0.04979 -0.06966
Se4 0.00122 0.02257 0.03274
Se5 0.00002 0.00060 0.00049
Se6 -0.00002 0.00000 -0.00053
Se7 -0.00013 0.00184 -0.00337
Se8 0.00004 -0.00005 0.00094
Se9 0.00013 -0.00634 0.00346
Se10 0.00039 0.13713 0.01164
Se11 0.00000 0.00120 -0.00010
Se12 -0.00008 0.00049 -0.00215

Si4 moved by 0.00001 -0.01500 0.00010
F1 -0.00001 -0.00033 -0.00024
Si1 0.00005 -0.00159 0.00129
Si2 0.00003 0.00014 0.00087
Si3 0.00010 -0.00079 0.00269
Si4 -0.00121 0.24192 -0.02947
Fe1 -0.00001 -0.00052 -0.00009
Fe2 -0.00011 -0.01961 -0.00324
Fe3 -0.00004 -0.00270 -0.00118
Se1 0.00004 0.00050 0.00102
Se2 0.00004 0.00058 0.00085
Se3 0.00272 -0.05191 0.07135
Se4 -0.00104 -0.02405 -0.02762
Se5 -0.00001 0.00062 -0.00029
Se6 -0.00013 0.00139 -0.00337
Se7 -0.00024 0.00378 -0.00630
Se8 0.00000 0.00033 0.00008
Se9 0.00017 -0.00427 0.00459
Se10 -0.00022 -0.14389 -0.00747
Se11 -0.00003 0.00000 -0.00092
Se12 -0.00010 0.00038 -0.00254

Fe1 moved by -0.00058 -0.00108 0.01495
F1 -0.00009 0.00030 -0.00274
Si1 0.00023 0.00132 0.00609
Si2 0.00062 -0.00262 0.01575
Si3 0.00000 -0.00086 -0.00009
Si4 -0.00013 0.00018 -0.00311
Fe1 0.00236 0.02535 -0.12599
Fe2 -0.00012 -0.00153 -0.00345
Fe3 0.00022 -0.00655 0.00850
Se1 0.00002 -0.00149 0.00052
Se2 -0.00309 -0.01988 0.01843
Se3 0.00005 -0.00077 0.00133
Se4 0.00006 -0.00029 0.00160
Se5 -0.00134 -0.02796 0.03925
Se6 -0.00009 0.00071 -0.00233
Se7 0.00023 -0.00023 0.00440
Se8 -0.00004 -0.00015 -0.00108
Se9 0.00113 0.03064 0.04683
Se10 0.00016 0.00197 0.00396
Se11 -0.00009 0.00097 -0.00243
Se12 -0.00008 0.00090 -0.00543

Fe1 moved by 0.00058 0.00108 -0.01495
F1 0.00008 -0.00088 0.00248
Si1 -0.00015 -0.00239 -0.00395
Si2 -0.00058 0.00250 -0.01460
Si3 -0.00001 0.00023 -0.00027
Si4 -0.00008 0.00048 -0.00241
Fe1 -0.00228 -0.02314 0.12605
Fe2 0.00011 0.00339 0.00320
Fe3 -0.00026 0.00628 -0.01025
Se1 0.00008 0.00100 0.00211
Se2 0.00338 0.02078 -0.01650
Se3 0.00006 -0.00058 0.00115
Se4 0.00007 -0.00084 0.00246
Se5 0.00111 0.02779 -0.03819
Se6 -0.00006 0.00066 -0.00154
Se7 -0.00062 0.00613 -0.01478
Se8 0.00008 0.00043 0.00206
Se9 -0.00091 -0.04361 -0.04004
Se10 0.00003 0.00152 0.00095
Se11 0.00005 0.00030 0.00136
Se12 -0.00010 -0.00004 0.00072

Fe1 moved by -0.00001 0.01500 -0.00010
F1 -0.00008 0.00428 -0.00207
Si1 0.00000 -0.00077 -0.00003
Si2 -0.00001 -0.01199 -0.00026
Si3 -0.00002 -0.00024 -0.00050
Si4 -0.00013 0.00051 -0.00348
Fe1 0.00070 -0.11912 0.01730
Fe2 -0.00012 -0.00105 -0.00314
Fe3 -0.00028 -0.01104 -0.00761
Se1 0.00006 0.00001 0.00164
Se2 -0.00073 0.06266 -0.01875
Se3 0.00006 -0.00078 0.00150
Se4 0.00006 -0.00023 0.00197
Se5 -0.00096 0.03596 -0.02512
Se6 -0.00007 0.00068 -0.00180
Se7 0.00006 0.00267 0.00158
Se8 0.00003 0.00011 0.00093
Se9 0.00127 0.03401 0.03402
Se10 0.00014 0.00166 0.00376
Se11 0.00000 0.00057 -0.00012
Se12 0.00001 0.00207 0.00020

Fe1 moved by 0.00001 -0.01500 0.00010
F1 0.00007 -0.00481 0.00179
Si1 0.00008 -0.00035 0.00204
Si2 0.00003 0.01173 0.00106
Si3 0.00001 -0.00037 0.00015
Si4 -0.00008 0.00015 -0.00205
Fe1 -0.00067 0.11595 -0.01617
Fe2 0.00011 0.00286 0.00280
Fe3 0.00022 0.01045 0.00590
Se1 0.00004 -0.00047 0.00101
Se2 0.00076 -0.05878 0.01928
Se3 0.00004 -0.00058 0.00099
Se4 0.00007 -0.00089 0.00207
Se5 0.00100 -0.03473 0.02610
Se6 -0.00008 0.00069 -0.00206
Se7 -0.00044 0.00321 -0.01180
Se8 0.00000 0.00017 0.00009
Se9 -0.00099 -0.04555 -0.02662
Se10 0.00005 0.00183 0.00120
Se11 -0.00003 0.00068 -0.00091
Se12 -0.00018 -0.00118 -0.00487

Fe2 moved by -0.00058 -0.00108 0.01495
F1 -0.00001 -0.00032 -0.00016
Si1 0.00004 -0.00080 0.00097
Si2 0.00004 0.00022 0.00095
Si3 0.00006 0.00025 0.00151
Si4 -0.00057 0.00187 -0.01839
Fe1 -0.00014 -0.00326 -0.00373
Fe2 0.00340 0.02156 -0.06957
Fe3 0.00021 -0.00137 0.00536
Se1 0.00003 -0.00009 0.00071
Se2 0.00003 0.00142 0.00133
Se3 0.00011 -0.00226 0.00339
Se4 -0.00164 -0.01817 0.02334
Se5 -0.00002 0.00074 -0.00051
Se6 -0.00009 0.00072 -0.00263
Se7 -0.00001 0.02761 0.01025
Se8 0.00001 0.00016 0.00039
Se9 0.00055 -0.01247 0.01363
Se10 -0.00188 -0.01633 0.03634
Se11 -0.00003 0.00011 -0.00081
Se12 -0.00009 0.00042 -0.00237

Fe2 moved by 0.00058 0.00108 -0.01495
F1 0.00000 -0.00028 -0.00005
Si1 0.00004 -0.00029 0.00102
Si2 -0.00001 -0.00035 -0.00020
Si3 -0.00008 -0.00100 -0.00218
Si4 0.00038 -0.00106 0.01281
Fe1 0.00009 0.00240 0.00295
Fe2 -0.00363 -0.02171 0.06961
Fe3 -0.00024 0.00107 -0.00637
Se1 0.00008 -0.00037 0.00207
Se2 0.00004 -0.00060 0.00027
Se3 0.00001 0.00095 -0.00099
Se4 0.00161 0.01644 -0.01929
Se5 0.00003 0.00049 0.00068
Se6 -0.00005 0.00068 -0.00117
Se7 -0.00033 -0.02043 -0.01958
Se8 0.00002 0.00012 0.00067
Se9 -0.00022 0.00110 -0.00482
Se10 0.00236 0.02116 -0.03297
Se11 -0.00001 0.00123 -0.00015
Se12 -0.00009 0.00046 -0.00229

Fe2 moved by -0.00001 0.01500 -0.00010
F1 0.00000 -0.00033 -0.00005
Si1 0.00004 -0.00090 0.00098
Si2 0.00002 0.00009 0.00051
Si3 0.00002 -0.00064 0.00039
Si4 -0.00010 0.02065 -0.00234
Fe1 -0.00012 -0.00233 -0.00288
Fe2 0.00065 -0.07392 0.01633
Fe3 0.00003 -0.00356 0.00061
Se1 0.00006 0.00002 0.00149
Se2 0.00005 0.00122 0.00118
Se3 -0.00002 -0.00483 -0.00071
Se4 -0.00035 0.02942 -0.00877
Se5 -0.00001 0.00073 -0.00028
Se6 -0.00010 0.00114 -0.00271
Se7 0.00022 0.02394 0.00616
Se8 0.00002 0.00021 0.00046
Se9 0.00038 -0.00894 0.01001
Se10 -0.00067 0.01701 -0.01758
Se11 -0.00002 0.00056 -0.00053
Se12 -0.00009 0.00045 -0.00225

Fe2 moved by 0.00001 -0.01500 0.00010
F1 -0.00001 -0.00027 -0.00017
Si1 0.00004 -0.00022 0.00100
Si2 0.00001 -0.00023 0.00023
Si3 -0.00003 0.00000 -0.00081
Si4 -0.00011 -0.02006 -0.00321
Fe1 0.00008 0.00158 0.00229
Fe2 -0.00068 0.07743 -0.01720
Fe3 -0.00007 0.00314 -0.00185
Se1 0.00005 -0.00047 0.00120
Se2 0.00002 -0.00044 0.00038
Se3 0.00012 0.00357 0.00318
Se4 0.00051 -0.03272 0.01360
Se5 0.00002 0.00049 0.00047
Se6 -0.00004 0.00023 -0.00114
Se7 -0.00058 -0.01800 -0.01561
Se8 0.00002 0.00008 0.00058
Se9 -0.00006 -0.00197 -0.00164
Se10 0.00083 -0.01329 0.02160
Se11 -0.00002 0.00071 -0.00047
Se12 -0.00009 0.00043 -0.00242

Fe3 moved by -0.00058 -0.00108 0.01495
F1 -0.00001 -0.00003 -0.00060
Si1 0.00003 -0.00062 0.00086
Si2 0.00003 -0.00140 0.00042
Si3 0.00002 0.00002 0.00038
Si4 -0.00004 0.00064 -0.00076
Fe1 0.00021 -0.00668 0.00893
Fe2 0.00023 0.00250 0.00597
Fe3 0.00404 0.04074 -0.12684
Se1 0.00004 -0.00019 0.00115
Se2 0.00081 0.02366 0.03925
Se3 0.00001 -0.00058 0.00047
Se4 0.00018 -0.00163 0.00182
Se5 0.00012 0.00181 0.00215
Se6 -0.00008 0.00061 -0.00206
Se7 -0.00251 -0.03529 0.05021
Se8 0.00002 0.00015 0.00053
Se9 -0.00301 -0.02592 0.02056
Se10 0.00001 0.00113 0.00025
Se11 -0.00002 0.00044 -0.00056
Se12 -0.00008 0.00067 -0.00215

Fe3 moved by 0.00058 0.00108 -0.01495
F1 0.00000 -0.00059 0.00030
Si1 0.00005 -0.00042 0.00135
Si2 0.00002 0.00147 0.00079
Si3 -0.00003 -0.00066 -0.00074
Si4 -0.00016 0.00000 -0.00478
Fe1 -0.00028 0.00514 -0.00986
Fe2 -0.00024 -0.00054 -0.00618
Fe3 -0.00439 -0.04418 0.12411
Se1 0.00006 -0.00032 0.00148
Se2 -0.00064 -0.02081 -0.03522
Se3 0.00009 -0.00078 0.00201
Se4 -0.00005 0.00050 0.00234
Se5 -0.00012 -0.00051 -0.00234
Se6 -0.00007 0.00076 -0.00181
Se7 0.00252 0.04312 -0.06223
Se8 0.00002 0.00012 0.00043
Se9 0.00317 0.01432 -0.01110
Se10 0.00018 0.00238 0.00464
Se11 -0.00002 0.00083 -0.00053
Se12 -0.00011 0.00017 -0.00265

Fe3 moved by -0.00001 0.01500 -0.00010
F1 -0.00002 0.00050 -0.00050
Si1 0.00001 -0.00085 0.00024
Si2 -0.00001 -0.00173 -0.00026
Si3 0.00000 -0.00022 -0.00008
Si4 -0.00007 0.00273 -0.00193
Fe1 -0.00029 -0.01112 -0.00766
Fe2 -0.00006 -0.00240 -0.00160
Fe3 0.00131 -0.11965 0.03338
Se1 0.00005 -0.00001 0.00146
Se2 0.00104 0.02883 0.02768
Se3 0.00001 -0.00090 0.00023
Se4 0.00011 0.00055 0.00308
Se5 0.00003 0.00291 0.00074
Se6 -0.00007 0.00072 -0.00195
Se7 -0.00154 0.03743 -0.04048
Se8 0.00003 0.00018 0.00075
Se9 -0.00059 0.06033 -0.01488
Se10 0.00014 0.00139 0.00364
Se11 -0.00001 0.00054 -0.00025
Se12 -0.00006 0.00075 -0.00160

Fe3 moved by 0.00001 -0.01500 0.00010
F1 0.00001 -0.00110 0.00029
Si1 0.00007 -0.00027 0.00174
Si2 0.00004 0.00162 0.00104
Si3 -0.00001 -0.00040 -0.00029
Si4 -0.00013 -0.00213 -0.00360
Fe1 0.00025 0.01036 0.00689
Fe2 0.00005 0.00433 0.00141
Fe3 -0.00142 0.12119 -0.03631
Se1 0.00005 -0.00044 0.00121
Se2 -0.00092 -0.02758 -0.02488
Se3 0.00009 -0.00044 0.00227
Se4 0.00003 -0.00167 0.00105
Se5 -0.00002 -0.00169 -0.00057
Se6 -0.00007 0.00065 -0.00190
Se7 0.00112 -0.03172 0.02924
Se8 0.00001 0.00010 0.00028
Se9 0.00096 -0.07377 0.02479
Se10 0.00005 0.00213 0.00119
Se11 -0.00003 0.00071 -0.00076
Se12 -0.00012 0.00011 -0.00308

Se1 moved by -0.00058 -0.00108 0.01495
F1 0.00002 -0.00018 0.00060
Si1 0.00037 0.00265 0.02792
Si2 -0.00006 -0.00110 -0.00197
Si3 0.00435 -0.04538 0.13273
Si4 -0.00017 0.00064 -0.00443
Fe1 -0.00005 -0.00006 -0.00099
Fe2 -0.00003 0.00100 -0.00088
Fe3 -0.00003 -0.00010 -0.00081
Se1 -0.00556 0.04870 -0.17817
Se2 0.00004 0.00036 0.00083
Se3 0.00009 -0.00032 0.00212
Se4 0.00012 -0.00046 0.00342
Se5 0.00006 0.00079 0.00169
Se6 0.00023 -0.00369 0.01102
Se7 -0.00018 0.00304 -0.00465
Se8 -0.00017 0.01401 0.00045
Se9 0.00017 -0.00552 0.00439
Se10 0.00011 0.00104 0.00342
Se11 0.00064 -0.01652 0.00169
Se12 0.00004 0.00108 0.00164

Se1 moved by 0.00058 0.00108 -0.01495
F1 -0.00003 -0.00041 -0.00077
Si1 -0.00029 -0.00343 -0.02552
Si2 0.00007 0.00093 0.00251
Si3 -0.00392 0.04086 -0.12428
Si4 -0.00004 -0.00001 -0.00111
Fe1 0.00000 -0.00065 0.00038
Fe2 0.00002 0.00075 0.00046
Fe3 -0.00002 -0.00032 -0.00049
Se1 0.00516 -0.04552 0.17147
Se2 0.00003 0.00043 0.00072
Se3 0.00001 -0.00102 0.00035
Se4 0.00001 -0.00068 0.00061
Se5 -0.00005 0.00043 -0.00140
Se6 -0.00035 0.00508 -0.01450
Se7 -0.00020 0.00266 -0.00532
Se8 0.00022 -0.01375 0.00057
Se9 0.00015 -0.00531 0.00389
Se10 0.00008 0.00247 0.00153
Se11 -0.00066 0.01770 -0.00275
Se12 -0.00022 -0.00020 -0.00637

Se1 moved by -0.00001 0.01500 -0.00010
F1 0.00004 0.00020 0.00116
Si1 0.00060 0.13606 0.01732
Si2 -0.00018 -0.00127 -0.00469
Si3 -0.00170 0.04422 -0.04457
Si4 -0.00008 -0.00041 -0.00217
Fe1 -0.00007 -0.00013 -0.00153
Fe2 0.00000 0.00112 -0.00004
Fe3 -0.00002 0.00000 -0.00056
Se1 0.00139 -0.21208 0.03447
Se2 0.00004 0.00048 0.00088
Se3 0.00004 -0.00034 0.00100
Se4 0.00005 -0.00052 0.00147
Se5 0.00009 0.00083 0.00239
Se6 0.00019 -0.00482 0.00500
Se7 -0.00019 0.00287 -0.00515
Se8 0.00015 0.01048 0.00402
Se9 0.00018 -0.00548 0.00466
Se10 0.00010 0.00190 0.00259
Se11 -0.00064 0.02612 -0.01674
Se12 0.00002 0.00077 0.00050

Se1 moved by 0.00001 -0.01500 0.00010
F1 -0.00005 -0.00078 -0.00133
Si1 -0.00059 -0.14745 -0.01723
Si2 0.00020 0.00108 0.00527
Si3 0.00174 -0.04482 0.04545
Si4 -0.00012 0.00103 -0.00330
Fe1 0.00003 -0.00059 0.00093
Fe2 -0.00001 0.00062 -0.00037
Fe3 -0.00003 -0.00043 -0.00074
Se1 -0.00127 0.22222 -0.03110
Se2 0.00003 0.00032 0.00067
Se3 0.00006 -0.00103 0.00144
Se4 0.00008 -0.00061 0.00249
Se5 -0.00008 0.00040 -0.00212
Se6 -0.00035 0.00625 -0.00908
Se7 -0.00018 0.00282 -0.00482
Se8 -0.00011 -0.01016 -0.00315
Se9 0.00014 -0.00533 0.00361
Se10 0.00009 0.00163 0.00236
Se11 0.00062 -0.02532 0.01615
Se12 -0.00019 0.00015 -0.00512

Se2 moved by -0.00058 -0.00108 0.01495
F1 0.00015 -0.00166 0.00354
Si1 0.00003 -0.00072 0.00070
Si2 0.00002 0.00320 0.00092
Si3 -0.00001 -0.00035 -0.00024
Si4 -0.00009 0.00026 -0.00271
Fe1 -0.00337 -0.02380 0.01674
Fe2 -0.00002 0.00122 0.00027
Fe3 0.00065 0.02328 0.03556
Se1 0.00005 -0.00014 0.00138
Se2 0.00244 0.00226 -0.07026
Se3 0.00006 -0.00069 0.00124
Se4 0.00005 -0.00038 0.00215
Se5 0.00023 -0.00974 0.00329
Se6 -0.00007 0.00071 -0.00189
Se7 -0.00023 0.00850 -0.00236
Se8 0.00002 0.00017 0.00056
Se9 0.00010 -0.00436 0.01149
Se10 0.00010 0.00160 0.00270
Se11 -0.00001 0.00065 -0.00037
Se12 -0.00011 -0.00002 -0.00271

Se2 moved by 0.00058 0.00108 -0.01495
F1 -0.00016 0.00107 -0.00368
Si1 0.00005 -0.00036 0.00141
Si2 0.00002 -0.00326 0.00011
Si3 0.00000 -0.00026 -0.00008
Si4 -0.00011 0.00039 -0.00282
Fe1 0.00312 0.02250 -0.01779
Fe2 0.00000 0.00054 -0.00069
Fe3 -0.00081 -0.02550 -0.03919
Se1 0.00005 -0.00034 0.00124
Se2 -0.00208 0.00088 0.07429
Se3 0.00004 -0.00068 0.00125
Se4 0.00008 -0.00071 0.00188
Se5 -0.00022 0.01087 -0.00321
Se6 -0.00008 0.00065 -0.00199
Se7 -0.00015 -0.00273 -0.00789
Se8 0.00002 0.00010 0.00042
Se9 0.00023 -0.00654 -0.00283
Se10 0.00009 0.00189 0.00230
Se11 -0.00003 0.00060 -0.00069
Se12 -0.00007 0.00087 -0.00204

Se2 moved by -0.00001 0.01500 -0.00010
F1 0.00005 -0.00037 0.00135
Si1 0.00003 -0.00069 0.00070
Si2 -0.00002 0.00245 -0.00042
Si3 0.00000 -0.00022 -0.00005
Si4 -0.00010 0.00012 -0.00259
Fe1 -0.00063 0.05882 -0.01571
Fe2 0.00003 0.00173 0.00088
Fe3 0.00085 0.02777 0.02263
Se1 0.00005 -0.00014 0.00130
Se2 -0.00017 -0.10268 -0.00580
Se3 0.00005 -0.00061 0.00118
Se4 0.00007 -0.00144 0.00223
Se5 -0.00014 0.01165 -0.00365
Se6 -0.00007 0.00068 -0.00190
Se7 -0.00034 0.00184 -0.00902
Se8 0.00002 0.00014 0.00058
Se9 0.00030 -0.00149 0.00809
Se10 0.00008 0.00177 0.00214
Se11 -0.00002 0.00056 -0.00042
Se12 -0.00006 0.00011 -0.00151

Se2 moved by 0.00001 -0.01500 0.00010
F1 -0.00006 -0.00016 -0.00160
Si1 0.00005 -0.00046 0.00123
Si2 0.00004 -0.00275 0.00117
Si3 -0.00001 -0.00037 -0.00029
Si4 -0.00011 0.00052 -0.00294
Fe1 0.00065 -0.06263 0.01664
Fe2 -0.00005 0.00006 -0.00127
Fe3 -0.00095 -0.02861 -0.02555
Se1 0.00005 -0.00030 0.00136
Se2 0.00022 0.10754 0.00695
Se3 0.00005 -0.00075 0.00132
Se4 0.00006 0.00031 0.00181
Se5 0.00017 -0.01047 0.00432
Se6 -0.00007 0.00069 -0.00195
Se7 -0.00004 0.00400 -0.00102
Se8 0.00002 0.00015 0.00047
Se9 0.00001 -0.00997 0.00021
Se10 0.00011 0.00172 0.00286
Se11 -0.00002 0.00068 -0.00058
Se12 -0.00012 0.00080 -0.00312

Se3 moved by -0.00058 -0.00108 0.01495
F1 0.00000 -0.00029 0.00009
Si1 0.00002 -0.00011 0.00087
Si2 -0.00001 -0.00028 -0.00029
Si3 -0.00013 -0.00130 -0.00294
Si4 -0.00479 -0.07402 0.12156
Fe1 -0.00002 -0.00010 -0.00016
Fe2 0.00004 -0.00068 0.00207
Fe3 -0.00007 -0.00122 -0.00150
Se1 0.00009 -0.00047 0.00216
Se2 0.00004 0.00032 0.00076
Se3 0.00484 0.07253 -0.15073
Se4 0.00048 0.00153 0.02387
Se5 0.00001 0.00063 0.00047
Se6 0.00018 -0.00077 0.00175
Se7 -0.00012 0.00305 -0.00362
Se8 0.00003 0.00012 0.00083
Se9 0.00015 -0.00418 0.00369
Se10 -0.00070 0.00242 0.00319
Se11 0.00002 0.00231 0.00003
Se12 -0.00008 0.00050 -0.00209

Se3 moved by 0.00058 0.00108 -0.01495
F1 -0.00001 -0.00031 -0.00032
Si1 0.00005 -0.00102 0.00110
Si2 0.00004 0.00015 0.00107
Si3 0.00013 0.00072 0.00263
Si4 0.00374 0.07203 -0.12543
Fe1 -0.00002 -0.00062 -0.00039
Fe2 -0.00005 0.00256 -0.00229
Fe3 0.00002 0.00079 0.00020
Se1 0.00001 0.00001 0.00048
Se2 0.00002 0.00047 0.00079
Se3 -0.00386 -0.07157 0.15128
Se4 -0.00037 -0.00259 -0.01947
Se5 -0.00001 0.00058 -0.00028
Se6 -0.00033 0.00216 -0.00569
Se7 -0.00026 0.00265 -0.00637
Se8 0.00001 0.00017 0.00020
Se9 0.00017 -0.00665 0.00457
Se10 0.00087 0.00119 0.00159
Se11 -0.00006 -0.00110 -0.00105
Se12 -0.00010 0.00037 -0.00260

Se3 moved by -0.00001 0.01500 -0.00010
F1 -0.00001 -0.00031 -0.00013
Si1 0.00004 -0.00095 0.00114
Si2 0.00002 -0.00001 0.00049
Si3 -0.00002 -0.00065 -0.00065
Si4 -0.00256 0.05165 -0.06723
Fe1 -0.00002 -0.00046 -0.00038
Fe2 -0.00008 -0.00332 -0.00216
Fe3 -0.00002 -0.00044 -0.00056
Se1 0.00006 0.00013 0.00171
Se2 0.00003 0.00047 0.00077
Se3 0.00262 -0.08091 0.06840
Se4 0.00046 -0.00203 0.01245
Se5 0.00000 0.00061 0.00002
Se6 -0.00007 0.00499 -0.00186
Se7 -0.00022 0.00321 -0.00573
Se8 0.00001 0.00023 0.00034
Se9 0.00017 -0.00562 0.00446
Se10 -0.00033 0.03196 -0.00857
Se11 -0.00001 0.00103 -0.00013
Se12 -0.00009 0.00042 -0.00237

Se3 moved by 0.00001 -0.01500 0.00010
F1 0.00000 -0.00028 -0.00009
Si1 0.00003 -0.00020 0.00083
Si2 0.00001 -0.00013 0.00027
Si3 0.00001 0.00002 0.00027
Si4 0.00239 -0.05011 0.06270
Fe1 -0.00002 -0.00026 -0.00017
Fe2 0.00006 0.00507 0.00170
Fe3 -0.00003 0.00002 -0.00073
Se1 0.00004 -0.00057 0.00097
Se2 0.00003 0.00033 0.00077
Se3 -0.00255 0.07880 -0.06685
Se4 -0.00033 0.00082 -0.00854
Se5 0.00001 0.00061 0.00018
Se6 -0.00008 -0.00359 -0.00210
Se7 -0.00016 0.00250 -0.00426
Se8 0.00003 0.00006 0.00069
Se9 0.00014 -0.00523 0.00380
Se10 0.00053 -0.02855 0.01374
Se11 -0.00003 0.00023 -0.00087
Se12 -0.00009 0.00046 -0.00231

Se4 moved by -0.00058 -0.00108 0.01495
F1 0.00001 -0.00029 0.00017
Si1 0.00003 0.00029 0.00077
Si2 -0.00002 -0.00025 -0.00041
Si3 -0.00019 -0.00148 -0.00486
Si4 0.00381 0.02767 0.12147
Fe1 -0.00002 -0.00043 -0.00072
Fe2 -0.00153 -0.01211 0.02153
Fe3 0.00009 0.00069 -0.00080
Se1 0.00010 -0.00073 0.00269
Se2 0.00002 0.00066 0.00091
Se3 0.00050 0.00992 0.02325
Se4 -0.00311 -0.03032 -0.17021
Se5 0.00003 0.00053 0.00051
Se6 0.00001 0.00032 -0.00031
Se7 -0.00036 0.00834 -0.00268
Se8 0.00004 0.00003 0.00101
Se9 0.00017 -0.00625 0.00764
Se10 0.00048 0.00110 0.00172
Se11 0.00001 0.00180 0.00030
Se12 -0.00008 0.00052 -0.00197

Se4 moved by 0.00058 0.00108 -0.01495
F1 -0.00002 -0.00030 -0.00039
Si1 0.00005 -0.00142 0.00121
Si2 0.00005 0.00011 0.00118
Si3 0.00018 0.00087 0.00451
Si4 -0.00436 -0.03080 -0.13387
Fe1 -0.00002 -0.00027 0.00019
Fe2 0.00171 0.01431 -0.02171
Fe3 -0.00014 -0.00117 -0.00057
Se1 0.00000 0.00028 -0.00003
Se2 0.00005 0.00012 0.00062
Se3 -0.00040 -0.01147 -0.02133
Se4 0.00343 0.03263 0.18154
Se5 -0.00002 0.00069 -0.00032
Se6 -0.00016 0.00106 -0.00355
Se7 -0.00003 -0.00256 -0.00733
Se8 0.00000 0.00025 0.00002
Se9 0.00014 -0.00456 0.00069
Se10 -0.00031 0.00244 0.00316
Se11 -0.00005 -0.00055 -0.00131
Se12 -0.00010 0.00035 -0.00271

Se4 moved by -0.00001 0.01500 -0.00010
F1 0.00000 -0.00030 -0.00002
Si1 0.00003 -0.00062 0.00086
Si2 0.00000 -0.00016 0.00008
Si3 -0.00002 -0.00054 -0.00045
Si4 0.00126 0.02358 0.03350
Fe1 -0.00001 -0.00005 0.00002
Fe2 -0.00061 0.03283 -0.01595
Fe3 -0.00006 0.00083 -0.00162
Se1 0.00005 -0.00018 0.00144
Se2 0.00004 -0.00046 0.00088
Se3 0.00012 -0.00207 0.00313
Se4 -0.00124 -0.08729 -0.03354
Se5 0.00000 0.00065 0.00011
Se6 -0.00006 0.00085 -0.00165
Se7 0.00001 0.01089 0.00045
Se8 0.00002 0.00016 0.00057
Se9 0.00018 -0.00216 0.00478
Se10 0.00038 0.02298 0.01016
Se11 -0.00002 0.00060 -0.00047
Se12 -0.00009 0.00045 -0.00226

Se4 moved by 0.00001 -0.01500 0.00010
F1 -0.00001 -0.00029 -0.00020
Si1 0.00004 -0.00051 0.00111
Si2 0.00002 0.00002 0.00069
Si3 0.00000 -0.00007 0.00007
Si4 -0.00151 -0.02312 -0.04023
Fe1 -0.00003 -0.00071 -0.00059
Fe2 0.00057 -0.02924 0.01468
Fe3 0.00002 -0.00137 0.00036
Se1 0.00005 -0.00028 0.00123
Se2 0.00003 0.00129 0.00067
Se3 -0.00002 0.00090 -0.00051
Se4 0.00145 0.08457 0.03968
Se5 0.00000 0.00058 0.00008
Se6 -0.00008 0.00051 -0.00219
Se7 -0.00039 -0.00518 -0.01039
Se8 0.00002 0.00013 0.00046
Se9 0.00014 -0.00871 0.00357
Se10 -0.00020 -0.01959 -0.00553
Se11 -0.00002 0.00065 -0.00054
Se12 -0.00009 0.00042 -0.00242

Se5 moved by -0.00058 -0.00108 0.01495
F1 0.00031 0.00606 -0.00128
Si1 -0.00030 -0.00336 -0.00804
Si2 0.00296 0.06206 0.10643
Si3 -0.00002 0.00087 -0.00066
Si4 -0.00013 0.00071 -0.00347
Fe1 -0.00112 -0.02766 0.03793
Fe2 -0.00003 0.00050 -0.00083
Fe3 0.00009 0.00027 0.00142
Se1 0.00011 0.00201 0.00300
Se2 0.00028 -0.00415 0.00448
Se3 0.00006 -0.00076 0.00161
Se4 0.00009 -0.00054 0.00245
Se5 -0.00263 -0.04248 -0.16825
Se6 -0.00004 0.00058 -0.00113
Se7 -0.00015 0.00207 -0.00413
Se8 0.00011 0.00033 0.00341
Se9 0.00031 -0.00669 0.00710
Se10 0.00011 0.00145 0.00281
Se11 0.00010 -0.00014 0.00278
Se12 -0.00011 0.00887 0.01440

Se5 moved by 0.00058 0.00108 -0.01495
F1 -0.00031 -0.00661 0.00095
Si1 0.00038 0.00226 0.01010
Si2 -0.00264 -0.05780 -0.10078
Si3 0.00001 -0.00151 0.00030
Si4 -0.00007 -0.00006 -0.00207
Fe1 0.00132 0.02788 -0.03953
Fe2 0.00002 0.00128 0.00044
Fe3 -0.00015 -0.00073 -0.00302
Se1 -0.00001 -0.00248 -0.00039
Se2 -0.00020 0.00532 -0.00281
Se3 0.00004 -0.00060 0.00088
Se4 0.00004 -0.00057 0.00160
Se5 0.00211 0.03785 0.16431
Se6 -0.00010 0.00079 -0.00272
Se7 -0.00023 0.00374 -0.00598
Se8 -0.00007 -0.00006 -0.00242
Se9 0.00000 -0.00432 0.00137
Se10 0.00009 0.00204 0.00217
Se11 -0.00014 0.00142 -0.00382
Se12 -0.00007 -0.00783 -0.01857

Se5 moved by -0.00001 0.01500 -0.00010
F1 0.00053 0.01490 0.01410
Si1 -0.00001 -0.00113 -0.00023
Si2 0.00249 0.07277 0.06674
Si3 0.00000 -0.00009 0.00000
Si4 -0.00010 0.00031 -0.00273
Fe1 -0.00102 0.03499 -0.02644
Fe2 0.00000 0.00099 -0.00007
Fe3 0.00003 0.00209 0.00065
Se1 0.00006 -0.00003 0.00151
Se2 -0.00034 0.01151 -0.00890
Se3 0.00005 -0.00068 0.00127
Se4 0.00006 -0.00053 0.00194
Se5 -0.00182 -0.12894 -0.04958
Se6 -0.00007 0.00066 -0.00188
Se7 -0.00021 0.00271 -0.00555
Se8 0.00003 0.00027 0.00090
Se9 0.00033 -0.00744 0.00878
Se10 0.00010 0.00175 0.00245
Se11 0.00000 0.00054 -0.00007
Se12 -0.00011 -0.00465 -0.00288

Se5 moved by 0.00001 -0.01500 0.00010
F1 -0.00052 -0.01501 -0.01393
Si1 0.00008 0.00000 0.00221
Si2 -0.00235 -0.07202 -0.06291
Si3 -0.00001 -0.00052 -0.00034
Si4 -0.00010 0.00033 -0.00281
Fe1 0.00095 -0.03571 0.02499
Fe2 -0.00001 0.00075 -0.00036
Fe3 -0.00007 -0.00253 -0.00198
Se1 0.00004 -0.00042 0.00114
Se2 0.00040 -0.01054 0.01027
Se3 0.00005 -0.00068 0.00122
Se4 0.00007 -0.00060 0.00210
Se5 0.00174 0.12864 0.04746
Se6 -0.00007 0.00071 -0.00198
Se7 -0.00017 0.00299 -0.00440
Se8 0.00000 0.00002 0.00013
Se9 -0.00002 -0.00339 -0.00052
Se10 0.00010 0.00176 0.00253
Se11 -0.00004 0.00071 -0.00095
Se12 -0.00007 0.00550 -0.00185

Se6 moved by -0.00058 -0.00108 0.01495
F1 0.00001 -0.00042 0.00025
Si1 0.00003 -0.00680 0.00482
Si2 -0.00003 -0.00023 -0.00079
Si3 -0.00413 0.05954 0.13546
Si4 -0.00020 0.00180 -0.00435
Fe1 -0.00003 -0.00023 -0.00066
Fe2 -0.00003 0.00003 -0.00102
Fe3 -0.00003 -0.00024 -0.00077
Se1 0.00036 0.00724 0.01470
Se2 0.00004 0.00042 0.00082
Se3 0.00032 -0.00084 0.00510
Se4 0.00015 -0.00029 0.00370
Se5 0.00004 0.00066 0.00091
Se6 0.00404 -0.06427 -0.15825
Se7 -0.00019 0.00306 -0.00495
Se8 -0.00019 0.00195 -0.00055
Se9 0.00016 -0.00543 0.00431
Se10 0.00005 0.00071 0.00522
Se11 -0.00029 0.00292 -0.00210
Se12 -0.00007 0.00039 -0.00185

Se6 moved by 0.00058 0.00108 -0.01495
F1 -0.00002 -0.00017 -0.00047
Si1 0.00004 0.00577 -0.00289
Si2 0.00006 0.00009 0.00154
Si3 0.00499 -0.06244 -0.13697
Si4 -0.00001 -0.00111 -0.00124
Fe1 -0.00001 -0.00049 0.00011
Fe2 0.00002 0.00167 0.00056
Fe3 -0.00002 -0.00019 -0.00054
Se1 -0.00026 -0.00774 -0.01253
Se2 0.00003 0.00037 0.00072
Se3 -0.00020 -0.00051 -0.00252
Se4 -0.00002 -0.00083 0.00037
Se5 -0.00003 0.00055 -0.00071
Se6 -0.00508 0.06793 0.15582
Se7 -0.00018 0.00264 -0.00499
Se8 0.00024 -0.00169 0.00159
Se9 0.00015 -0.00539 0.00394
Se10 0.00014 0.00276 -0.00016
Se11 0.00026 -0.00171 0.00120
Se12 -0.00011 0.00049 -0.00283

Se6 moved by -0.00001 0.01500 -0.00010
F1 0.00000 -0.00017 -0.00009
Si1 -0.00014 0.00795 -0.00359
Si2 0.00001 -0.00023 0.00035
Si3 0.00237 0.05663 0.06327
Si4 -0.00007 -0.00041 -0.00195
Fe1 -0.00002 -0.00036 -0.00025
Fe2 -0.00001 0.00134 -0.00016
Fe3 -0.00002 -0.00018 -0.00073
Se1 -0.00013 -0.00581 -0.00351
Se2 0.00003 0.00039 0.00080
Se3 0.00001 0.00359 0.00009
Se4 0.00005 -0.00040 0.00163
Se5 0.00000 0.00058 0.00000
Se6 -0.00270 -0.07238 -0.07233
Se7 -0.00018 0.00282 -0.00477
Se8 0.00009 -0.00171 0.00226
Se9 0.00016 -0.00543 0.00410
Se10 0.00012 0.00233 0.00305
Se11 0.00053 0.01093 0.01413
Se12 -0.00009 0.00052 -0.00230

Se6 moved by 0.00001 -0.01500 0.00010
F1 0.00000 -0.00043 -0.00012
Si1 0.00021 -0.00915 0.00560
Si2 0.00001 0.00008 0.00039
Si3 -0.00239 -0.05590 -0.06399
Si4 -0.00013 0.00099 -0.00353
Fe1 -0.00002 -0.00035 -0.00030
Fe2 -0.00001 0.00042 -0.00028
Fe3 -0.00002 -0.00025 -0.00058
Se1 0.00023 0.00542 0.00628
Se2 0.00003 0.00040 0.00074
Se3 0.00010 -0.00498 0.00247
Se4 0.00008 -0.00073 0.00237
Se5 0.00001 0.00063 0.00022
Se6 0.00257 0.07272 0.06887
Se7 -0.00019 0.00287 -0.00516
Se8 -0.00005 0.00201 -0.00125
Se9 0.00016 -0.00538 0.00414
Se10 0.00008 0.00116 0.00195
Se11 -0.00058 -0.00990 -0.01543
Se12 -0.00009 0.00035 -0.00238

Se7 moved by -0.00058 -0.00108 0.01495
F1 -0.00002 -0.00020 -0.00053
Si1 0.00007 -0.00025 0.00175
Si2 0.00003 -0.00048 0.00065
Si3 -0.00004 -0.00097 -0.00116
Si4 -0.00029 0.00205 -0.00520
Fe1 0.00042 0.00613 0.00964
Fe2 0.00012 0.01022 0.01376
Fe3 -0.00271 -0.03781 0.05674
Se1 0.00007 -0.00042 0.00174
Se2 -0.00002 -0.00340 0.00308
Se3 0.00012 -0.00143 0.00253
Se4 -0.00009 0.00408 0.00458
Se5 0.00004 0.00003 0.00094
Se6 -0.00007 0.00091 -0.00187
Se7 0.00235 0.02084 -0.09447
Se8 0.00001 0.00012 0.00035
Se9 -0.00042 -0.00291 -0.00753
Se10 0.00058 0.00210 0.01839
Se11 -0.00002 0.00101 -0.00061
Se12 -0.00010 0.00038 -0.00278

Se7 moved by 0.00058 0.00108 -0.01495
F1 0.00001 -0.00042 0.00027
Si1 0.00001 -0.00078 0.00041
Si2 0.00001 0.00048 0.00040
Si3 0.00001 0.00009 0.00029
Si4 0.00008 -0.00092 -0.00035
Fe1 -0.00048 -0.00733 -0.01092
Fe2 -0.00014 -0.00869 -0.01400
Fe3 0.00231 0.03579 -0.05606
Se1 0.00004 -0.00008 0.00110
Se2 0.00010 0.00434 -0.00108
Se3 -0.00002 0.00004 -0.00007
Se4 0.00026 -0.00551 -0.00003
Se5 -0.00004 0.00114 -0.00095
Se6 -0.00007 0.00051 -0.00193
Se7 -0.00235 -0.01101 0.08103
Se8 0.00003 0.00016 0.00066
Se9 0.00074 -0.00991 0.01794
Se10 -0.00040 0.00122 -0.01439
Se11 -0.00001 0.00040 -0.00038
Se12 -0.00008 0.00047 -0.00194

Se7 moved by -0.00001 0.01500 -0.00010
F1 0.00001 -0.00052 0.00031
Si1 0.00003 -0.00058 0.00076
Si2 0.00000 0.00045 0.00000
Si3 -0.00003 -0.00050 -0.00077
Si4 -0.00021 -0.00068 -0.00551
Fe1 -0.00015 -0.00077 -0.00366
Fe2 0.00094 0.02191 0.02499
Fe3 -0.00143 0.03441 -0.03748
Se1 0.00006 -0.00020 0.00153
Se2 0.00025 -0.00057 0.00637
Se3 0.00006 -0.00032 0.00147
Se4 0.00029 0.00748 0.00804
Se5 -0.00003 0.00045 -0.00079
Se6 -0.00006 0.00066 -0.00171
Se7 0.00027 -0.06535 0.00630
Se8 0.00002 0.00015 0.00063
Se9 0.00012 -0.00029 0.00320
Se10 -0.00004 0.00309 -0.00111
Se11 -0.00001 0.00076 -0.00032
Se12 -0.00009 0.00040 -0.00222

Se7 moved by 0.00001 -0.01500 0.00010
F1 -0.00002 -0.00009 -0.00054
Si1 0.00005 -0.00052 0.00128
Si2 0.00003 -0.00053 0.00087
Si3 0.00001 -0.00014 0.00036
Si4 0.00000 0.00131 -0.00005
Fe1 0.00010 -0.00010 0.00291
Fe2 -0.00098 -0.02023 -0.02613
Fe3 0.00142 -0.03470 0.03708
Se1 0.00004 -0.00026 0.00114
Se2 -0.00017 0.00146 -0.00474
Se3 0.00004 -0.00103 0.00104
Se4 -0.00016 -0.00860 -0.00405
Se5 0.00003 0.00074 0.00091
Se6 -0.00008 0.00071 -0.00214
Se7 -0.00067 0.07164 -0.01697
Se8 0.00001 0.00014 0.00039
Se9 0.00022 -0.01111 0.00579
Se10 0.00023 0.00035 0.00604
Se11 -0.00003 0.00051 -0.00070
Se12 -0.00010 0.00046 -0.00249

Se8 moved by -0.00058 -0.00108 0.01495
F1 0.00005 -0.00165 0.00200
Si1 -0.00486 0.06030 0.13720
Si2 -0.00014 -0.00037 -0.00562
Si3 0.00000 -0.00655 0.00381
Si4 -0.00012 0.00076 -0.00335
Fe1 -0.00008 0.00004 -0.00178
Fe2 -0.00001 0.00080 -0.00037
Fe3 -0.00002 0.00001 -0.00059
Se1 -0.00018 0.00260 0.00041
Se2 0.00004 0.00045 0.00084
Se3 0.00006 -0.00086 0.00155
Se4 0.00008 -0.00050 0.00252
Se5 0.00009 0.00100 0.00300
Se6 -0.00029 0.00257 -0.00300
Se7 -0.00019 0.00297 -0.00512
Se8 0.00515 -0.06667 -0.15507
Se9 0.00018 -0.00550 0.00475
Se10 0.00009 0.00153 0.00250
Se11 0.00038 0.00793 0.01455
Se12 -0.00024 0.00114 0.00178

Se8 moved by 0.00058 0.00108 -0.01495
F1 -0.00006 0.00109 -0.00227
Si1 0.00408 -0.05911 -0.13397
Si2 0.00016 0.00021 0.00651
Si3 -0.00001 0.00587 -0.00412
Si4 -0.00008 -0.00011 -0.00219
Fe1 0.00004 -0.00077 0.00126
Fe2 0.00000 0.00093 -0.00008
Fe3 -0.00002 -0.00045 -0.00073
Se1 0.00027 -0.00305 0.00212
Se2 0.00003 0.00035 0.00071
Se3 0.00004 -0.00050 0.00094
Se4 0.00005 -0.00062 0.00151
Se5 -0.00009 0.00021 -0.00286
Se6 0.00014 -0.00118 -0.00087
Se7 -0.00018 0.00273 -0.00482
Se8 -0.00425 0.06468 0.15455
Se9 0.00013 -0.00532 0.00349
Se10 0.00010 0.00198 0.00248
Se11 -0.00042 -0.00665 -0.01510
Se12 0.00007 -0.00028 -0.00655

Se8 moved by -0.00001 0.01500 -0.00010
F1 0.00001 0.00084 0.00023
Si1 0.00242 0.05433 0.06470
Si2 0.00001 -0.00101 0.00028
Si3 -0.00019 0.00805 -0.00485
Si4 -0.00010 0.00013 -0.00264
Fe1 -0.00003 -0.00039 -0.00056
Fe2 -0.00001 0.00094 -0.00020
Fe3 -0.00002 -0.00018 -0.00063
Se1 0.00061 0.01027 0.01617
Se2 0.00003 0.00039 0.00080
Se3 0.00005 -0.00059 0.00123
Se4 0.00006 -0.00055 0.00190
Se5 0.00001 0.00073 0.00030
Se6 -0.00001 -0.00119 -0.00022
Se7 -0.00019 0.00285 -0.00499
Se8 -0.00260 -0.06906 -0.06969
Se9 0.00016 -0.00540 0.00421
Se10 0.00010 0.00178 0.00256
Se11 -0.00023 -0.00481 -0.00607
Se12 -0.00010 0.00287 -0.00252

Se8 moved by 0.00001 -0.01500 0.00010
F1 -0.00002 -0.00150 -0.00045
Si1 -0.00233 -0.05680 -0.06240
Si2 0.00001 0.00095 0.00041
Si3 0.00017 -0.00858 0.00448
Si4 -0.00011 0.00051 -0.00290
Fe1 -0.00001 -0.00032 0.00001
Fe2 -0.00001 0.00080 -0.00025
Fe3 -0.00002 -0.00025 -0.00067
Se1 -0.00050 -0.01052 -0.01323
Se2 0.00003 0.00040 0.00074
Se3 0.00005 -0.00077 0.00126
Se4 0.00007 -0.00057 0.00213
Se5 0.00000 0.00048 -0.00007
Se6 -0.00014 0.00254 -0.00362
Se7 -0.00019 0.00284 -0.00495
Se8 0.00262 0.07050 0.07028
Se9 0.00015 -0.00541 0.00404
Se10 0.00009 0.00173 0.00242
Se11 0.00019 0.00600 0.00497
Se12 -0.00008 -0.00203 -0.00218

Se9 moved by -0.00058 -0.00108 0.01495
F1 0.00003 -0.00019 0.00064
Si1 -0.00003 -0.00123 -0.00084
Si2 -0.00009 -0.00069 -0.00039
Si3 -0.00001 -0.00017 -0.00035
Si4 -0.00003 -0.00003 -0.00079
Fe1 0.00101 0.02756 0.04291
Fe2 0.00042 0.00723 0.01036
Fe3 -0.00305 -0.02442 0.01418
Se1 0.00006 0.00025 0.00162
Se2 -0.00001 0.00436 0.00865
Se3 0.00004 -0.00036 0.00073
Se4 0.00009 -0.00022 0.00558
Se5 0.00016 0.00546 0.00313
Se6 -0.00007 0.00068 -0.00175
Se7 -0.00079 0.00163 -0.01911
Se8 0.00004 0.00022 0.00109
Se9 0.00236 -0.02327 -0.06256
Se10 -0.00008 0.00182 -0.00246
Se11 0.00001 0.00053 0.00020
Se12 -0.00007 0.00085 -0.00084

Se9 moved by 0.00058 0.00108 -0.01495
F1 -0.00005 -0.00045 -0.00104
Si1 0.00013 0.00029 0.00334
Si2 0.00015 0.00098 0.00213
Si3 -0.00001 -0.00059 -0.00017
Si4 -0.00018 0.00089 -0.00467
Fe1 -0.00099 -0.02776 -0.04270
Fe2 -0.00041 -0.00496 -0.00993
Fe3 0.00314 0.02436 -0.01694
Se1 0.00004 -0.00083 0.00102
Se2 0.00012 -0.00281 -0.00591
Se3 0.00006 -0.00104 0.00173
Se4 0.00005 -0.00100 -0.00155
Se5 -0.00018 -0.00414 -0.00354
Se6 -0.00008 0.00071 -0.00212
Se7 0.00039 0.00525 0.00705
Se8 -0.00001 0.00004 -0.00021
Se9 -0.00228 0.00873 0.07180
Se10 0.00026 0.00157 0.00719
Se11 -0.00005 0.00081 -0.00137
Se12 -0.00012 -0.00005 -0.00408

Se9 moved by -0.00001 0.01500 -0.00010
F1 0.00000 -0.00061 -0.00011
Si1 0.00005 -0.00046 0.00131
Si2 -0.00001 0.00057 -0.00033
Si3 0.00000 -0.00028 -0.00007
Si4 -0.00014 -0.00060 -0.00377
Fe1 0.00149 0.03957 0.04023
Fe2 -0.00026 -0.00252 -0.00700
Fe3 -0.00066 0.06818 -0.01685
Se1 0.00005 -0.00032 0.00126
Se2 0.00009 0.00483 0.00223
Se3 0.00010 -0.00088 0.00246
Se4 0.00004 0.00261 0.00150
Se5 -0.00005 -0.00148 -0.00132
Se6 -0.00007 0.00067 -0.00194
Se7 -0.00007 0.00866 -0.00174
Se8 0.00002 0.00014 0.00041
Se9 -0.00068 -0.12060 -0.01923
Se10 0.00025 0.00167 0.00656
Se11 -0.00002 0.00063 -0.00064
Se12 -0.00011 0.00023 -0.00295

Se9 moved by 0.00001 -0.01500 0.00010
F1 -0.00001 0.00001 -0.00015
Si1 0.00003 -0.00062 0.00077
Si2 0.00005 -0.00065 0.00126
Si3 -0.00002 -0.00043 -0.00049
Si4 -0.00007 0.00150 -0.00176
Fe1 -0.00149 -0.04011 -0.03952
Fe2 0.00028 0.00463 0.00732
Fe3 0.00056 -0.06595 0.01412
Se1 0.00006 -0.00016 0.00147
Se2 -0.00001 -0.00363 -0.00046
Se3 0.00000 -0.00050 0.00000
Se4 0.00010 -0.00391 0.00278
Se5 0.00005 0.00264 0.00139
Se6 -0.00007 0.00072 -0.00190
Se7 -0.00037 -0.00221 -0.00982
Se8 0.00002 0.00014 0.00060
Se9 0.00103 0.10545 0.02844
Se10 -0.00007 0.00176 -0.00193
Se11 -0.00001 0.00069 -0.00038
Se12 -0.00007 0.00063 -0.00175

Se10 moved by -0.00058 -0.00108 0.01495
F1 0.00000 -0.00029 -0.00002
Si1 0.00004 -0.00074 0.00112
Si2 0.00000 -0.00024 -0.00007
Si3 0.00002 -0.00112 -0.00039
Si4 -0.00046 -0.00045 0.01140
Fe1 0.00004 0.00091 0.00127
Fe2 -0.00227 -0.02008 0.03496
Fe3 -0.00010 0.00104 -0.00265
Se1 0.00007 -0.00012 0.00236
Se2 0.00004 0.00004 0.00096
Se3 -0.00076 -0.01396 0.00105
Se4 0.00047 0.00572 0.00177
Se5 0.00001 0.00058 0.00044
Se6 -0.00011 0.00122 0.00083
Se7 0.00029 -0.00071 0.01109
Se8 0.00002 0.00021 0.00055
Se9 -0.00001 -0.00128 -0.00034
Se10 0.00282 0.02773 -0.06157
Se11 -0.00002 0.00110 -0.00046
Se12 -0.00009 0.00045 -0.00228

Se10 moved by 0.00058 0.00108 -0.01495
F1 -0.00001 -0.00030 -0.00019
Si1 0.00003 -0.00037 0.00086
Si2 0.00003 0.00009 0.00081
Si3 -0.00004 0.00042 -0.00018
Si4 0.00022 0.00051 -0.01716
Fe1 -0.00008 -0.00167 -0.00188
Fe2 0.00197 0.02064 -0.03409
Fe3 0.00006 -0.00143 0.00146
Se1 0.00003 -0.00034 0.00035
Se2 0.00003 0.00076 0.00059
Se3 0.00087 0.01258 0.00146
Se4 -0.00035 -0.00684 0.00220
Se5 -0.00001 0.00065 -0.00024
Se6 -0.00003 0.00017 -0.00477
Se7 -0.00068 0.00638 -0.02123
Se8 0.00002 0.00008 0.00049
Se9 0.00032 -0.00967 0.00873
Se10 -0.00229 -0.02228 0.06571
Se11 -0.00002 0.00020 -0.00052
Se12 -0.00009 0.00042 -0.00239

Se10 moved by -0.00001 0.01500 -0.00010
F1 -0.00001 -0.00031 -0.00028
Si1 0.00004 -0.00084 0.00114
Si2 0.00003 0.00009 0.00093
Si3 0.00009 0.00049 0.00227
Si4 -0.00002 0.14600 0.00115
Fe1 -0.00001 -0.00046 -0.00007
Fe2 -0.00068 0.01584 -0.01788
Fe3 -0.00005 -0.00062 -0.00130
Se1 0.00002 -0.00009 0.00061
Se2 0.00003 0.00042 0.00063
Se3 0.00014 0.02995 0.00395
Se4 0.00010 0.02071 0.00310
Se5 -0.00001 0.00060 -0.00021
Se6 -0.00011 0.00127 -0.00294
Se7 -0.00017 0.00427 -0.00462
Se8 0.00001 0.00017 0.00029
Se9 0.00016 -0.00549 0.00429
Se10 0.00056 -0.21246 0.01242
Se11 -0.00003 0.00006 -0.00092
Se12 -0.00010 0.00039 -0.00256

Se10 moved by 0.00001 -0.01500 0.00010
F1 0.00000 -0.00029 0.00005
Si1 0.00003 -0.00030 0.00084
Si2 -0.00001 -0.00022 -0.00015
Si3 -0.00009 -0.00107 -0.00252
Si4 -0.00018 -0.13493 -0.00636
Fe1 -0.00003 -0.00027 -0.00048
Fe2 0.00069 -0.01449 0.01805
Fe3 0.00000 0.00013 -0.00002
Se1 0.00008 -0.00035 0.00203
Se2 0.00004 0.00038 0.00092
Se3 -0.00005 -0.03075 -0.00164
Se4 0.00005 -0.02177 0.00138
Se5 0.00001 0.00061 0.00039
Se6 -0.00004 0.00012 -0.00093
Se7 -0.00020 0.00148 -0.00545
Se8 0.00003 0.00012 0.00074
Se9 0.00015 -0.00533 0.00398
Se10 -0.00041 0.20526 -0.00858
Se11 0.00000 0.00117 -0.00010
Se12 -0.00008 0.00048 -0.00213

Se11 moved by -0.00058 -0.00108 0.01495
F1 0.00008 0.00042 0.00208
Si1 0.00404 -0.04056 0.12733
Si2 -0.00025 -0.00295 -0.00690
Si3 0.00033 0.00195 0.02662
Si4 -0.00014 0.00067 -0.00361
Fe1 -0.00009 0.00003 -0.00218
Fe2 -0.00002 0.00084 -0.00050
Fe3 -0.00002 0.00005 -0.00063
Se1 0.00069 -0.01839 0.00346
Se2 0.00004 0.00048 0.00094
Se3 0.00009 -0.00034 0.00167
Se4 0.00010 -0.00052 0.00272
Se5 0.00013 0.00108 0.00351
Se6 -0.00032 0.01465 -0.00274
Se7 -0.00019 0.00302 -0.00511
Se8 0.00038 -0.00488 0.01428
Se9 0.00019 -0.00553 0.00491
Se10 0.00009 0.00140 0.00245
Se11 -0.00511 0.04710 -0.16865
Se12 -0.00001 0.00149 0.00036

Se11 moved by 0.00058 0.00108 -0.01495
F1 -0.00008 -0.00102 -0.00229
Si1 -0.00441 0.04338 -0.13417
Si2 0.00028 0.00280 0.00761
Si3 -0.00035 -0.00293 -0.02727
Si4 -0.00006 -0.00006 -0.00187
Fe1 0.00005 -0.00075 0.00160
Fe2 0.00000 0.00090 0.00008
Fe3 -0.00002 -0.00048 -0.00068
Se1 -0.00061 0.01801 -0.00082
Se2 0.00003 0.00032 0.00061
Se3 0.00002 -0.00102 0.00079
Se4 0.00003 -0.00060 0.00127
Se5 -0.00012 0.00014 -0.00328
Se6 0.00017 -0.01326 -0.00111
Se7 -0.00018 0.00267 -0.00485
Se8 -0.00037 0.00515 -0.01360
Se9 0.00013 -0.00528 0.00336
Se10 0.00010 0.00213 0.00251
Se11 0.00557 -0.04948 0.17712
Se12 -0.00017 -0.00062 -0.00501

Se11 moved by -0.00001 0.01500 -0.00010
F1 -0.00001 0.00003 -0.00028
Si1 -0.00172 0.04403 -0.04514
Si2 0.00004 -0.00046 0.00113
Si3 0.00055 0.14358 0.01627
Si4 -0.00016 0.00091 -0.00422
Fe1 -0.00001 -0.00040 0.00004
Fe2 -0.00003 0.00079 -0.00077
Fe3 -0.00003 -0.00030 -0.00085
Se1 -0.00055 0.02570 -0.01424
Se2 0.00003 0.00034 0.00079
Se3 0.00012 -0.00028 0.00297
Se4 0.00011 -0.00058 0.00317
Se5 -0.00002 0.00052 -0.00065
Se6 0.00004 0.01100 0.00125
Se7 -0.00018 0.00298 -0.00468
Se8 0.00028 -0.00522 0.00749
Se9 0.00015 -0.00544 0.00399
Se10 0.00011 0.00121 0.00289
Se11 0.00135 -0.21914 0.03332
Se12 -0.00009 0.00074 -0.00246

Se11 moved by 0.00001 -0.01500 0.00010
F1 0.00000 -0.00060 0.00013
Si1 0.00175 -0.04508 0.04591
Si2 -0.00002 0.00023 -0.00063
Si3 -0.00050 -0.13405 -0.01476
Si4 -0.00005 -0.00028 -0.00128
Fe1 -0.00003 -0.00030 -0.00065
Fe2 0.00001 0.00095 0.00035
Fe3 -0.00001 -0.00012 -0.00044
Se1 0.00063 -0.02576 0.01646
Se2 0.00003 0.00046 0.00076
Se3 -0.00001 -0.00110 -0.00051
Se4 0.00002 -0.00055 0.00083
Se5 0.00004 0.00071 0.00097
Se6 -0.00018 -0.00967 -0.00492
Se7 -0.00020 0.00272 -0.00528
Se8 -0.00024 0.00542 -0.00620
Se9 0.00016 -0.00538 0.00429
Se10 0.00008 0.00231 0.00207
Se11 -0.00141 0.20992 -0.03498
Se12 -0.00008 0.00016 -0.00211

Se12 moved by -0.00058 -0.00108 0.01495
F1 -0.00092 -0.00779 0.00151
Si1 -0.00015 -0.00441 -0.00577
Si2 -0.00317 -0.04579 0.17114
Si3 0.00004 0.00006 0.00055
Si4 -0.00012 0.00051 -0.00320
Fe1 -0.00001 0.00201 -0.00325
Fe2 -0.00001 0.00095 -0.00025
Fe3 -0.00001 0.00050 -0.00038
Se1 0.00018 0.00260 0.00554
Se2 0.00002 0.00123 0.00054
Se3 0.00006 -0.00070 0.00150
Se4 0.00008 -0.00048 0.00239
Se5 -0.00002 0.00051 0.01583
Se6 -0.00005 0.00072 -0.00143
Se7 -0.00020 0.00299 -0.00539
Se8 -0.00014 -0.00020 0.00464
Se9 0.00018 -0.00599 0.00568
Se10 0.00010 0.00154 0.00253
Se11 0.00006 0.00045 0.00210
Se12 0.00408 0.05130 -0.19427

Se12 moved by 0.00058 0.00108 -0.01495
F1 0.00099 0.00734 -0.00165
Si1 0.00022 0.00323 0.00768
Si2 0.00418 0.04727 -0.17360
Si3 -0.00005 -0.00067 -0.00086
Si4 -0.00009 0.00014 -0.00235
Fe1 -0.00004 -0.00277 0.00263
Fe2 -0.00001 0.00079 -0.00019
Fe3 -0.00004 -0.00093 -0.00096
Se1 -0.00008 -0.00301 -0.00278
Se2 0.00005 -0.00043 0.00104
Se3 0.00004 -0.00065 0.00100
Se4 0.00005 -0.00064 0.00165
Se5 0.00005 0.00060 -0.01593
Se6 -0.00010 0.00065 -0.00242
Se7 -0.00018 0.00272 -0.00457
Se8 0.00017 0.00044 -0.00354
Se9 0.00014 -0.00484 0.00262
Se10 0.00010 0.00196 0.00245
Se11 -0.00010 0.00081 -0.00309
Se12 -0.00533 -0.05199 0.19286

Se12 moved by -0.00001 0.01500 -0.00010
F1 -0.00078 0.01029 -0.02060
Si1 -0.00009 -0.00119 -0.00228
Si2 -0.00139 0.03629 -0.03650
Si3 -0.00001 -0.00031 -0.00026
Si4 -0.00011 0.00038 -0.00287
Fe1 0.00000 0.00127 0.00032
Fe2 -0.00001 0.00088 -0.00024
Fe3 -0.00001 0.00010 -0.00038
Se1 0.00007 0.00005 0.00195
Se2 0.00002 0.00005 0.00031
Se3 0.00005 -0.00070 0.00131
Se4 0.00007 -0.00054 0.00210
Se5 0.00031 -0.00441 0.00804
Se6 -0.00007 0.00076 -0.00197
Se7 -0.00019 0.00282 -0.00501
Se8 0.00005 0.00260 0.00138
Se9 0.00017 -0.00560 0.00455
Se10 0.00010 0.00171 0.00250
Se11 0.00002 0.00091 0.00055
Se12 0.00180 -0.04535 0.04713

Se12 moved by 0.00001 -0.01500 0.00010
F1 0.00076 -0.01062 0.02009
Si1 0.00016 0.00013 0.00435
Si2 0.00146 -0.03771 0.03816
Si3 0.00000 -0.00025 -0.00007
Si4 -0.00010 0.00027 -0.00267
Fe1 -0.00004 -0.00197 -0.00089
Fe2 -0.00001 0.00086 -0.00021
Fe3 -0.00003 -0.00053 -0.00093
Se1 0.00003 -0.00054 0.00067
Se2 0.00005 0.00075 0.00124
Se3 0.00005 -0.00066 0.00118
Se4 0.00006 -0.00058 0.00194
Se5 -0.00030 0.00562 -0.00780
Se6 -0.00007 0.00059 -0.00188
Se7 -0.00019 0.00288 -0.00493
Se8 -0.00001 -0.00231 -0.00036
Se9 0.00014 -0.00522 0.00371
Se10 0.00010 0.00180 0.00248
Se11 -0.00006 0.00031 -0.00159
Se12 -0.00200 0.04718 -0.05250
```

### The modes' shifts

Each relaxed mode's eigenvector was applied to the two cells' dynamical matrices, which gives its frequency in each to first order and keeps the modes paired. The bulk modulus from the two cells is 0.4445/0.02400 = 18.5 GPa. For the highest mode the slope is (874.15 − 874.28)/0.4445 = -0.28 cm⁻¹ per GPa, and its Grüneisen parameter, the modulus times the slope over the frequency, is 18.5 × -0.28/874.3 = -0.01. An error bar is half the difference between the slopes from squeezing and from stretching, so it holds both the noise and the curvature.

| cm⁻¹ | Symmetry | Squeezed | Stretched | Slope (cm⁻¹ per GPa) | Grüneisen parameter | Kinetic energy and motion |
| --- | --- | --- | --- | --- | --- | --- |
| 14.94 | A″ | 15.76 | 14.14 | 3.65 ± 0.05 | 4.52 | Se 81% |
| 18.32 | A′ | 19.04 | 17.71 | 3.00 ± 0.15 | 3.03 | Se 80% |
| 22.41 | A′ | 23.18 | 21.96 | 2.75 ± 0.64 | 2.27 | Se 73%, Fe 17% |
| 27.44 | A″ | 28.01 | 26.91 | 2.49 ± 0.04 | 1.68 | Se 72% |
| 29.48 | A′ | 31.31 | 27.79 | 7.91 ± 0.05 | 4.97 | Se 80% |
| 35.61 | A′ | 37.41 | 34.21 | 7.19 ± 0.70 | 3.74 | Se 80% |
| 40.85 | A′ | 42.49 | 39.34 | 7.09 ± 0.06 | 3.21 | Se 76% |
| 45.03 | A″ | 45.08 | 44.94 | 0.31 ± 0.12 | 0.13 | Se 100% |
| 45.92 | A″ | 46.53 | 45.37 | 2.60 ± 0.05 | 1.05 | Se 66% |
| 46.08 | A′ | 48.29 | 44.07 | 9.49 ± 0.16 | 3.81 | Se 90% |
| 51.74 | A′ | 53.11 | 51.34 | 3.99 ± 2.07 | 1.43 | Se 78%, Fe 16% |
| 62.42 | A′ | 63.24 | 62.28 | 2.16 ± 1.50 | 0.64 | Se 68%, Fe 30% |
| 69.95 | A″ | 70.12 | 69.83 | 0.66 ± 0.07 | 0.17 | Se 75%, Si 22% |
| 72.37 | A″ | 72.69 | 72.14 | 1.26 ± 0.17 | 0.32 | Se 69%, Fe 20% |
| 73.00 | A′ | 74.44 | 72.24 | 4.95 ± 1.39 | 1.26 | Se 67%, Fe 19% |
| 89.16 | A′ | 89.09 | 93.82 | -10.65 ± 10.67 | -2.21 | Se 82% |
| 92.63 | A″ | 93.07 | 92.09 | 2.20 ± 0.32 | 0.44 | Se 76% |
| 94.84 | A″ | 94.81 | 94.88 | -0.14 ± 0.02 | -0.03 | Se 92% |
| 102.20 | A′ | 103.82 | 103.27 | 1.22 ± 6.04 | 0.22 | Se 78% |
| 105.23 | A′ | 105.68 | 104.87 | 1.82 ± 0.16 | 0.32 | Se 77%, Fe 16% |
| 105.36 | A″ | 105.42 | 105.36 | 0.15 ± 0.15 | 0.03 | Se 93% |
| 110.31 | A′ | 111.09 | 109.62 | 3.31 ± 0.11 | 0.56 | Se 93% |
| 112.84 | A″ | 113.12 | 112.56 | 1.26 ± 0.06 | 0.21 | Se 93% |
| 121.07 | A′ | 121.12 | 121.42 | -0.66 ± 0.92 | -0.10 | Se 83% |
| 124.47 | A″ | 122.14 | 126.53 | -9.87 ± 0.29 | -1.47 | Se 99% |
| 130.77 | A′ | 131.14 | 130.67 | 1.06 ± 0.60 | 0.15 | Se 86% |
| 133.89 | A′ | 134.23 | 135.66 | -3.21 ± 4.83 | -0.44 | Se 77% |
| 136.38 | A′ | 136.69 | 136.11 | 1.31 ± 0.06 | 0.18 | Se 86% |
| 156.63 | A′ | 157.21 | 156.31 | 2.02 ± 0.50 | 0.24 | Se 90% |
| 163.76 | A′ | 164.29 | 163.63 | 1.49 ± 0.87 | 0.17 | Se 84% |
| 170.52 | A″ | 170.31 | 170.72 | -0.92 ± 0.01 | -0.10 | F 71%, Se 25%; turns SiF groups |
| 172.12 | A′ | 174.48 | 170.10 | 9.85 ± 0.47 | 1.06 | Se 56%, Fe 43% |
| 191.34 | A″ | 191.13 | 191.56 | -0.96 ± 0.05 | -0.09 | Fe 66%, Se 34% |
| 193.74 | A′ | 193.95 | 193.67 | 0.64 ± 0.29 | 0.06 | Fe 59%, Se 41% |
| 199.80 | A′ | 200.50 | 199.08 | 3.19 ± 0.15 | 0.30 | Fe 59%, Se 41% |
| 203.22 | A″ | 204.04 | 202.50 | 3.47 ± 0.11 | 0.32 | Fe 70%, Se 29% |
| 213.15 | A′ | 213.68 | 212.67 | 2.28 ± 0.06 | 0.20 | Se 59%, F 40% |
| 214.65 | A′ | 215.12 | 214.21 | 2.05 ± 0.01 | 0.18 | Se 69%, F 30% |
| 224.69 | A″ | 223.49 | 225.92 | -5.47 ± 0.26 | -0.45 | Fe 73%, Se 27% |
| 229.34 | A′ | 230.25 | 228.42 | 4.12 ± 0.14 | 0.33 | Se 91% |
| 234.08 | A′ | 234.57 | 234.31 | 0.59 ± 1.61 | 0.05 | Fe 60%, Se 39% |
| 242.26 | A′ | 242.68 | 241.85 | 1.85 ± 0.02 | 0.14 | Se 99% |
| 245.96 | A′ | 246.03 | 246.19 | -0.37 ± 0.69 | -0.03 | Fe 70%, Se 30% |
| 261.75 | A′ | 260.37 | 262.87 | -5.63 ± 0.39 | -0.40 | Fe 71%, Se 29% |
| 296.09 | A′ | 296.99 | 295.18 | 4.06 ± 0.16 | 0.25 | Se 48%, Si 28%, F 23% |
| 338.58 | A″ | 339.60 | 337.52 | 4.69 ± 0.24 | 0.26 | Si 77%, Se 23%; stretches Si–Se |
| 341.97 | A″ | 343.75 | 340.19 | 8.00 ± 0.27 | 0.43 | Si 75%, Se 25%; stretches Si–Se |
| 344.68 | A′ | 345.42 | 343.96 | 3.27 ± 0.09 | 0.18 | Si 80%, Se 20%; stretches Si–Se |
| 350.10 | A″ | 351.94 | 348.25 | 8.28 ± 0.28 | 0.44 | Si 77%, Se 23%; stretches Si–Se |
| 367.01 | A″ | 368.99 | 365.01 | 8.95 ± 0.31 | 0.45 | Si 78%, Se 22%; stretches Si–Se |
| 416.30 | A′ | 419.59 | 413.17 | 14.45 ± 0.09 | 0.64 | Si 81%, Se 19%; stretches Si–Se |
| 439.12 | A′ | 439.06 | 439.25 | -0.43 ± 0.17 | -0.02 | Si 78%, Se 22%; stretches Si–Se |
| 458.46 | A′ | 459.56 | 457.46 | 4.71 ± 0.07 | 0.19 | Si 83%, Se 17%; stretches Si–Se |
| 483.43 | A′ | 484.11 | 482.96 | 2.60 ± 0.41 | 0.10 | Si 84%; stretches Si–Se |
| 501.21 | A′ | 502.43 | 500.16 | 5.10 ± 0.22 | 0.19 | Si 85%; stretches Si–Se |
| 519.48 | A′ | 520.29 | 518.65 | 3.70 ± 0.15 | 0.13 | Si 86%; stretches Si–Se |
| 874.28 | A′ | 874.15 | 874.28 | -0.28 ± 0.27 | -0.01 | F 57%, Si 43%; stretches Si–F |

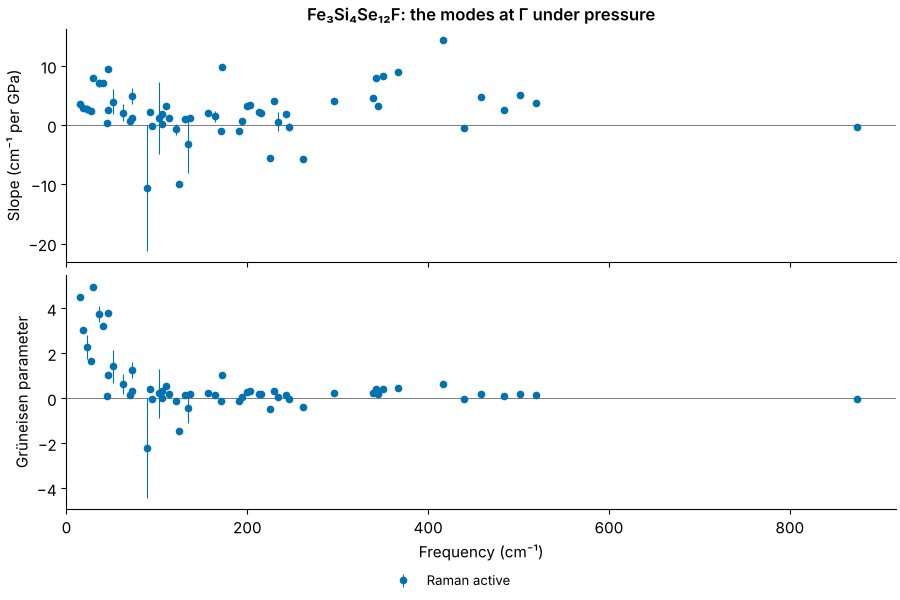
The slope with pressure (top) and the Grüneisen parameter (bottom) of each mode at Γ of polymorph S4 of Fe3Si4Se12F. An error bar is half the difference between the slopes from squeezing and from stretching.

The error bars are numerical, and rounded up. They leave out the functional's own error, which is usually the larger, and all effects of temperature.


```
Our DFT code, r²SCAN+rVV10+U with spin, the stress and forces of a strained cell: 20 atoms (Cm at rest), 11×7×2 k-points, 500 eV, 80 s (median of 12 runs) on one NVIDIA H100 GPU
Our DFT code, r²SCAN+rVV10+U with spin, the forces in the squeezed cell: 20 atoms (Cm at rest), 10×6×2 k-points, 500 eV, 10 s (median of 81 runs) on one NVIDIA H100 GPU
Our DFT code, r²SCAN+rVV10+U with spin, the forces in the stretched cell: 20 atoms (Cm at rest), 10×6×2 k-points, 500 eV, 11 s (median of 81 runs) on one NVIDIA H100 GPU
```

## Thermal expansion and heat capacity of polymorph S4

The phonons here are calculated in the learned interatomic potential that was used for the structure search.

A harmonic crystal doesn't expand. A real one does because its frequencies change with strain, so that straining it can lower the phonons' free energy at the cost of some elastic energy. Two routes are taken. The first expands to first order about the static structure, which gives every direction. The second finds the least of the free energy over several volumes, which also gives the bulk modulus against temperature, but it keeps the static shape of the cell at each volume. Neither includes the change of frequency that the phonons' own amplitudes bring.

### Polymorph S4

The structure (P1, 20 atoms) was taken from DFT and relaxed again in the learned potential, since phonons need a structure at rest in the forces that are used. Its volume went from 23.898 to 23.598 Å³ per atom, a change of −1.3%, and the furthest that an atom moved within the cell was 0.080 Å. The conventional cell is then a = 3.495, b = 6.005 and c = 22.512 Å, with α = 92.7°, β = 90.0° and γ = 90.0°.

The force constants come from moving each of the 20 atoms of the primitive cell by ±0.02 Å along three axes, in a supercell of 1720 atoms whose shortest repeat is 36.2 Å. On a mesh of 20×12×4 wave vectors, which avoids Γ, the frequencies reach 26.93 THz and average 6.16 THz. The lowest is 0.17 THz, so none is imaginary.

The mesh's modes are spread as follows, per atom of the crystal. Each mode is divided among the elements by their shares of its kinetic energy.

| Frequency (THz) | All | F | Si | Fe | Se |
| --- | --- | --- | --- | --- | --- |
| 0.00 to 0.90 | 0.0643 | 0.0029 | 0.0054 | 0.0055 | 0.0506 |
| 0.90 to 1.80 | 0.2972 | 0.0101 | 0.0190 | 0.0323 | 0.2358 |
| 1.80 to 2.69 | 0.3913 | 0.0094 | 0.0214 | 0.0600 | 0.3004 |
| 2.69 to 3.59 | 0.3415 | 0.0111 | 0.0226 | 0.0404 | 0.2674 |
| 3.59 to 4.49 | 0.3617 | 0.0121 | 0.0240 | 0.0152 | 0.3104 |
| 4.49 to 5.39 | 0.2017 | 0.0086 | 0.0131 | 0.0087 | 0.1712 |
| 5.39 to 6.28 | 0.0975 | 0.0113 | 0.0012 | 0.0389 | 0.0462 |
| 6.28 to 7.18 | 0.4367 | 0.0429 | 0.0020 | 0.1799 | 0.2118 |
| 7.18 to 8.08 | 0.1150 | 0.0001 | 0.0006 | 0.0412 | 0.0731 |
| 8.08 to 8.98 | 0.0826 | 0.0093 | 0.0113 | 0.0266 | 0.0354 |
| 8.98 to 9.87 | 0.0107 | 0.0023 | 0.0028 | 0.0006 | 0.0050 |
| 10.77 to 11.67 | 0.1111 | 0.0000 | 0.0881 | 0.0000 | 0.0230 |
| 11.67 to 12.57 | 0.1173 | 0.0001 | 0.0952 | 0.0003 | 0.0216 |
| 12.57 to 13.46 | 0.1282 | 0.0002 | 0.1095 | 0.0003 | 0.0182 |
| 13.46 to 14.36 | 0.1033 | 0.0006 | 0.0865 | 0.0000 | 0.0162 |
| 14.36 to 15.26 | 0.0650 | 0.0003 | 0.0543 | 0.0000 | 0.0104 |
| 15.26 to 16.16 | 0.0208 | 0.0001 | 0.0181 | 0.0000 | 0.0027 |
| 16.16 to 17.05 | 0.0042 | 0.0000 | 0.0037 | 0.0000 | 0.0005 |
| 26.03 to 26.93 | 0.0500 | 0.0287 | 0.0213 | 0.0000 | 0.0000 |

#### Heat capacity and entropy

With x = hν/kT, a mode adds k·x²eˣ/(eˣ − 1)² to the heat capacity, k[x/(eˣ − 1) − ln(1 − e⁻ˣ)] to the entropy, and hν/2 + kT ln(1 − e⁻ˣ) to the free energy. These are averaged over the mesh, and given per atom. The mean square frequency is 60.62 THz², which corresponds to a Debye temperature of (h/k)·√(5⟨ν²⟩/3) = 482 K.

| T (K) | Free energy (meV) | Energy (meV) | Entropy (k) | Cv (k) | Cv (J/(g K)) |
| --- | --- | --- | --- | --- | --- |
| 0 | 38.22 | 38.22 | 0.0000 | 0.0000 | 0.0000 |
| 30 | 38.02 | 38.68 | 0.2568 | 0.4948 | 0.0660 |
| 40 | 37.72 | 39.21 | 0.4327 | 0.7372 | 0.0983 |
| 50 | 37.27 | 39.94 | 0.6215 | 0.9602 | 0.1281 |
| 75 | 35.41 | 42.53 | 1.1018 | 1.4162 | 0.1889 |
| 100 | 32.54 | 45.96 | 1.5573 | 1.7490 | 0.2333 |
| 125 | 28.73 | 50.00 | 1.9754 | 1.9957 | 0.2662 |
| 150 | 24.05 | 54.51 | 2.3565 | 2.1822 | 0.2911 |
| 200 | 12.42 | 64.51 | 3.0221 | 2.4360 | 0.3250 |
| 250 | −1.84 | 75.37 | 3.5838 | 2.5926 | 0.3459 |
| 300 | −18.35 | 86.77 | 4.0661 | 2.6942 | 0.3594 |
| 350 | −36.79 | 98.54 | 4.4869 | 2.7631 | 0.3686 |
| 400 | −56.94 | 110.55 | 4.8592 | 2.8117 | 0.3751 |
| 450 | −78.61 | 122.75 | 5.1926 | 2.8471 | 0.3798 |
| 500 | −101.64 | 135.07 | 5.4940 | 2.8736 | 0.3833 |
| 600 | −151.32 | 160.01 | 6.0213 | 2.9097 | 0.3882 |
| 700 | −205.20 | 185.18 | 6.4717 | 2.9325 | 0.3912 |
| 800 | −262.69 | 210.52 | 6.8643 | 2.9477 | 0.3932 |
| 900 | −323.37 | 235.97 | 7.2122 | 2.9583 | 0.3946 |
| 1000 | −386.89 | 261.50 | 7.5243 | 2.9660 | 0.3957 |

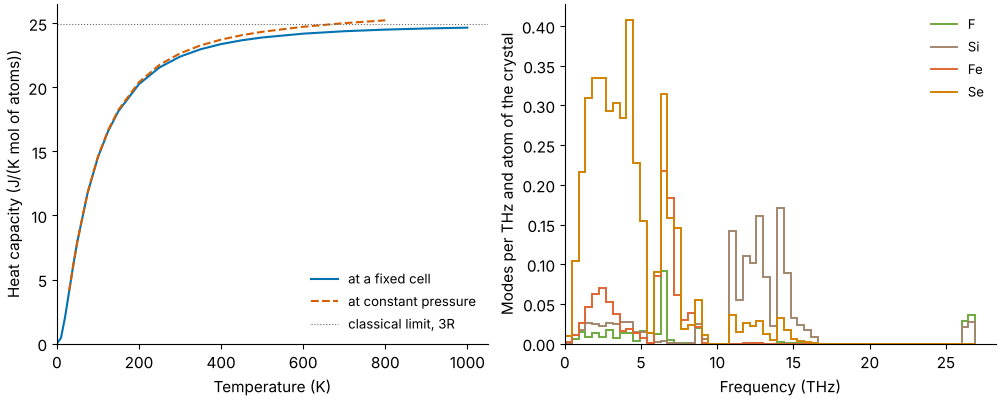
The lattice's heat capacity in S4 (left), and the density of the phonons from which it comes, divided among the elements by their shares of each mode's kinetic energy (right). The curve at constant pressure ends before the strain from warming passes 1.7% in the mean or 3% in one direction.

#### Stiffness

The cell was strained by ±0.6% in each of the six Voigt directions, with shears as engineering strains, and its atoms were relaxed each time. x, y and z are the Cartesian axes in which the conventional cell's unit vectors are a = (1.000, 0.000, 0.000), b = (0.000, 1.000, 0.003), c = (0.000, −0.051, 0.999). Stresses are in GPa, and positive in tension.

| Strain | xx | yy | zz | yz | xz | xy | Energy (meV/atom) | Largest shift (Å) |
| --- | --- | --- | --- | --- | --- | --- | --- | --- |
| +xx | 0.670 | 0.038 | 0.036 | −0.009 | 0.000 | 0.000 | 0.298 | 0.010 |
| −xx | −0.693 | −0.039 | −0.038 | 0.009 | 0.000 | 0.000 | 0.304 | 0.010 |
| +yy | 0.037 | 0.217 | 0.042 | −0.006 | 0.000 | 0.000 | 0.097 | 0.014 |
| −yy | −0.040 | −0.229 | −0.046 | 0.006 | 0.000 | 0.000 | 0.100 | 0.014 |
| +zz | 0.035 | 0.042 | 0.191 | 0.006 | 0.000 | 0.000 | 0.086 | 0.022 |
| −zz | −0.039 | −0.046 | −0.214 | −0.007 | 0.000 | 0.000 | 0.093 | 0.020 |
| +yz | −0.010 | −0.007 | 0.005 | 0.040 | 0.000 | 0.000 | 0.018 | 0.020 |
| −yz | 0.008 | 0.004 | −0.008 | −0.040 | 0.000 | 0.000 | 0.018 | 0.020 |
| +xz | 0.000 | −0.001 | 0.000 | 0.001 | 0.042 | −0.006 | 0.019 | 0.034 |
| −xz | 0.000 | −0.001 | 0.000 | 0.001 | −0.043 | 0.006 | 0.019 | 0.034 |
| +xy | 0.000 | −0.001 | −0.001 | 0.000 | −0.005 | 0.047 | 0.021 | 0.021 |
| −xy | 0.000 | −0.001 | −0.001 | 0.000 | 0.005 | −0.047 | 0.021 | 0.021 |

Each column of the stiffness is the difference between two such stresses over 0.012. So C₁₁ = (0.670 − (−0.693))/0.012 = 113.5 GPa. Making the matrix symmetric and giving it the relaxed structure's symmetry changes no entry by more than 0.2 GPa.

| C (GPa) | xx | yy | zz | yz | xz | xy |
| --- | --- | --- | --- | --- | --- | --- |
| xx | 113.5 | 6.4 | 6.2 | −1.5 | 0.0 | 0.0 |
| yy | 6.4 | 37.2 | 7.3 | −1.0 | 0.0 | 0.0 |
| zz | 6.2 | 7.3 | 33.8 | 1.1 | 0.0 | 0.0 |
| yz | −1.5 | −1.0 | 1.1 | 6.7 | 0.0 | 0.0 |
| xz | 0.0 | 0.0 | 0.0 | 0.0 | 7.1 | −0.9 |
| xy | 0.0 | 0.0 | 0.0 | 0.0 | −0.9 | 7.9 |

Its least eigenvalue is 6.5 GPa, so it resists every strain. Its inverse is the compliance S, and one over the sum of S's upper left nine entries is the static bulk modulus under even pressure, 19.5 GPa.

#### Grüneisen parameters

The force constants were calculated again in each of the twelve strained cells. A mode with eigenvector e and angular frequency ω then has γᵢ = −⟨e|∂D/∂εᵢ|e⟩/(2ω²) = −∂ln ω/∂εᵢ, where D is the dynamical matrix, and its volume parameter is the mean of γ along x, y and z. The optical modes at Γ are these. Each tensor is given the relaxed structure's symmetry, since a supercell can have less. Modes within 0.005 THz share their mean. No separate long-range electric term is added to the phonons, so the splitting of longitudinal from transverse optical modes is missing at Γ and rough near it.

| Mode | THz | Mostly | γ xx | γ yy | γ zz | γ volume |
| --- | --- | --- | --- | --- | --- | --- |
| 4 | 0.44 | Se 80% | 3.47 | 6.16 | 4.02 | 4.55 |
| 5 | 0.48 | Se 81% | 0.62 | 3.26 | 1.19 | 1.69 |
| 6 | 0.73 | Se 75% | 1.91 | 3.86 | 4.14 | 3.30 |
| 7 | 0.76 | Se 99% | −3.88 | −7.26 | 1.83 | −3.10 |
| 8 | 0.81 | Se 72% | 0.59 | 1.11 | 1.49 | 1.07 |
| 9 | 0.92 | Se 83% | 1.07 | 3.26 | 6.56 | 3.63 |
| 10 | 1.09 | Se 80% | 2.63 | 3.20 | 6.85 | 4.23 |
| 11 | 1.23 | Se 76% | 1.70 | 1.61 | 5.63 | 2.98 |
| 12 | 1.41 | Se 90% | 1.63 | 4.90 | 1.40 | 2.64 |
| 13 | 1.43 | Se 65% | 1.17 | 0.58 | 0.81 | 0.86 |
| 14 | 1.55 | Se 81% | 1.33 | 3.71 | 1.99 | 2.34 |
| 15 | 1.99 | Se 75% | 1.50 | 0.94 | 1.58 | 1.34 |
| 16 | 2.08 | Se 75% | −0.18 | 0.22 | 0.36 | 0.13 |
| 17 | 2.28 | Se 68% | 1.28 | 1.07 | 2.69 | 1.68 |
| 18 | 2.35 | Se 69% | 1.75 | 0.13 | 0.97 | 0.95 |
| 19 | 2.76 | Se 71% | −0.26 | −0.14 | −0.03 | −0.14 |
| 20 | 2.86 | Se 91% | 0.06 | −0.46 | 0.24 | −0.05 |
| 21 | 3.11 | Se 73% | 0.03 | 0.79 | 0.52 | 0.45 |
| 22 | 3.13 | Se 77% | 0.20 | 0.10 | 0.13 | 0.14 |
| 23 | 3.34 | Se 93% | 0.34 | 0.79 | 0.16 | 0.43 |
| 24 | 3.41 | Se 97% | 0.39 | 0.35 | 0.36 | 0.37 |
| 25 | 3.57 | Se 83% | −0.79 | 1.29 | 1.44 | 0.65 |
| 26 | 3.66 | Se 94% | 1.63 | 0.34 | 0.46 | 0.81 |
| 27 | 3.76 | Se 80% | 0.24 | 0.66 | 0.58 | 0.50 |
| 28 | 4.07 | Se 87% | 0.31 | −0.02 | 0.32 | 0.20 |
| 29 | 4.08 | Se 100% | 1.38 | 0.33 | 0.51 | 0.74 |
| 30 | 4.21 | Se 86% | 0.33 | 0.51 | 0.22 | 0.35 |
| 31 | 4.47 | Se 85% | 0.05 | 0.48 | 0.43 | 0.32 |
| 32 | 4.87 | Se 93% | 0.44 | 0.87 | 0.31 | 0.54 |
| 33 | 5.09 | Se 88% | 0.32 | 0.68 | 0.56 | 0.52 |
| 34 | 5.21 | F 72% | −0.48 | −0.10 | 0.00 | −0.19 |
| 35 | 6.03 | Fe 65% | 0.12 | 0.81 | 0.49 | 0.47 |
| 36 | 6.30 | Se 53% | 0.77 | 0.33 | 0.38 | 0.50 |
| 37 | 6.35 | Fe 71% | 2.25 | 0.67 | 0.84 | 1.26 |
| 38 | 6.43 | Fe 51% | 0.72 | 0.24 | 0.50 | 0.49 |
| 39 | 6.56 | F 58% | 0.51 | −0.05 | 0.37 | 0.28 |
| 40 | 6.62 | Se 87% | 0.62 | 0.05 | 0.19 | 0.29 |
| 41 | 6.67 | Fe 63% | 1.09 | 0.80 | 0.90 | 0.93 |
| 42 | 6.93 | Fe 67% | 1.56 | 0.27 | 0.49 | 0.77 |
| 43 | 6.98 | Fe 72% | 1.65 | 0.54 | 0.63 | 0.94 |
| 44 | 7.18 | Se 61% | 0.74 | 0.43 | 0.16 | 0.45 |
| 45 | 7.47 | Fe 68% | 2.01 | 0.20 | 0.50 | 0.90 |
| 46 | 7.51 | Se 99% | 0.36 | 0.19 | 0.09 | 0.22 |
| 47 | 8.69 | Fe 56% | 1.12 | 0.16 | 0.50 | 0.59 |
| 48 | 9.08 | Se 46% | 0.69 | 0.09 | 0.34 | 0.37 |
| 49 | 10.78 | Si 75% | 1.54 | 0.05 | 0.21 | 0.60 |
| 50 | 10.98 | Si 80% | 0.01 | 0.27 | 0.14 | 0.14 |
| 51 | 11.01 | Si 77% | 1.41 | 0.04 | 0.07 | 0.51 |
| 52 | 11.03 | Si 76% | 1.43 | 0.08 | 0.19 | 0.56 |
| 53 | 11.63 | Si 77% | 1.38 | 0.05 | 0.33 | 0.59 |
| 54 | 12.50 | Si 81% | −0.42 | 0.57 | 0.07 | 0.07 |
| 55 | 14.34 | Si 82% | 0.78 | 0.23 | 0.04 | 0.35 |
| 56 | 14.43 | Si 79% | 0.29 | 0.00 | 0.06 | 0.12 |
| 57 | 15.05 | Si 84% | 0.72 | 0.09 | −0.01 | 0.26 |
| 58 | 15.77 | Si 85% | 0.55 | 0.02 | 0.09 | 0.22 |
| 59 | 16.09 | Si 87% | 0.73 | −0.02 | 0.04 | 0.25 |
| 60 | 26.82 | F 57% | 0.09 | −0.03 | −0.03 | 0.01 |

Over the whole mesh, with the branches numbered by frequency at each wave vector:

| Branch | Range (THz) | Mean γ | Its standard deviation | Heat capacity at 300 K (k) | Mostly |
| --- | --- | --- | --- | --- | --- |
| 1 | 0.17 to 0.97 | 0.78 | 1.31 | 0.999 | Se 79% |
| 2 | 0.23 to 1.86 | 1.06 | 0.89 | 0.996 | Se 78% |
| 3 | 0.36 to 1.97 | 1.15 | 0.79 | 0.996 | Se 77% |
| 4 | 0.46 to 2.05 | 1.28 | 1.01 | 0.995 | Se 74% |
| 5 | 0.60 to 2.08 | 1.21 | 0.82 | 0.995 | Se 78% |
| 6 | 0.75 to 2.22 | 1.16 | 1.06 | 0.994 | Se 83% |
| 7 | 0.82 to 2.25 | 0.99 | 1.00 | 0.993 | Se 80% |
| 8 | 0.85 to 2.39 | 1.14 | 0.68 | 0.993 | Se 84% |
| 9 | 0.92 to 2.42 | 1.08 | 0.71 | 0.992 | Se 82% |
| 10 | 0.99 to 2.57 | 0.94 | 0.71 | 0.991 | Se 75% |
| 11 | 1.25 to 2.64 | 0.92 | 0.72 | 0.990 | Se 75% |
| 12 | 1.42 to 2.75 | 0.89 | 0.73 | 0.989 | Se 75% |
| 13 | 1.48 to 2.77 | 0.77 | 0.50 | 0.988 | Se 75% |
| 14 | 1.55 to 2.91 | 0.84 | 0.49 | 0.987 | Se 78% |
| 15 | 1.99 to 2.97 | 0.81 | 0.32 | 0.986 | Se 74% |
| 16 | 2.11 to 3.08 | 0.59 | 0.40 | 0.984 | Se 73% |
| 17 | 2.20 to 3.15 | 0.60 | 0.33 | 0.983 | Se 74% |
| 18 | 2.30 to 3.43 | 0.66 | 0.35 | 0.980 | Se 76% |
| 19 | 2.36 to 3.56 | 0.40 | 0.28 | 0.979 | Se 79% |
| 20 | 2.81 to 3.63 | 0.39 | 0.30 | 0.977 | Se 81% |
| 21 | 2.88 to 3.79 | 0.58 | 0.34 | 0.975 | Se 83% |
| 22 | 3.08 to 3.84 | 0.51 | 0.33 | 0.974 | Se 82% |
| 23 | 3.19 to 4.12 | 0.51 | 0.37 | 0.971 | Se 87% |
| 24 | 3.45 to 4.16 | 0.48 | 0.25 | 0.969 | Se 78% |
| 25 | 3.57 to 4.19 | 0.58 | 0.23 | 0.968 | Se 85% |
| 26 | 3.65 to 4.37 | 0.70 | 0.26 | 0.965 | Se 87% |
| 27 | 3.77 to 4.50 | 0.50 | 0.21 | 0.963 | Se 87% |
| 28 | 4.00 to 4.62 | 0.51 | 0.24 | 0.961 | Se 88% |
| 29 | 4.08 to 4.74 | 0.60 | 0.16 | 0.959 | Se 90% |
| 30 | 4.19 to 4.95 | 0.46 | 0.23 | 0.957 | Se 89% |
| 31 | 4.39 to 5.11 | 0.40 | 0.23 | 0.954 | Se 86% |
| 32 | 4.59 to 5.28 | 0.45 | 0.17 | 0.950 | Se 89% |
| 33 | 4.68 to 5.46 | 0.45 | 0.20 | 0.947 | Se 88% |
| 34 | 5.21 to 6.15 | 0.39 | 0.42 | 0.930 | Se 41% |
| 35 | 5.97 to 6.32 | 0.49 | 0.15 | 0.923 | Se 47% |
| 36 | 6.26 to 6.40 | 0.55 | 0.12 | 0.919 | Fe 46% |
| 37 | 6.26 to 6.43 | 0.67 | 0.25 | 0.918 | Fe 42% |
| 38 | 6.37 to 6.47 | 0.52 | 0.10 | 0.917 | Fe 45% |
| 39 | 6.39 to 6.57 | 0.41 | 0.09 | 0.915 | Se 64% |
| 40 | 6.50 to 6.73 | 0.44 | 0.11 | 0.912 | Se 72% |
| 41 | 6.62 to 6.79 | 0.80 | 0.10 | 0.910 | Fe 52% |
| 42 | 6.76 to 6.94 | 0.89 | 0.08 | 0.907 | Fe 63% |
| 43 | 6.89 to 7.07 | 0.62 | 0.13 | 0.902 | Fe 52% |
| 44 | 7.04 to 7.22 | 0.56 | 0.14 | 0.899 | Se 51% |
| 45 | 7.26 to 7.47 | 0.52 | 0.29 | 0.893 | Se 72% |
| 46 | 7.35 to 7.81 | 0.46 | 0.20 | 0.887 | Se 62% |
| 47 | 8.03 to 8.69 | 0.55 | 0.03 | 0.863 | Fe 60% |
| 48 | 8.79 to 9.07 | 0.38 | 0.03 | 0.847 | Se 48% |
| 49 | 10.79 to 11.21 | 0.19 | 0.21 | 0.776 | Si 80% |
| 50 | 10.98 to 12.13 | 0.50 | 0.18 | 0.756 | Si 80% |
| 51 | 10.99 to 12.14 | 0.54 | 0.04 | 0.753 | Si 80% |
| 52 | 11.03 to 12.76 | 0.29 | 0.19 | 0.736 | Si 81% |
| 53 | 11.65 to 12.94 | 0.43 | 0.14 | 0.726 | Si 83% |
| 54 | 12.10 to 13.00 | 0.31 | 0.16 | 0.718 | Si 83% |
| 55 | 12.94 to 14.50 | 0.44 | 0.04 | 0.690 | Si 85% |
| 56 | 13.07 to 14.68 | 0.34 | 0.15 | 0.680 | Si 85% |
| 57 | 13.94 to 15.06 | 0.19 | 0.08 | 0.660 | Si 83% |
| 58 | 14.15 to 15.71 | 0.23 | 0.09 | 0.650 | Si 84% |
| 59 | 14.30 to 16.38 | 0.29 | 0.02 | 0.629 | Si 87% |
| 60 | 26.29 to 26.93 | 0.00 | 0.01 | 0.265 | F 57% |

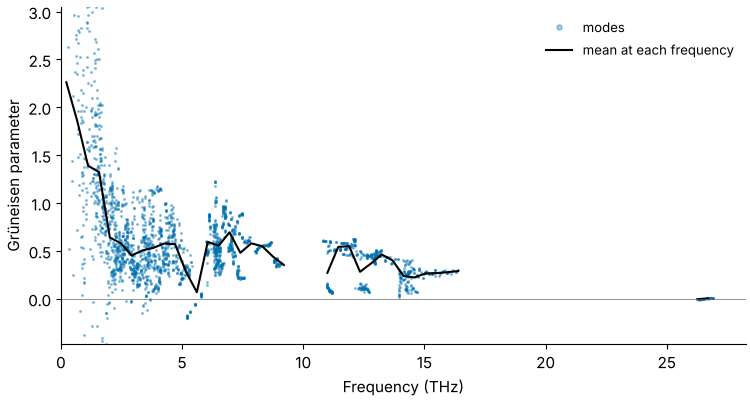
The volume Grüneisen parameters of 2,500 modes of S4 picked at random from the mesh, of which 24 lie outside the plot. A positive one softens as the crystal swells. Modes with a negative one hold 2.8% of the heat capacity at 300 K.

#### Expansion to first order

Warming at a fixed cell builds up a thermal pressure, positive in compression, whose slope with temperature is Σ c·γᵢ/V over the modes, where c is a mode's heat capacity. Letting the cell yield turns that into α = S·Σ c·γ/V. At 300 K, Cv = 2.6942 k per atom and V = 23.598 Å³ per atom, so Cv/V = 1.5763 MPa/K.

| Direction | γ, weighted by heat capacity | Thermal pressure's slope (MPa/K) | α (10⁻⁶/K) |
| --- | --- | --- | --- |
| xx | 0.588 | 0.926 | 5.16 |
| yy | 0.668 | 1.053 | 21.67 |
| zz | 0.645 | 1.016 | 25.41 |
| yz | −0.128 | −0.202 | −30.12 |
| xz | 0.000 | 0.000 | 0.00 |
| xy | 0.000 | 0.000 | 0.00 |

The first three add up to a volume coefficient of 52.2×10⁻⁶/K, and the shears are engineering strains. The tensor's principal values are 5.2, 8.4, 38.7×10⁻⁶/K. Zero-point motion alone swells the static cell by 0.47% in volume. The heat capacity at constant pressure adds T·V·α·C·α, which is 0.0305 k per atom at 300 K.

| T (K) | γ = αBV/Cv | α along a (10⁻⁶/K) | along b | along c | α volume | Volume over the static one (%) | Cp (J/(K mol of atoms)) |
| --- | --- | --- | --- | --- | --- | --- | --- |
| 30 | 1.370 | −1.36 | 10.48 | 11.72 | 20.35 | 0.497 | 4.118 |
| 40 | 1.170 | −1.21 | 13.05 | 14.77 | 25.89 | 0.520 | 6.139 |
| 50 | 1.044 | −0.82 | 14.81 | 17.02 | 30.11 | 0.549 | 7.999 |
| 75 | 0.880 | 0.44 | 17.44 | 20.67 | 37.40 | 0.634 | 11.810 |
| 100 | 0.800 | 1.58 | 18.88 | 22.82 | 42.01 | 0.733 | 14.599 |
| 125 | 0.752 | 2.50 | 19.75 | 24.17 | 45.08 | 0.842 | 16.675 |
| 150 | 0.721 | 3.20 | 20.32 | 25.05 | 47.21 | 0.958 | 18.250 |
| 200 | 0.682 | 4.18 | 21.00 | 26.08 | 49.85 | 1.201 | 20.410 |
| 250 | 0.659 | 4.78 | 21.36 | 26.62 | 51.34 | 1.455 | 21.761 |
| 300 | 0.646 | 5.16 | 21.57 | 26.94 | 52.24 | 1.714 | 22.654 |
| 350 | 0.637 | 5.41 | 21.71 | 27.13 | 52.82 | 1.976 | 23.276 |
| 400 | 0.630 | 5.58 | 21.80 | 27.26 | 53.21 | 2.242 | 23.727 |
| 450 | 0.626 | 5.71 | 21.86 | 27.36 | 53.49 | 2.508 | 24.069 |
| 500 | 0.622 | 5.80 | 21.91 | 27.42 | 53.69 | 2.776 | 24.336 |
| 600 | 0.618 | 5.92 | 21.97 | 27.51 | 53.96 | 3.315 | 24.731 |
| 700 | 0.615 | 6.00 | 22.00 | 27.56 | 54.12 | 3.855 | 25.013 |
| 800 | 0.613 | 6.05 | 22.03 | 27.60 | 54.23 | 4.397 | 25.232 |

Under 30 K the mesh is too coarse for the few modes that count. By 900 K the strain from warming has passed 1.7% in the mean or 3% in one direction, and a theory of first order gives no value.

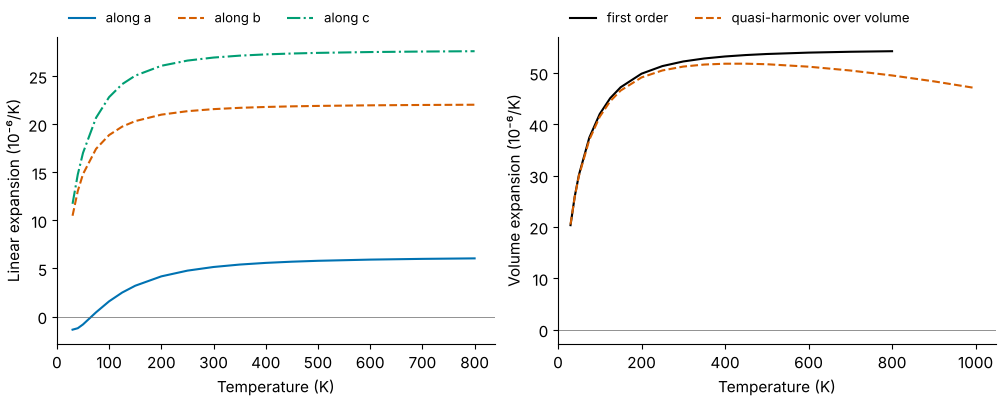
The coefficients of thermal expansion of S4, along the conventional cell's axes to first order (left) and of its volume (right). The first-order curves end before the strain from warming passes 1.7% in the mean or 3% in one direction. The quasi-harmonic curve ends where its least free energy leaves the volumes in the fit, or at 1,000 K.

#### The quasi-harmonic approximation over volume

At each of these volumes the cell's shape and the atoms were relaxed in the static potential, and the phonons were calculated again. Energies are in meV per atom, the static one being measured from the static minimum.

| Change (%) | Volume (Å³/atom) | Static energy | Static pressure (GPa) | Lowest mode (THz) | Mean (THz) | Phonons' free energy at 0 K | 300 K | 600 K | 900 K | In the fit |
| --- | --- | --- | --- | --- | --- | --- | --- | --- | --- | --- |
| −3.5 | 22.772 | 1.97 | 0.805 | 0.18 | 6.246 | 38.75 | −16.55 | −147.86 | −318.22 | yes |
| −2.0 | 23.126 | 0.61 | 0.429 | 0.18 | 6.208 | 38.51 | −17.33 | −149.36 | −320.46 | yes |
| −1.0 | 23.362 | 0.15 | 0.204 | 0.17 | 6.184 | 38.36 | −17.85 | −150.36 | −321.95 | yes |
| 0.0 | 23.598 | 0.00 | 0.000 | 0.17 | 6.162 | 38.22 | −18.34 | −151.32 | −323.37 | yes |
| 1.0 | 23.834 | 0.14 | −0.186 | 0.16 | 6.141 | 38.09 | −18.83 | −152.25 | −324.76 | yes |
| 2.0 | 24.070 | 0.54 | −0.352 | 0.16 | 6.121 | 37.97 | −19.29 | −153.15 | −326.10 | yes |
| 3.5 | 24.424 | 1.56 | −0.567 | 0.15 | 6.095 | 37.81 | −19.94 | −154.41 | −327.98 | yes |
| 5.0 | 24.778 | 3.01 | −0.742 | 0.14 | 6.073 | 37.68 | −20.52 | −155.54 | −329.67 | yes |
| 7.0 | 25.250 | 5.47 | −0.909 | 0.12 | 6.051 | 37.54 | −21.21 | −156.90 | −331.70 | yes |
| 9.5 | 25.840 | 9.04 | −1.004 | 0.08 | 6.038 | 37.45 | −21.77 | −157.99 | −333.32 | yes |

The static energy is fitted by a third-order Birch–Murnaghan curve, which gives the calculated pressures within 0.04 GPa, and the phonons' free energy by a parabola, which misses it at 300 K by at most 0.064 meV per atom. Their sum F is least at the equilibrium volume. There B = V·∂²F/∂V², α = (∂s/∂V)/B with s the entropy, and Cp = Cv + T·V·B·α².

| T (K) | Volume (Å³/atom) | B (GPa) | α volume (10⁻⁶/K) | The same to first order | Cp (J/(K mol of atoms)) |
| --- | --- | --- | --- | --- | --- |
| 0 | 23.6969 | 19.5 | 0.0 | 0.0 | 0.000 |
| 50 | 23.7153 | 19.3 | 29.9 | 30.1 | 8.025 |
| 75 | 23.7353 | 19.2 | 37.0 | 37.4 | 11.833 |
| 100 | 23.7583 | 19.1 | 41.5 | 42.0 | 14.618 |
| 125 | 23.7843 | 18.9 | 44.5 | 45.1 | 16.689 |
| 150 | 23.8112 | 18.8 | 46.6 | 47.2 | 18.259 |
| 200 | 23.8687 | 18.6 | 49.1 | 49.9 | 20.407 |
| 250 | 23.9278 | 18.3 | 50.5 | 51.3 | 21.746 |
| 300 | 23.9891 | 18.1 | 51.2 | 52.2 | 22.625 |
| 350 | 24.0512 | 17.9 | 51.6 | 52.8 | 23.232 |
| 400 | 24.1133 | 17.6 | 51.8 | 53.2 | 23.668 |
| 450 | 24.1755 | 17.5 | 51.8 | 53.5 | 23.992 |
| 500 | 24.2384 | 17.3 | 51.7 | 53.7 | 24.241 |
| 600 | 24.3634 | 16.9 | 51.2 | 54.0 | 24.593 |
| 700 | 24.4876 | 16.6 | 50.5 | 54.1 | 24.827 |
| 800 | 24.6103 | 16.4 | 49.5 | 54.2 | 24.991 |
| 900 | 24.7315 | 16.2 | 48.4 | none | 25.110 |
| 1000 | 24.8496 | 16.0 | 47.1 | none | 25.197 |

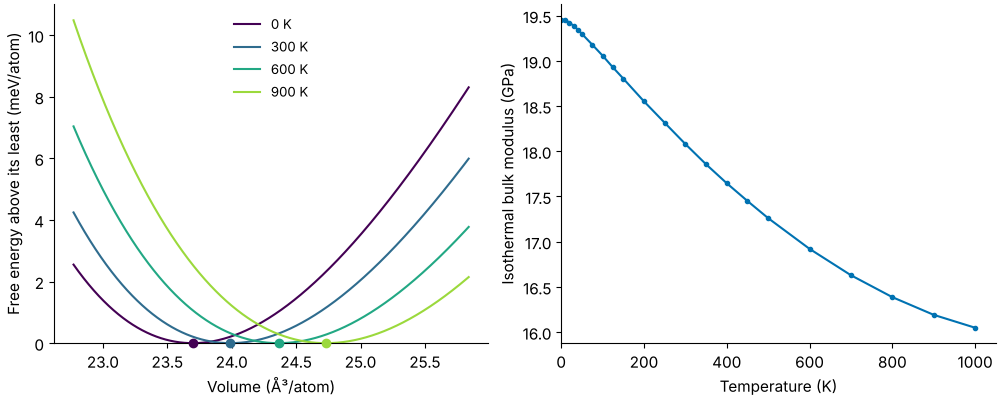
The fitted quasi-harmonic free energy of S4 against volume, each curve measured from its own lowest value, with a dot on each minimum that lies inside the range (left). The bulk modulus is the curvature at the minimum (right).

#### Error bars

The first-order calculation was repeated with a supercell of 740 atoms, a mesh of 16×8×2 and strains of ±1.0%. Its lowest mode is 0.26 THz. At 300 K the two runs give the following.

| Run | α along a (10⁻⁶/K) | along b | along c | α volume | γ = αBV/Cv | Static B (GPa) | Cp (J/(K mol of atoms)) | Entropy (J/(K mol of atoms)) |
| --- | --- | --- | --- | --- | --- | --- | --- | --- |
| Main | 5.16 | 21.57 | 26.94 | 52.24 | 0.65 | 19.48 | 22.65 | 33.81 |
| Repeated | 5.86 | 21.99 | 26.02 | 52.67 | 0.65 | 19.51 | 22.65 | 33.81 |

The fit over volume was repeated without an outer volume.

| Fit | B (GPa) | α volume (10⁻⁶/K) |
| --- | --- | --- |
| All volumes | 18.08 | 51.24 |
| Without the smallest | 18.48 | 51.00 |
| Without the largest | 17.76 | 52.56 |

The potential was tested against r²SCAN+rVV10 (with parallel spins, and U = 2.60 eV on Fe, from the calculation of U) in a cell of 20 atoms of S4, at rest and with every atom moved at random by about 0.06 Å along each axis, one way and then the opposite way. The part of the forces that changes sign is harmonic, and the part that keeps its sign is anharmonic.

| Part | DFT's rms force (eV/Å) | The potential's over DFT's, by least squares | Rms miss |
| --- | --- | --- | --- |
| Harmonic | 0.8187 | 1.00 | 11% |
| Anharmonic | 0.1789 | 0.86 | 38% |

DFT's energies can be held against its forces F, which give the energy's slope −Σ F·u along the displacements u.

| Point | Free energy (eV) | Slope (eV) |
| --- | --- | --- |
| At rest | −259.4864 | 0.1040 |
| Moved one way | −258.5892 | 1.6956 |
| Moved the opposite way | −259.0378 | −1.3595 |

The two moved cells' energies differ by 0.449 eV. By Simpson's rule, which weighs the slopes by 4/3, 1/3 and 1/3, they should differ by 0.251 eV. So a run probably ended in another electronic state, or hadn't settled.

Scaling each set of constants to match DFT gives a further row. The expansion goes as the cubic constants over the square of the harmonic ones, γ as their plain ratio, B as the harmonic ones, and the entropy as −1.5R times their logarithm.

| Value | Source | Arithmetic | Change |
| --- | --- | --- | --- |
| Volume expansion, first order (10⁻⁶/K) | supercell, mesh and strain | 52.67 − 52.24 | 0.43 |
| Volume expansion, first order (10⁻⁶/K) | the two theories | 51.24 − 52.24 | −1.00 |
| Volume expansion, first order (10⁻⁶/K) | the overall force ratio to DFT | 52.24 × (1.00²/0.86 − 1) | 8.50 |
| Volume expansion, quasi-harmonic over volume (10⁻⁶/K) | the two theories | 52.24 − 51.24 | 1.00 |
| Volume expansion, quasi-harmonic over volume (10⁻⁶/K) | the fit's range | 52.56 − 51.24 | 1.32 |
| Volume expansion, quasi-harmonic over volume (10⁻⁶/K) | the overall force ratio to DFT | 51.24 × (1.00²/0.86 − 1) | 8.34 |
| Grüneisen parameter, αBV/Cv | supercell, mesh and strain | 0.65 − 0.65 | 0.00 |
| Grüneisen parameter, αBV/Cv | the two theories | −1.00 × 0.0124, which is BV/Cv in 10⁶ K | −0.01 |
| Grüneisen parameter, αBV/Cv | the overall force ratio to DFT | 0.65 × (1.00/0.86 − 1) | 0.11 |
| Cp (J/(K mol of atoms)) | supercell, mesh and strain | 22.65 − 22.65 | 0.00 |
| Cp (J/(K mol of atoms)) | the expansion's bar | 2 × 8.57/52.24 × 0.25, which is Cp − Cv | 0.08 |
| Vibrational entropy (J/(K mol of atoms)) | supercell, mesh and strain | 33.81 − 33.81 | 0.00 |
| Vibrational entropy (J/(K mol of atoms)) | the overall force ratio to DFT | 1.5R × ln 1.00 | 0.00 |
| Static bulk modulus (GPa) | supercell, mesh and strain | 19.51 − 19.48 | 0.03 |
| Static bulk modulus (GPa) | the overall force ratio to DFT | 19.48 × (1/1.00 − 1) | 0.00 |
| Bulk modulus, quasi-harmonic over volume (GPa) | the fit's range | 18.48 − 18.08 | 0.40 |
| Bulk modulus, quasi-harmonic over volume (GPa) | the overall force ratio to DFT | 18.08 × (1/1.00 − 1) | 0.00 |

A value's bar is the root of the sum of the squares of its changes, and at least one in the last place that is printed.

### The polymorph's values

| At 300 K | Value | Error bar | The bar covers |
| --- | --- | --- | --- |
| Volume expansion, first order (10⁻⁶/K) | 52.2 | ±8.6 | supercell, mesh and strain; the two theories; the overall force ratio to DFT |
| Volume expansion, quasi-harmonic over volume (10⁻⁶/K) | 51.2 | ±8.5 | the two theories; the fit's range; the overall force ratio to DFT |
| Grüneisen parameter, αBV/Cv | 0.65 | ±0.11 | supercell, mesh and strain; the two theories; the overall force ratio to DFT |
| Cp (J/(K mol of atoms)) | 22.65 | ±0.08 | supercell, mesh and strain; the expansion's bar |
| Vibrational entropy (J/(K mol of atoms)) | 33.81 | ±0.01 | supercell, mesh and strain; the overall force ratio to DFT |
| Static bulk modulus (GPa) | 19.5 | ±0.1 | supercell, mesh and strain; the overall force ratio to DFT |
| Bulk modulus, quasi-harmonic over volume (GPa) | 18.1 | ±0.4 | the fit's range; the overall force ratio to DFT |
| Cp (J/(g K)) | 0.363 | ±0.001 | supercell, mesh and strain; the expansion's bar |
| Debye temperature of the hot limit, from the mean square frequency (K) | 482 | not calculated | nothing |

The linear expansion of S4 at 300 K, to first order and in 10⁻⁶/K, is:

| Run | Along a | Along b | Along c | Least principal value | Middle | Greatest |
| --- | --- | --- | --- | --- | --- | --- |
| Main | 5.2 | 21.6 | 26.9 | 5.2 | 8.4 | 38.7 |
| Repeated with other settings | 5.9 | 22.0 | 26.0 | 5.9 | 10.7 | 36.1 |

As a test, six supercells were drawn from the harmonic phonons' own distribution of displacements, with zero-point motion. This is the rms force that the harmonic constants miss in them, as a share of the whole, at the first of 100, 300 and 600 K where it passes 40%. The test's supercell is smaller than the phonons', and has harmonic constants of its own. A large share need not shift an element's mean frequency much.

| T (K) | All atoms of S4 | F | Si | Fe | Se |
| --- | --- | --- | --- | --- | --- |
| 300 | 28% | 46% | 24% | 31% | 25% |

No bar covers anharmonicity beyond the quasi-harmonic level or the functional's error. The test against DFT enters only as overall ratios of the forces in a fixed cell, and strains nothing, so the potential's error can be far over these bars, most of all in the bulk modulus. The potential has no spins, so magnetic order, its heat capacity and its coupling to the lattice are left out. For F in S4 46% of the rms force isn't harmonic at 300 K, so that element's motion is rough from there. No separate long-range electric term is added to the phonons, so the splitting of longitudinal from transverse optical modes is missing at Γ and rough near it. In the test of the potential in S4, DFT's energies don't match its forces, so a run probably ended in another electronic state, or hadn't settled. The force ratios there, and the bars that use them, are rough. Values above room temperature assume that the phase survives. The electrons' heat capacity is left out.

## Thermal conductivity of the lattice of polymorph S4

The phonons here are calculated in the learned interatomic potential that was used for the structure search.

Phonons carry heat in two ways. Each mode travels as a particle until it is scattered, which gives κ = Σ c·v·v·τ/V from its heat capacity c, group velocity v and lifetime τ. Where branches lie closer together than their widths, heat also passes between them like a wave. That second part, the coherence, comes from the terms of the Green–Kubo formula that join two different branches at one wave vector, each weighted by a Lorentzian of their difference in frequency with the sum of their widths. It is negligible in simple crystals, but its share grows with temperature, and it can dominate in large or soft cells. Both need the modes' widths, and so the cubic part of the energy.

### Polymorph S4

The structure (20 atoms in the primitive cell) is at rest in the potential, and its harmonic constants come from a supercell of 1720 atoms.

#### How anharmonic it is

Six supercells were drawn at each temperature from the harmonic phonons' own distribution of displacements, with zero-point motion and without modes under 0.3 THz. The measure is the rms of the force that the harmonic constants miss, over the rms of the whole force. The test's supercell is smaller than the phonons', and has harmonic constants of its own. Perturbation theory is taken here to be rough where that passes 0.4.

| T (K) | All atoms | F | Si | Fe | Se |
| --- | --- | --- | --- | --- | --- |
| 100 | 0.180 | 0.251 | 0.168 | 0.194 | 0.165 |
| 300 | 0.277 | 0.459 | 0.240 | 0.311 | 0.251 |
| 600 | 0.372 | 0.648 | 0.331 | 0.403 | 0.334 |

#### Third-order force constants

Each atom of the primitive cell was moved by ±0.03 Å along each axis, together with each atom within 6.40 Å of it, in a supercell of 160 atoms. That took 34,056 supercells. From the force F on a third atom, Φ = −[F(+,+) − F(+,−) − F(−,+) + F(−,−)]/(4h²), where h is the step. The constants were kept for the 24,692 ordered sets of three atoms, the first in the primitive cell, that all lie within that range of one another. They should not depend on the order of the three, and averaging over the orders changed them by 0.42%. They should also sum to zero over any one atom, since moving the whole crystal costs nothing. The cut-off breaks that rule slightly, and restoring it changed them by 0.61%.

#### Widths

A mode decays into two others, or merges with one, at a rate given by the golden rule, and its width is that rate over 2π. The sum runs over a mesh of 405 wave vectors, of which 112 are distinct, with tetrahedra for the conservation of energy. Natural isotopes add a width that doesn't depend on temperature. Widths here are full widths in THz, and a lifetime is τ = 1/(2π × width). These are the optical modes at Γ. The rule fails for a mode that is wider than its frequency, and overstates the isotopes' width in a flat branch. No separate long-range electric term is added to the phonons, so the splitting of longitudinal from transverse optical modes is missing at Γ and rough near it.

| Mode | THz | Width at 100 K | 300 K | 600 K | From isotopes | Lifetime at 300 K (ps) |
| --- | --- | --- | --- | --- | --- | --- |
| 4 | 0.44 | 0.0032 | 0.0099 | 0.0198 | 0.0000 | 16.1 |
| 5 | 0.48 | 0.0017 | 0.0057 | 0.0115 | 0.0000 | 27.9 |
| 6 | 0.73 | 0.0037 | 0.0119 | 0.0240 | 0.0000 | 13.3 |
| 7 | 0.76 | 0.0067 | 0.0211 | 0.0426 | 0.0000 | 7.53 |
| 8 | 0.81 | 0.0031 | 0.0108 | 0.0219 | 0.0000 | 14.8 |
| 9 | 0.92 | 0.0051 | 0.0162 | 0.0327 | 0.0002 | 9.66 |
| 10 | 1.09 | 0.0054 | 0.0169 | 0.0340 | 0.0001 | 9.33 |
| 11 | 1.23 | 0.0048 | 0.0153 | 0.0308 | 0.0001 | 10.3 |
| 12 | 1.41 | 0.0080 | 0.0252 | 0.0507 | 0.0004 | 6.22 |
| 13 | 1.43 | 0.0079 | 0.0290 | 0.0593 | 0.0002 | 5.45 |
| 14 | 1.55 | 0.0106 | 0.0339 | 0.0683 | 0.0005 | 4.62 |
| 15 | 1.99 | 0.0168 | 0.0568 | 0.1151 | 0.0006 | 2.77 |
| 16 | 2.08 | 0.0046 | 0.0147 | 0.0295 | 0.0004 | 10.6 |
| 17 | 2.28 | 0.0119 | 0.0379 | 0.0764 | 0.0007 | 4.12 |
| 18 | 2.35 | 0.0102 | 0.0360 | 0.0735 | 0.0008 | 4.32 |
| 19 | 2.76 | 0.0041 | 0.0152 | 0.0312 | 0.0008 | 9.95 |
| 20 | 2.86 | 0.0027 | 0.0093 | 0.0189 | 0.0016 | 14.6 |
| 21 | 3.11 | 0.0113 | 0.0374 | 0.0756 | 0.0030 | 3.94 |
| 22 | 3.13 | 0.0130 | 0.0416 | 0.0838 | 0.0010 | 3.74 |
| 23 | 3.34 | 0.0058 | 0.0180 | 0.0361 | 0.0012 | 8.28 |
| 24 | 3.41 | 0.0184 | 0.0688 | 0.1410 | 0.0011 | 2.27 |
| 25 | 3.57 | 0.0302 | 0.0915 | 0.1834 | 0.0040 | 1.67 |
| 26 | 3.66 | 0.0418 | 0.1367 | 0.2762 | 0.0077 | 1.10 |
| 27 | 3.76 | 0.0271 | 0.0834 | 0.1674 | 0.0020 | 1.87 |
| 28 | 4.07 | 0.0058 | 0.0169 | 0.0338 | 0.0066 | 6.78 |
| 29 | 4.08 | 0.0164 | 0.0574 | 0.1169 | 0.0039 | 2.59 |
| 30 | 4.21 | 0.0077 | 0.0232 | 0.0466 | 0.0079 | 5.12 |
| 31 | 4.47 | 0.0368 | 0.1100 | 0.2202 | 0.0121 | 1.30 |
| 32 | 4.87 | 0.0198 | 0.0603 | 0.1211 | 0.0018 | 2.56 |
| 33 | 5.09 | 0.0742 | 0.2110 | 0.4202 | 0.0002 | 0.754 |
| 34 | 5.21 | 0.0108 | 0.0419 | 0.0887 | 0.0012 | 3.69 |
| 35 | 6.03 | 0.0431 | 0.1222 | 0.2432 | 0.0343 | 1.02 |
| 36 | 6.30 | 0.0457 | 0.1415 | 0.2873 | 0.0242 | 0.961 |
| 37 | 6.35 | 0.0721 | 0.2145 | 0.4293 | 0.0096 | 0.710 |
| 38 | 6.43 | 0.0522 | 0.1455 | 0.2901 | 0.0154 | 0.989 |
| 39 | 6.56 | 0.0134 | 0.0461 | 0.0956 | 0.0038 | 3.19 |
| 40 | 6.62 | 0.0049 | 0.0192 | 0.0407 | 0.0246 | 3.63 |
| 41 | 6.67 | 0.0498 | 0.1321 | 0.2609 | 0.0235 | 1.02 |
| 42 | 6.93 | 0.0406 | 0.1156 | 0.2305 | 0.0131 | 1.24 |
| 43 | 6.98 | 0.0161 | 0.0466 | 0.0931 | 0.0014 | 3.31 |
| 44 | 7.18 | 0.0403 | 0.1123 | 0.2242 | 0.0184 | 1.22 |
| 45 | 7.47 | 0.0571 | 0.1503 | 0.2965 | 0.0095 | 0.996 |
| 46 | 7.51 | 0.0357 | 0.1157 | 0.2374 | 0.0434 | 1.00 |
| 47 | 8.69 | 0.1099 | 0.2709 | 0.5298 | 0.0000 | 0.587 |
| 48 | 9.08 | 0.0265 | 0.0665 | 0.1312 | 0.0004 | 2.38 |
| 49 | 10.78 | 0.0383 | 0.1036 | 0.2060 | 0.0029 | 1.50 |
| 50 | 10.98 | 0.0978 | 0.2335 | 0.4556 | 0.0745 | 0.517 |
| 51 | 11.01 | 0.0584 | 0.1452 | 0.2853 | 0.0207 | 0.959 |
| 52 | 11.03 | 0.0392 | 0.1124 | 0.2259 | 0.0116 | 1.28 |
| 53 | 11.63 | 0.0152 | 0.0445 | 0.0906 | 0.0105 | 2.90 |
| 54 | 12.50 | 0.0163 | 0.0394 | 0.0769 | 0.1130 | 1.04 |
| 55 | 14.34 | 0.0275 | 0.0586 | 0.1118 | 0.0322 | 1.75 |
| 56 | 14.43 | 0.0112 | 0.0259 | 0.0500 | 0.0265 | 3.04 |
| 57 | 15.05 | 0.0184 | 0.0405 | 0.0781 | 0.0121 | 3.03 |
| 58 | 15.77 | 0.0269 | 0.0569 | 0.1079 | 0.0034 | 2.64 |
| 59 | 16.09 | 0.0121 | 0.0273 | 0.0522 | 0.0171 | 3.59 |
| 60 | 26.82 | 0.0111 | 0.0141 | 0.0227 | 0.0859 | 1.59 |

Over the whole mesh at 300 K, with the branches numbered by frequency and the means weighted by heat capacity:

| Branch | Mean THz | Heat capacity (kJ/(m³ K)) | Mean speed (km/s) | Mean width (THz) | Particle conductivity (mW/(m K)) |
| --- | --- | --- | --- | --- | --- |
| 1 | 0.80 | 29.1 | 0.417 | 0.0291 | 56.5 |
| 2 | 1.23 | 29.1 | 1.031 | 0.0233 | 131.7 |
| 3 | 1.34 | 29.1 | 1.065 | 0.0248 | 132.7 |
| 4 | 1.46 | 29.1 | 0.976 | 0.0431 | 102.1 |
| 5 | 1.55 | 29.1 | 0.921 | 0.0283 | 98.7 |
| 6 | 1.64 | 29.1 | 1.151 | 0.0266 | 161.9 |
| 7 | 1.70 | 29.1 | 1.065 | 0.0313 | 108.2 |
| 8 | 1.82 | 29.0 | 1.139 | 0.0276 | 189.0 |
| 9 | 1.89 | 29.0 | 0.937 | 0.0304 | 107.2 |
| 10 | 1.99 | 29.0 | 0.985 | 0.0320 | 98.5 |
| 11 | 2.12 | 29.0 | 0.910 | 0.0419 | 69.3 |
| 12 | 2.20 | 28.9 | 0.875 | 0.0418 | 71.2 |
| 13 | 2.30 | 28.9 | 0.836 | 0.0428 | 82.9 |
| 14 | 2.40 | 28.9 | 1.155 | 0.0387 | 164.7 |
| 15 | 2.55 | 28.8 | 0.554 | 0.0476 | 18.7 |
| 16 | 2.70 | 28.8 | 0.906 | 0.0501 | 87.1 |
| 17 | 2.83 | 28.8 | 0.623 | 0.0560 | 23.3 |
| 18 | 3.02 | 28.7 | 0.940 | 0.0552 | 118.8 |
| 19 | 3.17 | 28.6 | 0.665 | 0.0559 | 111.3 |
| 20 | 3.28 | 28.6 | 0.805 | 0.0471 | 35.5 |
| 21 | 3.41 | 28.5 | 0.860 | 0.0584 | 133.6 |
| 22 | 3.50 | 28.5 | 0.865 | 0.0616 | 136.8 |
| 23 | 3.68 | 28.4 | 0.551 | 0.0698 | 16.1 |
| 24 | 3.82 | 28.4 | 0.566 | 0.0846 | 12.2 |
| 25 | 3.91 | 28.3 | 0.767 | 0.0830 | 49.6 |
| 26 | 4.11 | 28.2 | 0.727 | 0.0974 | 159.6 |
| 27 | 4.22 | 28.2 | 0.612 | 0.0759 | 23.3 |
| 28 | 4.32 | 28.1 | 0.570 | 0.0788 | 10.7 |
| 29 | 4.42 | 28.1 | 0.465 | 0.0948 | 6.2 |
| 30 | 4.54 | 28.0 | 0.671 | 0.0680 | 24.8 |
| 31 | 4.69 | 27.9 | 0.628 | 0.0750 | 42.2 |
| 32 | 4.91 | 27.8 | 0.756 | 0.0795 | 34.9 |
| 33 | 5.05 | 27.7 | 0.829 | 0.1069 | 18.2 |
| 34 | 5.83 | 27.2 | 0.705 | 0.1201 | 25.7 |
| 35 | 6.14 | 27.0 | 0.251 | 0.1207 | 1.3 |
| 36 | 6.31 | 26.9 | 0.136 | 0.1232 | 0.3 |
| 37 | 6.36 | 26.9 | 0.171 | 0.1436 | 0.4 |
| 38 | 6.41 | 26.8 | 0.119 | 0.1320 | 0.3 |
| 39 | 6.50 | 26.8 | 0.208 | 0.0718 | 2.1 |
| 40 | 6.59 | 26.7 | 0.297 | 0.0717 | 2.8 |
| 41 | 6.70 | 26.6 | 0.249 | 0.1193 | 1.1 |
| 42 | 6.82 | 26.5 | 0.186 | 0.1420 | 0.5 |
| 43 | 6.99 | 26.4 | 0.272 | 0.1025 | 1.3 |
| 44 | 7.12 | 26.3 | 0.279 | 0.1398 | 1.2 |
| 45 | 7.34 | 26.1 | 0.309 | 0.1903 | 1.5 |
| 46 | 7.54 | 25.9 | 0.458 | 0.1577 | 2.3 |
| 47 | 8.36 | 25.3 | 0.449 | 0.2261 | 1.4 |
| 48 | 8.90 | 24.8 | 0.285 | 0.1498 | 1.6 |
| 49 | 11.05 | 22.7 | 0.279 | 0.1964 | 1.5 |
| 50 | 11.59 | 22.1 | 0.803 | 0.1522 | 15.8 |
| 51 | 11.70 | 22.0 | 0.803 | 0.1401 | 13.3 |
| 52 | 12.15 | 21.5 | 1.175 | 0.1646 | 22.1 |
| 53 | 12.44 | 21.2 | 0.930 | 0.1531 | 10.3 |
| 54 | 12.66 | 21.0 | 0.605 | 0.1712 | 7.1 |
| 55 | 13.41 | 20.2 | 1.111 | 0.1660 | 25.7 |
| 56 | 13.68 | 19.9 | 1.149 | 0.1235 | 35.0 |
| 57 | 14.24 | 19.3 | 0.750 | 0.1755 | 17.4 |
| 58 | 14.50 | 19.0 | 0.941 | 0.1740 | 22.1 |
| 59 | 15.06 | 18.4 | 1.368 | 0.1000 | 46.3 |
| 60 | 26.56 | 7.8 | 0.413 | 0.3357 | 0.4 |

The heat capacity comes to 1.58 MJ/(m³ K), and the last column to 2.90 W/(m K). The mean mode moves at 0.69 km/s and has a width of 0.090 THz, against a mean spacing between branches of 26.93/60 = 0.45 THz. Weighted by the particle conductivity, the median speed is 2.22 km/s, the median lifetime 8.1 ps and the median mean free path 20 nm.

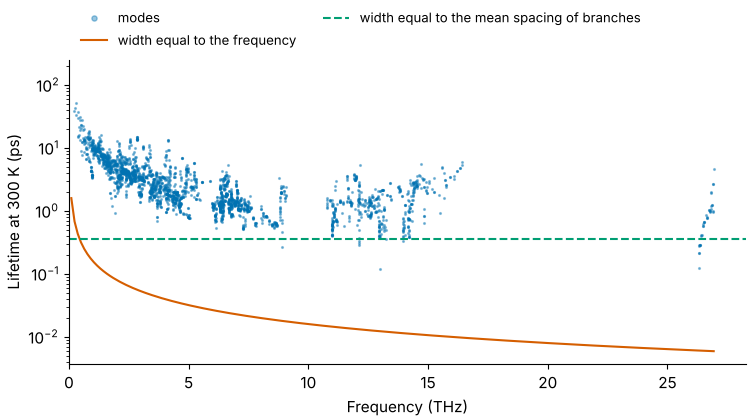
The lifetimes at 300 K of 2,500 modes of S4, picked at random from the mesh's distinct wave vectors. Modes below the dashed line overlap their neighbours, as do some above it where branches crowd. Below the solid line a mode would hardly oscillate, and none of those drawn lies there.

#### The conductivity

Conductivities are in W/(m K). x, y and z are the Cartesian axes in which the conventional cell's unit vectors are a = (1.000, 0.000, 0.000), b = (0.000, 1.000, 0.003), c = (0.000, −0.051, 0.999).

| T (K) | xx | yy | zz | yz | xz | xy | Mean as particles | Mean between branches | Mean in total | Width ÷ frequency, capped at 100%, mean by heat capacity |
| --- | --- | --- | --- | --- | --- | --- | --- | --- | --- | --- |
| 50 | 31.999 | 3.425 | 1.343 | −0.010 | 0.001 | 0.002 | 12.220 | 0.036 | 12.256 | 0.2% |
| 100 | 20.027 | 1.684 | 0.620 | −0.009 | 0.000 | 0.002 | 7.365 | 0.079 | 7.444 | 0.5% |
| 150 | 14.551 | 1.138 | 0.421 | −0.007 | 0.000 | 0.001 | 5.268 | 0.103 | 5.370 | 0.8% |
| 200 | 11.527 | 0.877 | 0.330 | −0.006 | 0.000 | 0.001 | 4.126 | 0.118 | 4.244 | 1.1% |
| 300 | 8.242 | 0.621 | 0.249 | −0.006 | 0.000 | 0.001 | 2.899 | 0.139 | 3.037 | 1.6% |
| 400 | 6.461 | 0.497 | 0.214 | −0.005 | 0.000 | 0.001 | 2.238 | 0.153 | 2.391 | 2.1% |
| 500 | 5.337 | 0.423 | 0.197 | −0.005 | 0.000 | 0.000 | 1.822 | 0.164 | 1.986 | 2.6% |
| 600 | 4.562 | 0.376 | 0.188 | −0.005 | 0.000 | 0.000 | 1.537 | 0.172 | 1.709 | 3.1% |
| 750 | 3.766 | 0.331 | 0.182 | −0.005 | 0.000 | 0.000 | 1.244 | 0.183 | 1.426 | 3.9% |
| 900 | 3.222 | 0.304 | 0.181 | −0.005 | 0.000 | 0.000 | 1.045 | 0.191 | 1.236 | 4.7% |

At 300 K the principal values are 0.249, 0.621 and 8.24, and the terms between branches give 5% of the mean. From 300 to 600 K the mean goes as T to the power −0.83, where particles with a classical heat capacity would give −1. The value at 50 K hangs on few modes, and is the least sure.

With the heat capacity C, the mean conductivity gives the diffusivity κ/C, which sets how fast a change of temperature spreads, and the effusivity √(κC), which sets how much heat a surface takes up.

| T (K) | κ (W/(m K)) | C (MJ/(m³ K)) | Diffusivity (mm²/s) | Effusivity (W √s/(m² K)) |
| --- | --- | --- | --- | --- |
| 100 | 7.44 | 1.02 | 7.28 | 2760 |
| 300 | 3.04 | 1.58 | 1.93 | 2190 |
| 600 | 1.71 | 1.70 | 1.00 | 1710 |

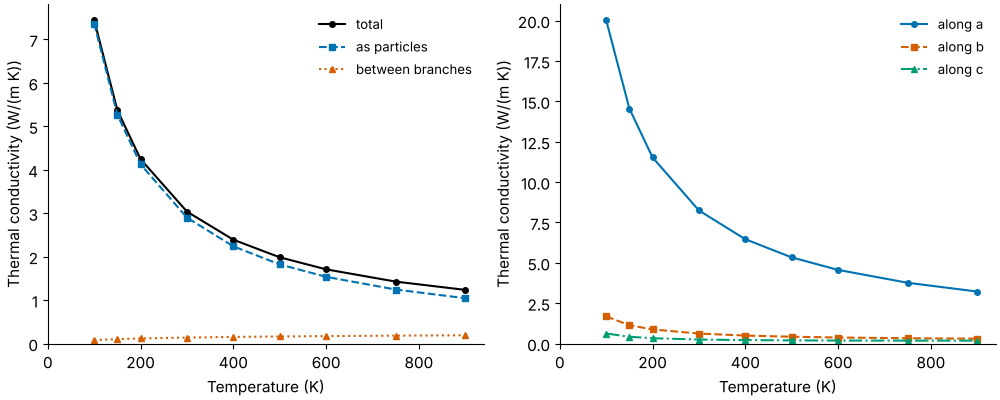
The lattice's thermal conductivity of S4, from the first run (on a mesh, with Lorentzian lines), as the mean over directions with its two parts (left), and in total along the conventional cell's axes (right).

#### Which phonons carry it

| Frequency (THz) | Particle conductivity at 300 K (mW/(m K)) |
| --- | --- |
| 0.00 to 1.35 | 875.9 |
| 1.35 to 2.69 | 936.7 |
| 2.69 to 4.04 | 508.0 |
| 4.04 to 5.39 | 319.8 |
| 5.39 to 6.73 | 31.1 |
| 6.73 to 8.08 | 7.1 |
| 8.08 to 9.43 | 3.0 |
| 9.43 to 10.77 | 0.0 |
| 10.77 to 12.12 | 51.1 |
| 12.12 to 13.47 | 36.6 |
| 13.47 to 14.81 | 69.1 |
| 14.81 to 16.16 | 57.2 |
| 16.16 to 17.51 | 2.8 |
| 17.51 to 18.85 | 0.0 |
| 18.85 to 20.20 | 0.0 |
| 20.20 to 21.55 | 0.0 |
| 21.55 to 22.89 | 0.0 |
| 22.89 to 24.24 | 0.0 |
| 24.24 to 25.59 | 0.0 |
| 25.59 to 26.93 | 0.4 |

| Mean free path up to (nm) | Share of the particle conductivity |
| --- | --- |
| 0.48 | 0.3% |
| 0.96 | 1.2% |
| 1.9 | 3.3% |
| 3.9 | 10.1% |
| 7.7 | 26.0% |
| 15 | 44.7% |
| 31 | 65.3% |
| 62 | 97.6% |
| 124 | 99.7% |

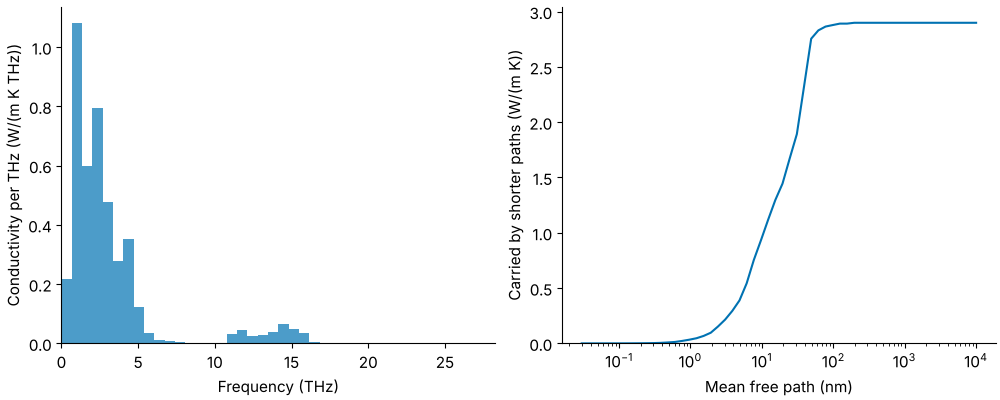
Which phonons of S4 carry the particle part of the conductivity at 300 K, by frequency (left) and accumulated over mean free path (right). Half of it comes from under 2.1 THz, and half from paths shorter than 20 nm.

Walls a distance L apart add a rate of about v/L to each mode. This is the mean conductivity with them, taking the terms between branches as unchanged, beside that of an isotopically pure crystal.

| T (K) | Large crystal | L = 10 nm | L = 30 nm | L = 100 nm | L = 1,000 nm | No isotopes |
| --- | --- | --- | --- | --- | --- | --- |
| 100 | 7.44 | 1.50 | 2.84 | 4.68 | 6.94 | 8.64 |
| 300 | 3.04 | 1.31 | 1.95 | 2.54 | 2.97 | 3.27 |
| 600 | 1.71 | 1.02 | 1.33 | 1.56 | 1.69 | 1.78 |

#### Convergence

At 300 K, as means over directions in W/(m K):

| Run | Wave vectors | Range of the constants (Å) | As particles | Between branches | Total |
| --- | --- | --- | --- | --- | --- |
| Main | 405 | 6.40 | 2.899 | 0.139 | 3.037 |
| Coarser mesh | 132 | 6.40 | 2.566 | 0.164 | 2.730 |
| Coarser mesh and shorter range | 132 | 5.25 | 2.977 | 0.158 | 3.135 |

The bar below also uses the test against r²SCAN+rVV10 that was made for the thermal expansion, in which the potential's harmonic forces were 1.00 times DFT's, and its anharmonic ones 0.86 times.

The runs' differences give an error bar on the mean at 300 K. Where the finer mesh gives more, what a mesh misses is taken to go as its spacing. The particle part goes as the harmonic constants to the power 3.5, over the square of the cubic ones, and the coherence roughly as the root of the harmonic ones. Scaling each set to match DFT's forces gives the last two rows.

| Source | Arithmetic | Change (W/(m K)) |
| --- | --- | --- |
| Mesh, carried on to an endless one | (3.037 − 2.730)/(∛(405/132) − 1) | 0.678 |
| Range of the constants | 3.135 − 2.730 | 0.405 |
| The potential against DFT, in the particle part | 2.899 × (0.86²/1.00^3.5 − 1) | −0.755 |
| The potential against DFT, in the coherence | 0.139 × (1/√1.00 − 1) | 0.000 |

The root of the sum of their squares is 1.093 W/(m K).

A finite mesh misses the longest sound waves, and relaxation times treat collisions that keep the crystal momentum as if they resisted the flow. Both tend to make the value too low, and leaving out four-phonon scattering and defects makes it too high.

### The polymorph's values

At 300 K the mean is 3.0 ± 1.1 W/(m K). That bar is the mean's alone, and covers the mesh and the range of the third-order constants, and the potential's difference from DFT. It doesn't cover the harmonic supercell's size, four-phonon scattering, the shift of frequencies with temperature or defects, which may matter more.

At 300 K S4 conducts 8.24, 0.621 and 0.250 W/(m K) along its conventional axes a, b and c. Half of its particle part comes from mean free paths under 20 nm, and grains of 30 nm would bring the mean down to 1.95 W/(m K).

The formula for the coherence counts beating within one layer, chain or molecular unit as flow, even where no force joins that unit to the next. So it can overstate the conductivity across weak bonds, and with it the mean, which the bar doesn't cover. In S4 a coarser mesh changes the value at 300 K by −10%, so it isn't converged to better than that. This is the lattice's part alone. If it is a metal, as in the DFT that relaxed it, the electrons carry heat too and scatter the phonons, and both are left out. The potential has no spins, so magnetic order, its heat capacity and its coupling to the lattice are left out. For F in S4 46% of the rms force isn't harmonic at 300 K, so that element's motion is rough from there. No separate long-range electric term is added to the phonons, so the splitting of longitudinal from transverse optical modes is missing at Γ and rough near it. In the test of the potential in S4, DFT's energies don't match its forces, so a run probably ended in another electronic state, or hadn't settled. The force ratios there, and the bars that use them, are rough. The values are for a perfect crystal, and assume that the phase survives at each temperature.



## Inelastic neutron scattering of polymorph S4

The phonons here are calculated in the learned interatomic potential that was used for the structure search.

A neutron that creates a phonon loses that phonon's energy, so the scattering at each momentum transfer Q maps the spectrum. For one mode of angular frequency ω and eigenvector e, the strength is |Σ b·exp(−Q·U·Q/2)·(Q·e)/√m|²·(n + 1)·ħ/(2ω). Σ runs over the primitive cell's N atoms, b is the natural element's coherent scattering length in pymatgen's table, U the atom's mean square displacement, m its mass and n the mode's occupation. The dynamical matrix is taken at Q with the atoms' positions in its phases, so e already holds the phase factor through which the atoms interfere. S(Q, E) is the sum of the strengths in an energy bin, averaged over the directions of Q, and divided by N and by the bin's width. Modes under 0.1 THz are left out.

### Polymorph S4

The phonons are the learned potential's, from a supercell of 1720 atoms. In each of 40 shells of Q, 0.25 1/Å thick, 100 vectors were drawn at random. The table gives S(Q, E) in thousandths of fm² per meV and atom, averaged over ranges of Q in 1/Å. Empty rows are skipped. Below the optical modes the scattering comes from few of the vectors, and is the least sure. Warming fills the low modes, but its thermal factor also weakens every one-phonon line, so the warm spectrum can lie under the cold one at high energies.

| Energy (meV) | 20 K, Q 0 to 2 | 20 K, Q 2 to 4 | 20 K, Q 4 to 6 | 20 K, Q 6 to 8 | 20 K, Q 8 to 10 | 300 K, Q 2 to 10 |
| --- | --- | --- | --- | --- | --- | --- |
| 0.0 to 2.6 | 1.9 | 42.0 | 78.7 | 167.7 | 297.9 | 616.2 |
| 2.6 to 5.3 | 9.3 | 103.8 | 229.1 | 399.8 | 625.8 | 849.0 |
| 5.3 to 7.9 | 8.0 | 86.8 | 199.8 | 363.9 | 544.6 | 602.0 |
| 7.9 to 10.5 | 5.9 | 81.6 | 189.7 | 333.9 | 535.6 | 448.6 |
| 10.5 to 13.2 | 3.6 | 51.1 | 123.6 | 209.1 | 336.1 | 234.0 |
| 13.2 to 15.8 | 3.7 | 40.2 | 94.0 | 169.4 | 264.5 | 155.9 |
| 15.8 to 18.4 | 3.4 | 30.1 | 77.5 | 137.6 | 214.7 | 112.2 |
| 18.4 to 21.1 | 2.1 | 18.3 | 47.5 | 84.5 | 134.0 | 66.5 |
| 21.1 to 23.7 | 0.7 | 6.5 | 15.1 | 26.5 | 37.7 | 15.6 |
| 23.7 to 26.3 | 3.2 | 16.4 | 44.9 | 86.9 | 124.3 | 50.4 |
| 26.3 to 29.0 | 6.3 | 28.8 | 80.5 | 154.1 | 225.4 | 85.9 |
| 29.0 to 31.6 | 3.3 | 12.8 | 36.0 | 69.3 | 103.6 | 39.9 |
| 31.6 to 34.2 | 0.9 | 2.4 | 8.8 | 16.2 | 21.9 | 8.7 |
| 34.2 to 36.8 | 0.9 | 3.7 | 12.6 | 22.2 | 32.4 | 10.0 |
| 36.8 to 39.5 | 0.3 | 1.0 | 3.5 | 5.3 | 8.4 | 2.0 |
| 42.1 to 44.7 | 0.0 | 0.1 | 0.3 | 1.1 | 1.0 | 0.4 |
| 44.7 to 47.4 | 0.6 | 2.7 | 9.3 | 14.0 | 21.1 | 7.5 |
| 47.4 to 50.0 | 0.4 | 1.7 | 6.0 | 10.5 | 13.9 | 5.3 |
| 50.0 to 52.6 | 0.6 | 2.5 | 7.9 | 14.3 | 19.7 | 7.3 |
| 52.6 to 55.3 | 0.6 | 2.4 | 8.0 | 13.8 | 19.3 | 6.8 |
| 55.3 to 57.9 | 0.2 | 0.9 | 3.1 | 5.3 | 8.5 | 2.5 |
| 57.9 to 60.5 | 0.6 | 2.1 | 6.7 | 12.8 | 18.4 | 5.4 |
| 60.5 to 63.2 | 0.2 | 0.7 | 2.2 | 3.9 | 5.1 | 1.6 |
| 63.2 to 65.8 | 0.1 | 0.3 | 1.0 | 1.5 | 1.9 | 0.7 |
| 65.8 to 68.4 | 0.1 | 0.3 | 0.5 | 1.1 | 1.2 | 0.4 |
| 107.9 to 110.5 | 0.2 | 1.2 | 1.9 | 4.8 | 5.1 | 1.0 |
| 110.5 to 113.2 | 0.1 | 0.4 | 0.6 | 1.3 | 1.9 | 0.3 |

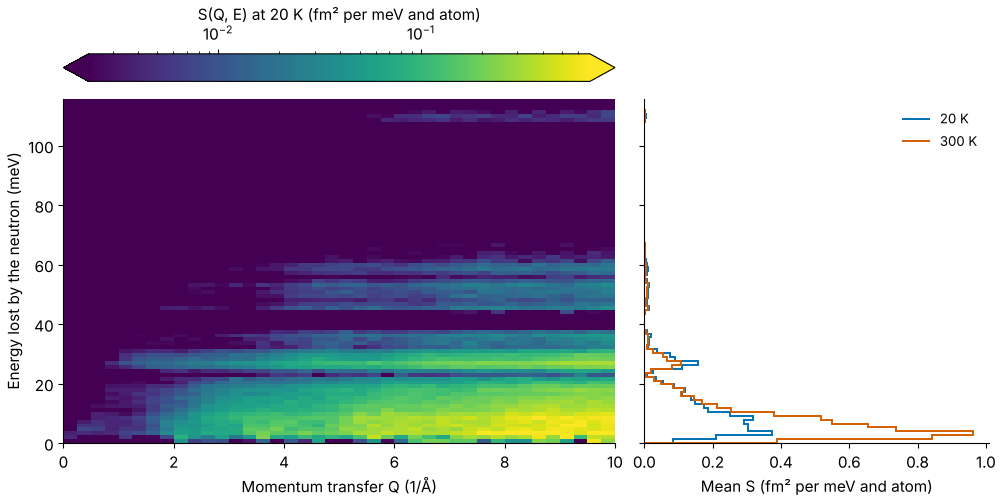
The coherent one-phonon scattering by a powder of S4 at 20 K (left, on a logarithmic scale), and its mean over Q from 2 to 10 1/Å at two temperatures (right). The speckle comes from sampling 100 vectors in each shell of Q.

These are the peaks of the mean spectrum at 20 K. A peak is a bin, 1.32 meV wide, that stands over three combined standard errors above the dip between it and any higher one. The search starts after the first bin that lies wholly above 0.1 THz, and at most the ten highest are listed.

| Energy (meV) | THz | S (fm² per meV and atom) | Standard error of S over ten batches of directions |
| --- | --- | --- | --- |
| 3.3 | 0.80 | 0.3747 | ±0.0140 |
| 8.6 | 2.07 | 0.3185 | ±0.0049 |
| 17.8 | 4.30 | 0.1192 | ±0.0017 |
| 27.0 | 6.52 | 0.1558 | ±0.0014 |
| 36.2 | 8.75 | 0.0206 | ±0.0006 |
| 45.4 | 10.98 | 0.0148 | ±0.0005 |
| 53.3 | 12.89 | 0.0148 | ±0.0002 |
| 58.6 | 14.16 | 0.0111 | ±0.0005 |
| 109.9 | 26.57 | 0.0035 | ±0.0001 |

### Limits

As a test, six supercells were drawn from the harmonic phonons' own distribution of displacements, with zero-point motion. This is the rms force that the harmonic constants miss in them, as a share of the whole, at the first of 100, 300 and 600 K where it passes 40%. The test's supercell is smaller than the phonons', and has harmonic constants of its own. A large share need not shift an element's mean frequency much.

| T (K) | All atoms of S4 | F | Si | Fe | Se |
| --- | --- | --- | --- | --- | --- |
| 300 | 28% | 46% | 24% | 31% | 25% |

The bars cover the sampling alone. Incoherent scattering, absorption, scattering by several phonons and the modes' widths are left out, as is which Q and E an instrument can reach. For F in S4 46% of the rms force isn't harmonic at 300 K, so that element's motion is rough from there. No separate long-range electric term is added to the phonons, so the splitting of longitudinal from transverse optical modes is missing at Γ and rough near it. The potential has no spins, and magnetic scattering is left out.

## Powder patterns and thermal motion of polymorph S4

DFT here is VASP in r²SCAN+rVV10.

The phonons here are calculated in the learned interatomic potential that was used for the structure search.

A powder pattern is how a laboratory would recognise the phase. The lines' places follow from the cell by Bragg's law, λ = 2d sin θ, and their strengths from the structure factor F = Σ f·exp(−2π² g·U·g)·exp(2πi g·r), summed over the atoms. Here g is the reciprocal vector of length 1/d, r an atom's place, U its tensor of mean square displacements, and f its scattering strength. For X-rays f starts at the atomic number and falls with sin θ/λ, and for neutrons it's a fixed length, which doesn't grow with the atomic number. Both come from standard tables for neutral, natural atoms. The wavelength is set to λ = 1.5406 Å (copper Kα₁) throughout.

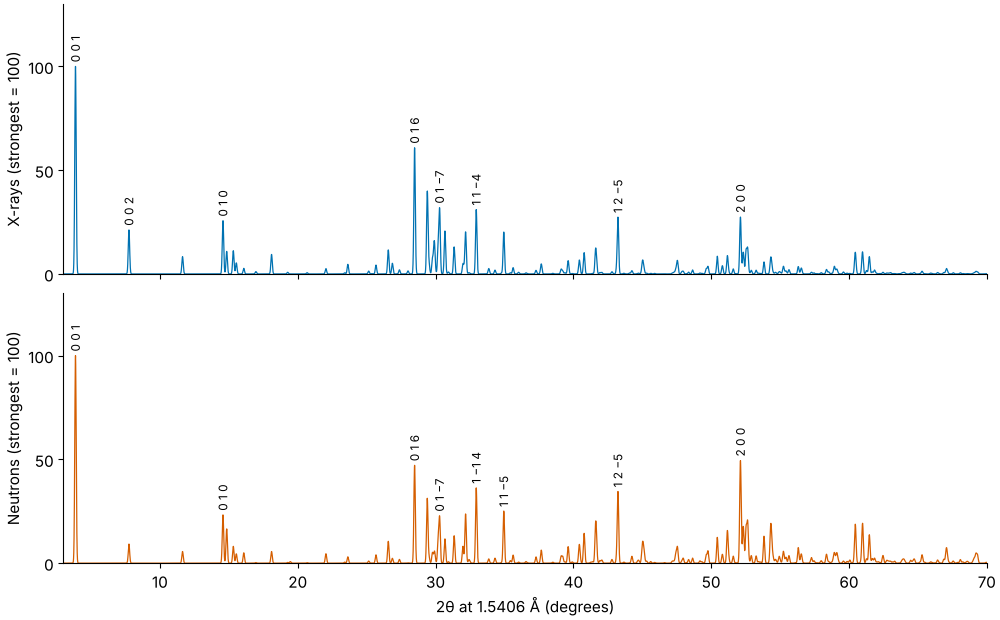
The calculated powder pattern of S4, for X-rays (top) and neutrons (bottom). Lines are given a full width of 0.12°, and some strong peaks are labelled, in the conventional cell of S4, by the reflection that adds the most at their top.

### Polymorph S4

DFT's static cell, in P1, has a = 3.499, b = 6.043 and c = 22.636 Å, with α = 93.1°, β = 90.0° and γ = 90.0°. The thermal strain comes from the learned potential's phonons in twelve strained cells. To first order it is the elastic compliance times Σ E·γ/V, where E is a mode's energy with its zero-point part, γ its Grüneisen tensor and V the volume. At 300 K that gives 0.22%, 0.68% and 0.86% along a, b and c. The cell then has a = 3.507, b = 6.084 and c = 22.830 Å, with α = 93.6°, β = 90.0° and γ = 90.0°, which is 1.7% larger in volume. The fractional coordinates are left as DFT's.

#### Thermal motion

An atom of mass m has U = Σ E·e·e*/(m·ω²), averaged over the mesh's wave vectors and summed over the branches, where E is a mode's energy with its zero-point part and e the atom's part of its eigenvector. These come from the learned potential's harmonic phonons, on a mesh of 20×12×4. A finite mesh misses a little of the longest waves' motion. At 300 K the distinct sites have the following, in Å², with B = 8π²U for the mean.

| Element and Wyckoff letter | x | y | z | Least U | Middle | Greatest | Mean U | B |
| --- | --- | --- | --- | --- | --- | --- | --- | --- |
| F a | 0.6001 | 0.2497 | 0.7436 | 0.0278 | 0.0378 | 0.0666 | 0.0441 | 3.48 |
| Si a | 0.1021 | 0.5618 | 0.9622 | 0.0094 | 0.0139 | 0.0210 | 0.0148 | 1.16 |
| Si a | 0.5998 | 0.9951 | 0.7588 | 0.0121 | 0.0148 | 0.0288 | 0.0186 | 1.47 |
| Si a | 0.1028 | 0.8183 | 0.0762 | 0.0100 | 0.0139 | 0.0195 | 0.0145 | 1.14 |
| Si a | 0.5978 | 0.3891 | 0.2922 | 0.0081 | 0.0107 | 0.0153 | 0.0114 | 0.90 |
| Fe a | 0.0978 | 0.9623 | 0.6162 | 0.0126 | 0.0131 | 0.0195 | 0.0151 | 1.19 |
| Fe a | 0.0976 | 0.8665 | 0.3647 | 0.0130 | 0.0142 | 0.0192 | 0.0155 | 1.22 |
| Fe a | 0.5977 | 0.9486 | 0.5122 | 0.0135 | 0.0138 | 0.0169 | 0.0147 | 1.16 |
| Se a | 0.1027 | 0.9352 | 0.9821 | 0.0163 | 0.0177 | 0.0206 | 0.0182 | 1.43 |
| Se a | 0.5979 | 0.2164 | 0.5935 | 0.0146 | 0.0156 | 0.0191 | 0.0164 | 1.30 |
| Se a | 0.0976 | 0.4912 | 0.2337 | 0.0086 | 0.0121 | 0.0256 | 0.0154 | 1.22 |
| Se a | 0.5979 | 0.5708 | 0.3836 | 0.0116 | 0.0129 | 0.0148 | 0.0131 | 1.03 |
| Se a | 0.5984 | 0.7753 | 0.6744 | 0.0138 | 0.0147 | 0.0235 | 0.0174 | 1.37 |
| Se a | 0.6032 | 0.9436 | 0.1341 | 0.0109 | 0.0127 | 0.0298 | 0.0178 | 1.40 |
| Se a | 0.0976 | 0.1135 | 0.4530 | 0.0135 | 0.0141 | 0.0198 | 0.0158 | 1.25 |
| Se a | 0.6017 | 0.4364 | 0.9042 | 0.0099 | 0.0132 | 0.0313 | 0.0181 | 1.43 |
| Se a | 0.0977 | 0.6916 | 0.5336 | 0.0132 | 0.0145 | 0.0180 | 0.0152 | 1.20 |
| Se a | 0.5974 | 0.0151 | 0.2973 | 0.0103 | 0.0107 | 0.0185 | 0.0131 | 1.04 |
| Se a | 0.1023 | 0.4449 | 0.0562 | 0.0170 | 0.0205 | 0.0206 | 0.0194 | 1.53 |
| Se a | 0.1001 | 0.9215 | 0.8189 | 0.0109 | 0.0132 | 0.0834 | 0.0358 | 2.83 |

| T (K) | Mean U of F | Mean U of Si | Mean U of Fe | Mean U of Se |
| --- | --- | --- | --- | --- |
| 0 | 0.0064 | 0.0026 | 0.0024 | 0.0023 |
| 100 | 0.0162 | 0.0058 | 0.0056 | 0.0064 |
| 200 | 0.0299 | 0.0102 | 0.0103 | 0.0121 |
| 300 | 0.0441 | 0.0148 | 0.0151 | 0.0180 |
| 400 | 0.0584 | 0.0195 | 0.0200 | 0.0239 |
| 600 | 0.0871 | 0.0289 | 0.0299 | 0.0357 |
| 900 | 0.1304 | 0.0432 | 0.0447 | 0.0535 |

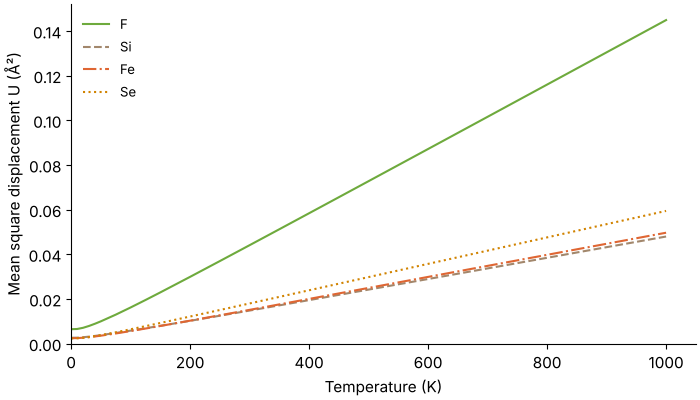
The harmonic mean square displacement along one direction in S4, averaged over directions and over each element's atoms. What remains at 0 K is zero-point motion.

#### The strongest X-ray line, worked through

For 0 0 1, d = 22.7844 Å, so 2θ = 3.87° and sin θ/λ = 0.0219 per Å. Each element's sum is over its atoms in the calculated cell of 20, and holds their phases and thermal factors.

| Element | f (electrons) | Sum, real part | Imaginary part |
| --- | --- | --- | --- |
| F | 8.96 | −0.040 | −0.998 |
| Si | 13.88 | 1.651 | 0.192 |
| Fe | 25.85 | −2.401 | 0.008 |
| Se | 33.85 | −0.317 | 0.762 |

Adding f times each sum gives |F| = 54.0 electrons. The line's strength is |F|² times the number of equivalent reflections, 2, times the Lorentz and polarisation factor (1 + cos²2θ)/(sin²θ·cos θ) = 1746.8. Neutrons have the same form without the factor 1 + cos²2θ.

#### Lines

From 2θ = 3.1° to 70°, 177 distinct reflections reach 1% of the strongest for X-rays or for neutrons. These are the 150 strongest. Reflections that overlap are listed apart.

| h k l | d (Å) | 2θ (°) | Equivalents | X-ray F (electrons) | X-ray strength (strongest = 100) | Neutron F (fm) | Neutron strength (strongest = 100) |
| --- | --- | --- | --- | --- | --- | --- | --- |
| 0 0 1 | 22.7844 | 3.87 | 2 | 54.0 | 100.0 | 18.6 | 100.0 |
| 0 0 2 | 11.3922 | 7.75 | 2 | 49.9 | 21.2 | 11.3 | 9.2 |
| 0 0 3 | 7.5948 | 11.64 | 2 | 47.1 | 8.3 | 13.2 | 5.6 |
| 0 1 0 | 6.0720 | 14.58 | 2 | 103.8 | 25.7 | 33.6 | 23.3 |
| 0 1 −1 | 5.9621 | 14.85 | 2 | 68.8 | 10.9 | 28.8 | 16.5 |
| 0 1 1 | 5.7767 | 15.33 | 2 | 72.2 | 11.2 | 20.8 | 8.1 |
| 0 0 4 | 5.6961 | 15.54 | 2 | 50.5 | 5.3 | 15.7 | 4.5 |
| 0 1 −2 | 5.5054 | 16.09 | 2 | 37.2 | 2.7 | 17.1 | 5.0 |
| 0 1 −3 | 4.8966 | 18.10 | 2 | 78.3 | 9.4 | 20.4 | 5.6 |
| 0 1 4 | 4.0287 | 22.05 | 2 | 50.2 | 2.6 | 22.3 | 4.5 |
| 0 1 −5 | 3.7611 | 23.64 | 2 | 72.7 | 4.6 | 19.5 | 3.0 |
| 1 0 −1 | 3.4668 | 25.68 | 2 | 53.4 | 2.1 | 17.0 | 2.0 |
| 1 0 1 | 3.4660 | 25.68 | 2 | 54.2 | 2.2 | 17.3 | 2.0 |
| 1 0 −2 | 3.3527 | 26.57 | 2 | 91.9 | 5.8 | 28.7 | 5.3 |
| 1 0 2 | 3.3512 | 26.58 | 2 | 92.1 | 5.8 | 28.8 | 5.3 |
| 0 1 −6 | 3.3156 | 26.87 | 2 | 87.5 | 5.1 | 19.3 | 2.3 |
| 0 0 7 | 3.2549 | 27.38 | 2 | 55.2 | 2.0 | 17.2 | 1.8 |
| 0 1 6 | 3.1315 | 28.48 | 2 | 319.9 | 60.8 | 91.7 | 47.1 |
| 1 −1 0 | 3.0375 | 29.38 | 2 | 51.6 | 1.5 | 22.2 | 2.6 |
| 1 1 0 | 3.0365 | 29.39 | 2 | 51.6 | 1.5 | 22.3 | 2.6 |
| 0 2 0 | 3.0360 | 29.40 | 2 | 154.3 | 13.2 | 50.4 | 13.4 |
| 0 2 −1 | 3.0347 | 29.41 | 2 | 207.8 | 24.0 | 49.4 | 12.9 |
| 1 −1 1 | 3.0232 | 29.52 | 2 | 66.4 | 2.4 | 16.2 | 1.4 |
| 1 1 −1 | 3.0227 | 29.53 | 2 | 67.4 | 2.5 | 16.5 | 1.4 |
| −1 1 1 | 2.9987 | 29.77 | 2 | 81.9 | 3.6 | 22.2 | 2.6 |
| 1 1 1 | 2.9972 | 29.79 | 2 | 81.1 | 3.6 | 21.9 | 2.5 |
| 1 0 −4 | 2.9875 | 29.88 | 2 | 99.1 | 5.3 | 14.8 | 1.1 |
| 1 0 4 | 2.9855 | 29.90 | 2 | 97.3 | 5.1 | 14.7 | 1.1 |
| 0 2 1 | 2.9847 | 29.91 | 2 | 68.5 | 2.5 | 17.1 | 1.5 |
| 0 2 −2 | 2.9811 | 29.95 | 2 | 96.1 | 4.9 | 23.4 | 2.8 |
| 1 1 −2 | 2.9580 | 30.19 | 2 | 112.1 | 6.6 | 33.3 | 5.6 |
| 1 −1 2 | 2.9580 | 30.19 | 2 | 112.0 | 6.6 | 33.3 | 5.6 |
| 0 1 −7 | 2.9477 | 30.30 | 2 | 241.5 | 30.4 | 65.6 | 21.5 |
| −1 1 2 | 2.9125 | 30.67 | 2 | 143.3 | 10.4 | 34.8 | 5.9 |
| 1 1 2 | 2.9107 | 30.69 | 2 | 145.3 | 10.7 | 35.2 | 6.0 |
| 1 1 −3 | 2.8515 | 31.34 | 2 | 113.2 | 6.2 | 35.4 | 5.9 |
| 1 −1 3 | 2.8510 | 31.35 | 2 | 116.5 | 6.6 | 36.3 | 6.2 |
| 0 0 8 | 2.8480 | 31.38 | 2 | 26.9 | 0.3 | 17.8 | 1.5 |
| 0 1 7 | 2.7958 | 31.99 | 2 | 94.6 | 4.1 | 42.4 | 8.1 |
| 1 0 −5 | 2.7803 | 32.17 | 2 | 150.7 | 10.4 | 52.4 | 12.3 |
| 1 0 5 | 2.7783 | 32.19 | 2 | 150.3 | 10.3 | 52.1 | 12.1 |
| 0 2 3 | 2.7594 | 32.42 | 2 | 34.8 | 0.5 | 18.9 | 1.6 |
| 1 1 −4 | 2.7163 | 32.95 | 2 | 189.7 | 15.6 | 65.3 | 18.2 |
| 1 −1 4 | 2.7155 | 32.96 | 2 | 189.1 | 15.5 | 65.4 | 18.2 |
| 0 2 4 | 2.6113 | 34.31 | 2 | 67.8 | 1.8 | 24.5 | 2.4 |
| 1 1 −5 | 2.5655 | 34.95 | 2 | 163.5 | 10.2 | 57.6 | 12.7 |
| 1 −1 5 | 2.5645 | 34.96 | 2 | 163.0 | 10.1 | 57.5 | 12.6 |
| 0 1 8 | 2.5178 | 35.63 | 2 | 91.0 | 3.0 | 32.4 | 3.9 |
| 1 1 −6 | 2.4099 | 37.28 | 2 | 51.8 | 0.9 | 21.3 | 1.5 |
| 1 −1 6 | 2.4088 | 37.30 | 2 | 50.8 | 0.9 | 21.0 | 1.5 |
| 1 0 −7 | 2.3867 | 37.66 | 2 | 88.2 | 2.5 | 31.4 | 3.3 |
| 1 0 7 | 2.3849 | 37.69 | 2 | 87.4 | 2.5 | 31.1 | 3.2 |
| 0 2 6 | 2.3011 | 39.11 | 2 | 86.2 | 2.2 | 32.0 | 3.2 |
| −1 2 1 | 2.2736 | 39.61 | 2 | 95.7 | 2.7 | 33.3 | 3.4 |
| 1 2 1 | 2.2725 | 39.63 | 2 | 96.1 | 2.7 | 33.5 | 3.4 |
| −1 2 2 | 2.2302 | 40.41 | 2 | 98.3 | 2.7 | 34.9 | 3.6 |
| 1 2 2 | 2.2290 | 40.43 | 2 | 99.4 | 2.7 | 35.2 | 3.6 |
| 1 −2 3 | 2.2272 | 40.47 | 2 | 60.5 | 1.0 | 21.9 | 1.4 |
| 1 0 −8 | 2.2117 | 40.76 | 2 | 139.7 | 5.3 | 50.6 | 7.4 |
| 1 0 8 | 2.2101 | 40.80 | 2 | 141.8 | 5.5 | 51.5 | 7.7 |
| −1 2 3 | 2.1693 | 41.60 | 2 | 144.9 | 5.5 | 54.6 | 8.3 |
| 1 2 3 | 2.1680 | 41.62 | 2 | 142.7 | 5.3 | 53.9 | 8.1 |
| 1 2 −4 | 2.1654 | 41.68 | 2 | 88.9 | 2.0 | 38.6 | 4.1 |
| 1 −2 4 | 2.1654 | 41.68 | 2 | 90.5 | 2.1 | 38.9 | 4.2 |
| 0 2 −8 | 2.1462 | 42.07 | 2 | 54.8 | 0.8 | 23.4 | 1.5 |
| −1 2 4 | 2.0952 | 43.14 | 2 | 82.5 | 1.6 | 25.6 | 1.7 |
| 1 2 4 | 2.0938 | 43.17 | 2 | 84.5 | 1.7 | 26.7 | 1.9 |
| 1 2 −5 | 2.0908 | 43.24 | 2 | 234.3 | 13.1 | 79.8 | 16.6 |
| 1 −2 5 | 2.0906 | 43.24 | 2 | 232.9 | 12.9 | 79.4 | 16.4 |
| −1 1 8 | 2.0461 | 44.23 | 2 | 60.4 | 0.8 | 26.3 | 1.7 |
| 1 1 8 | 2.0445 | 44.27 | 2 | 61.3 | 0.8 | 26.7 | 1.8 |
| 0 2 8 | 2.0143 | 44.97 | 2 | 71.6 | 1.1 | 26.1 | 1.7 |
| −1 2 5 | 2.0123 | 45.01 | 2 | 118.0 | 3.0 | 43.4 | 4.6 |
| 1 2 5 | 2.0109 | 45.05 | 2 | 118.1 | 3.0 | 43.3 | 4.5 |
| 0 2 −9 | 2.0080 | 45.12 | 2 | 69.1 | 1.0 | 27.9 | 1.9 |
| 1 2 −6 | 2.0077 | 45.12 | 2 | 51.1 | 0.6 | 25.7 | 1.6 |
| 1 −2 6 | 2.0074 | 45.13 | 2 | 51.8 | 0.6 | 25.9 | 1.6 |
| −1 1 9 | 1.9156 | 47.42 | 2 | 76.6 | 1.1 | 32.7 | 2.4 |
| 1 1 9 | 1.9142 | 47.46 | 2 | 76.7 | 1.1 | 32.6 | 2.4 |
| 1 0 −10 | 1.9113 | 47.53 | 2 | 133.2 | 3.4 | 42.9 | 4.1 |
| 1 0 10 | 1.9100 | 47.57 | 2 | 130.0 | 3.2 | 41.8 | 3.9 |
| 0 3 −5 | 1.8949 | 47.97 | 2 | 79.7 | 1.2 | 32.5 | 2.3 |
| 0 2 −10 | 1.8805 | 48.36 | 2 | 68.9 | 0.9 | 28.4 | 1.7 |
| 0 3 4 | 1.8701 | 48.65 | 2 | 102.9 | 1.9 | 33.8 | 2.4 |
| 0 3 −6 | 1.8351 | 49.64 | 2 | 96.3 | 1.6 | 31.8 | 2.1 |
| 1 2 −8 | 1.8309 | 49.76 | 2 | 101.2 | 1.8 | 37.4 | 2.9 |
| 1 −2 8 | 1.8304 | 49.77 | 2 | 102.1 | 1.8 | 37.9 | 2.9 |
| 0 3 5 | 1.8077 | 50.44 | 2 | 225.3 | 8.5 | 78.7 | 12.4 |
| −1 1 10 | 1.7960 | 50.79 | 2 | 114.3 | 2.2 | 34.3 | 2.3 |
| 1 1 10 | 1.7948 | 50.83 | 2 | 113.2 | 2.1 | 33.8 | 2.3 |
| 1 0 −11 | 1.7841 | 51.16 | 2 | 168.6 | 4.6 | 64.7 | 8.2 |
| 1 0 11 | 1.7829 | 51.20 | 2 | 169.6 | 4.7 | 65.2 | 8.3 |
| 0 1 12 | 1.7803 | 51.28 | 2 | 61.1 | 0.6 | 30.5 | 1.8 |
| 0 3 −7 | 1.7699 | 51.60 | 2 | 119.3 | 2.3 | 39.2 | 3.0 |
| 2 0 0 | 1.7536 | 52.11 | 2 | 344.5 | 18.5 | 133.1 | 33.6 |
| 0 0 13 | 1.7526 | 52.14 | 2 | 240.5 | 9.0 | 91.0 | 15.7 |
| −1 2 8 | 1.7473 | 52.32 | 2 | 157.0 | 3.8 | 59.8 | 6.8 |
| 1 −3 2 | 1.7473 | 52.32 | 2 | 99.1 | 1.5 | 33.8 | 2.2 |
| 1 3 −2 | 1.7469 | 52.33 | 2 | 98.8 | 1.5 | 33.7 | 2.1 |
| 1 2 8 | 1.7461 | 52.35 | 2 | 159.8 | 3.9 | 60.7 | 7.0 |
| −1 3 1 | 1.7409 | 52.52 | 2 | 175.6 | 4.7 | 60.6 | 6.9 |
| 0 3 6 | 1.7409 | 52.52 | 2 | 91.4 | 1.3 | 35.5 | 2.4 |
| 1 3 1 | 1.7402 | 52.55 | 2 | 177.9 | 4.8 | 61.4 | 7.1 |
| 1 1 −11 | 1.7375 | 52.63 | 2 | 200.5 | 6.1 | 72.9 | 9.9 |
| 1 −1 11 | 1.7366 | 52.66 | 2 | 200.7 | 6.1 | 73.0 | 10.0 |
| 1 −3 3 | 1.7292 | 52.91 | 2 | 77.3 | 0.9 | 31.7 | 1.9 |
| 1 3 −3 | 1.7289 | 52.92 | 2 | 75.3 | 0.9 | 30.9 | 1.8 |
| −1 3 2 | 1.7189 | 53.25 | 2 | 81.1 | 1.0 | 32.1 | 1.9 |
| 1 3 2 | 1.7181 | 53.27 | 2 | 77.2 | 0.9 | 30.6 | 1.7 |
| 0 3 −8 | 1.7016 | 53.83 | 2 | 197.8 | 5.7 | 81.4 | 11.9 |
| −1 3 3 | 1.6883 | 54.29 | 2 | 127.1 | 2.3 | 55.3 | 5.4 |
| 1 3 3 | 1.6875 | 54.32 | 2 | 127.6 | 2.3 | 55.7 | 5.5 |
| −1 1 11 | 1.6871 | 54.34 | 2 | 128.2 | 2.3 | 54.5 | 5.3 |
| 1 1 11 | 1.6859 | 54.38 | 2 | 129.2 | 2.4 | 54.8 | 5.3 |
| 2 −1 0 | 1.6849 | 54.41 | 2 | 67.9 | 0.7 | 31.4 | 1.7 |
| 2 1 0 | 1.6846 | 54.42 | 2 | 68.5 | 0.7 | 31.7 | 1.8 |
| 1 0 −12 | 1.6702 | 54.93 | 2 | 60.8 | 0.5 | 28.8 | 1.4 |
| −1 2 9 | 1.6618 | 55.23 | 2 | 117.7 | 1.9 | 39.3 | 2.7 |
| 1 2 9 | 1.6607 | 55.27 | 2 | 114.1 | 1.8 | 38.1 | 2.5 |
| 0 1 13 | 1.6561 | 55.44 | 2 | 92.1 | 1.1 | 37.5 | 2.4 |
| 0 3 −9 | 1.6322 | 56.32 | 2 | 164.9 | 3.6 | 66.5 | 7.4 |
| 0 0 14 | 1.6275 | 56.50 | 2 | 86.6 | 1.0 | 33.3 | 1.8 |
| 1 3 −6 | 1.6260 | 56.55 | 2 | 92.2 | 1.1 | 31.1 | 1.6 |
| 1 −3 6 | 1.6260 | 56.56 | 2 | 92.7 | 1.1 | 31.2 | 1.6 |
| −1 2 10 | 1.5801 | 58.35 | 2 | 89.7 | 1.0 | 33.4 | 1.8 |
| 1 2 10 | 1.5791 | 58.39 | 2 | 89.4 | 1.0 | 33.2 | 1.7 |
| 0 2 12 | 1.5658 | 58.94 | 2 | 170.4 | 3.4 | 53.4 | 4.4 |
| 0 3 −10 | 1.5632 | 59.04 | 2 | 91.0 | 1.0 | 35.5 | 2.0 |
| 0 2 −13 | 1.5614 | 59.12 | 2 | 129.1 | 2.0 | 51.0 | 4.0 |
| −2 1 6 | 1.5306 | 60.43 | 2 | 226.4 | 5.7 | 82.5 | 10.2 |
| 2 1 6 | 1.5295 | 60.48 | 2 | 228.7 | 5.8 | 83.5 | 10.5 |
| 2 −2 0 | 1.5188 | 60.95 | 2 | 110.0 | 1.3 | 47.3 | 3.3 |
| 2 −2 1 | 1.5185 | 60.96 | 2 | 151.1 | 2.5 | 44.3 | 2.9 |
| 2 2 0 | 1.5182 | 60.98 | 2 | 113.2 | 1.4 | 48.1 | 3.4 |
| 2 2 −1 | 1.5182 | 60.98 | 2 | 148.4 | 2.4 | 43.1 | 2.8 |
| 0 4 0 | 1.5180 | 60.99 | 2 | 100.6 | 1.1 | 39.9 | 2.4 |
| 0 4 −2 | 1.5174 | 61.02 | 2 | 157.8 | 2.7 | 64.9 | 6.2 |
| 2 1 −7 | 1.5074 | 61.46 | 2 | 172.1 | 3.2 | 58.2 | 5.0 |
| 0 4 −3 | 1.5071 | 61.48 | 2 | 133.2 | 1.9 | 49.3 | 3.6 |
| 2 −1 7 | 1.5068 | 61.49 | 2 | 174.9 | 3.3 | 58.9 | 5.1 |
| −2 1 7 | 1.4861 | 62.44 | 2 | 68.0 | 0.5 | 38.9 | 2.2 |
| 2 1 7 | 1.4850 | 62.49 | 2 | 64.4 | 0.4 | 37.6 | 2.0 |
| 1 3 −10 | 1.4279 | 65.29 | 2 | 78.2 | 0.6 | 37.0 | 1.8 |
| 1 −3 10 | 1.4277 | 65.30 | 2 | 78.2 | 0.6 | 36.9 | 1.8 |
| 0 2 14 | 1.3979 | 66.88 | 2 | 86.9 | 0.7 | 37.6 | 1.8 |
| 0 2 −15 | 1.3943 | 67.07 | 2 | 131.7 | 1.5 | 56.2 | 4.1 |
| −1 4 3 | 1.3566 | 69.20 | 2 | 84.2 | 0.6 | 42.3 | 2.2 |
| 1 4 3 | 1.3561 | 69.23 | 2 | 83.4 | 0.6 | 42.0 | 2.2 |
| 1 −4 5 | 1.3545 | 69.32 | 2 | 61.6 | 0.3 | 37.2 | 1.7 |
| 1 4 −5 | 1.3544 | 69.32 | 2 | 63.2 | 0.3 | 37.8 | 1.8 |

### Limits

As a test, six supercells were drawn from the harmonic phonons' own distribution of displacements, with zero-point motion. This is the rms force that the harmonic constants miss in them, as a share of the whole, at the first of 100, 300 and 600 K where it passes 40%. The test's supercell is smaller than the phonons', and has harmonic constants of its own. A large share need not shift an element's mean frequency much.

| T (K) | All atoms of S4 | F | Si | Fe | Se |
| --- | --- | --- | --- | --- | --- |
| 300 | 28% | 46% | 24% | 31% | 25% |

Texture, absorption, anomalous scattering and diffuse scattering are left out. The neutron pattern is the nuclei's alone, with no magnetic lines. For F in S4 46% of the rms force isn't harmonic at 300 K, so that element's motion is rough from there. No separate long-range electric term is added to the phonons, so the splitting of longitudinal from transverse optical modes is missing at Γ and rough near it. Fluorescence from Fe would raise the background at this wavelength (copper Kα₁).

## Local structure and the atoms' vibrations of polymorph S4

The phonons here are calculated in the learned interatomic potential that was used for the structure search.

Total scattering and X-ray absorption fine structure see distances between atoms, blurred by vibration. Neighbours tend to move together, so the blur is less than their separate motions would give. For two atoms joined by the unit vector d, the mean square relative displacement is σ² = d·U₁·d + d·U₂·d − 2⟨(d·u₁)(d·u₂)⟩, where U is an atom's own mean square displacement and the last term is summed over all the phonons with their phases.

### Polymorph S4

The phonons are the learned potential's, from a supercell of 1720 atoms and a mesh of 20×12×4 wave vectors. Distances are those of its static structure, with no thermal expansion.

#### Near contacts

Each row is a set of contacts that symmetry makes equal, in the first shell of its two elements. Two elements are listed if their shortest distance is within 1.25 times the larger of their nearest-neighbour distances. A shell ends at the widest gap in their distances that begins within 1.35 times the shortest. σ² is in Å². The last column is the share of the two atoms' separate motion at 300 K that their moving together removes.

| Pair | Length (Å) | In the primitive cell | σ² at 20 K | σ² at 100 K | σ² at 200 K | σ² at 300 K | σ² at 450 K | σ² at 600 K | Correlation |
| --- | --- | --- | --- | --- | --- | --- | --- | --- | --- |
| Si–F | 1.584 | 1 | 0.0017 | 0.0017 | 0.0017 | 0.0017 | 0.0019 | 0.0022 | 97% |
| Si–Se | 2.253 | 1 | 0.0020 | 0.0021 | 0.0024 | 0.0029 | 0.0038 | 0.0049 | 92% |
| Si–Se | 2.260 | 1 | 0.0021 | 0.0021 | 0.0024 | 0.0030 | 0.0040 | 0.0051 | 86% |
| Si–Se | 2.266 | 1 | 0.0020 | 0.0020 | 0.0023 | 0.0028 | 0.0037 | 0.0047 | 92% |
| Si–Se | 2.267 | 1 | 0.0020 | 0.0020 | 0.0023 | 0.0028 | 0.0038 | 0.0048 | 92% |
| Si–Se | 2.268 | 2 | 0.0020 | 0.0020 | 0.0023 | 0.0028 | 0.0037 | 0.0047 | 90% |
| Si–Se | 2.269 | 1 | 0.0020 | 0.0020 | 0.0023 | 0.0028 | 0.0038 | 0.0048 | 91% |
| Si–Se | 2.271 | 1 | 0.0020 | 0.0021 | 0.0024 | 0.0029 | 0.0038 | 0.0049 | 93% |
| Si–Se | 2.273 | 1 | 0.0021 | 0.0022 | 0.0025 | 0.0031 | 0.0042 | 0.0054 | 89% |
| Si–Se | 2.285 | 2 | 0.0020 | 0.0021 | 0.0024 | 0.0029 | 0.0039 | 0.0050 | 87% |
| Si–Se | 2.286 | 2 | 0.0020 | 0.0021 | 0.0024 | 0.0030 | 0.0039 | 0.0050 | 87% |
| Si–Se | 2.292 | 2 | 0.0021 | 0.0022 | 0.0025 | 0.0030 | 0.0041 | 0.0052 | 85% |
| Fe–Fe | 2.891 | 2 | 0.0038 | 0.0055 | 0.0091 | 0.0131 | 0.0192 | 0.0255 | 51% |
| Fe–Fe | 3.495 | 1 | 0.0041 | 0.0062 | 0.0106 | 0.0153 | 0.0225 | 0.0298 | 39% |
| Fe–Fe | 3.495 | 1 | 0.0045 | 0.0075 | 0.0130 | 0.0189 | 0.0280 | 0.0372 | 27% |
| Fe–Fe | 3.495 | 1 | 0.0042 | 0.0070 | 0.0121 | 0.0176 | 0.0260 | 0.0345 | 35% |
| Fe–Fe | 3.788 | 2 | 0.0045 | 0.0080 | 0.0140 | 0.0205 | 0.0303 | 0.0403 | 35% |
| Fe–Se | 2.359 | 1 | 0.0022 | 0.0024 | 0.0033 | 0.0045 | 0.0065 | 0.0085 | 85% |
| Fe–Se | 2.381 | 1 | 0.0022 | 0.0024 | 0.0033 | 0.0045 | 0.0065 | 0.0085 | 85% |
| Fe–Se | 2.397 | 1 | 0.0024 | 0.0027 | 0.0039 | 0.0053 | 0.0077 | 0.0101 | 85% |
| Fe–Se | 2.430 | 2 | 0.0024 | 0.0028 | 0.0041 | 0.0057 | 0.0083 | 0.0108 | 81% |
| Fe–Se | 2.446 | 2 | 0.0027 | 0.0033 | 0.0050 | 0.0071 | 0.0102 | 0.0135 | 78% |
| Fe–Se | 2.446 | 2 | 0.0025 | 0.0030 | 0.0044 | 0.0061 | 0.0088 | 0.0116 | 79% |
| Fe–Se | 2.515 | 2 | 0.0026 | 0.0031 | 0.0046 | 0.0065 | 0.0094 | 0.0123 | 77% |
| Fe–Se | 2.539 | 2 | 0.0029 | 0.0037 | 0.0058 | 0.0082 | 0.0120 | 0.0159 | 73% |
| Fe–Se | 2.563 | 2 | 0.0029 | 0.0035 | 0.0054 | 0.0077 | 0.0112 | 0.0148 | 70% |

Where a shell is narrow, a measurement sees its thermal σ² and the static variance of its lengths added together. By kind, and split at any gap of over 0.2 Å, these are:

| Pair | Contacts in the primitive cell | Mean length (Å) | Static variance (Å²) | Thermal σ² at 20 K (Å²) | At 300 K | Range of lengths (Å) | Range of σ² at 300 K |
| --- | --- | --- | --- | --- | --- | --- | --- |
| Si–F | 1 | 1.584 | 0.0000 | 0.0017 | 0.0017 | 1.584 to 1.584 | 0.0017 to 0.0017 |
| Si–Se | 15 | 2.275 | 0.0001 | 0.0020 | 0.0029 | 2.253 to 2.292 | 0.0028 to 0.0031 |
| Fe–Fe from 2.89 Å | 2 | 2.891 | 0.0000 | 0.0038 | 0.0131 | 2.891 to 2.891 | 0.0131 to 0.0131 |
| Fe–Fe from 3.50 Å | 3 | 3.495 | 0.0000 | 0.0043 | 0.0173 | 3.495 to 3.495 | 0.0153 to 0.0189 |
| Fe–Fe from 3.79 Å | 2 | 3.788 | 0.0000 | 0.0045 | 0.0205 | 3.788 to 3.788 | 0.0205 to 0.0205 |
| Fe–Se | 15 | 2.468 | 0.0041 | 0.0026 | 0.0065 | 2.359 to 2.563 | 0.0045 to 0.0082 |

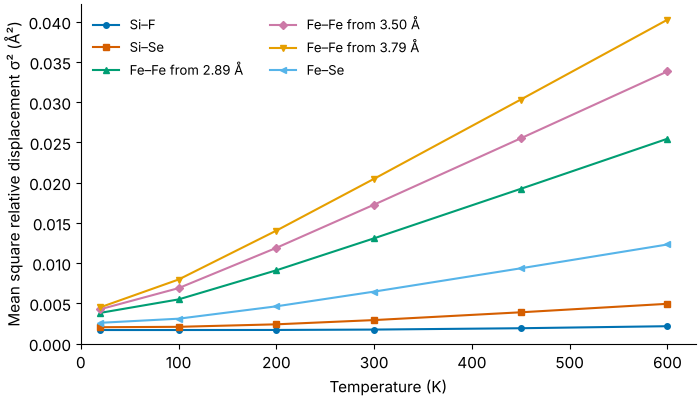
The mean σ² of each kind of near contact in S4. A stiff bond has a small value that rises slowly.

#### Pair distribution

Every pair within 13.5 Å adds a Gaussian of variance σ² at its distance. With ρᵢⱼ(r) the pairs of two elements per Å and per atom, each counted from both of its atoms, ρ the atoms per Å³ and w an element's weight, G(r) = Σ wᵢ·wⱼ·ρᵢⱼ(r)/(⟨w⟩²·r) − 4πr·ρ. Here ρ = 1/23.598. For X-rays w is taken as the atomic number, and for neutrons it is the natural element's scattering length in pymatgen's table. At 300 K, in 1/Å²:

| r (Å) | X-rays | neutrons |
| --- | --- | --- |
| 1.20 | −0.64 | −0.64 |
| 1.30 | −0.69 | −0.69 |
| 1.40 | −0.75 | −0.75 |
| 1.50 | −0.79 | −0.76 |
| 1.60 | −0.76 | −0.61 |
| 1.70 | −0.90 | −0.90 |
| 1.80 | −0.96 | −0.96 |
| 1.90 | −1.01 | −1.01 |
| 2.00 | −1.07 | −1.07 |
| 2.10 | −1.10 | −1.10 |
| 2.20 | 0.12 | 0.12 |
| 2.30 | 2.24 | 2.38 |
| 2.40 | 1.39 | 1.90 |
| 2.50 | 1.07 | 1.57 |
| 2.60 | −0.24 | 0.00 |
| 2.70 | −1.15 | −1.05 |
| 2.80 | −1.30 | −1.15 |
| 2.90 | −1.27 | −1.06 |
| 3.00 | −1.35 | −1.20 |
| 3.10 | −1.33 | −1.18 |
| 3.20 | −1.12 | −0.96 |
| 3.30 | −0.57 | −0.55 |
| 3.40 | 0.89 | 0.69 |
| 3.50 | 2.15 | 1.84 |
| 3.60 | 2.22 | 1.93 |
| 3.70 | 2.90 | 2.44 |
| 3.80 | 3.47 | 2.82 |
| 3.90 | 2.40 | 1.90 |
| 4.00 | 0.90 | 0.67 |
| 4.10 | 0.18 | 0.11 |
| 4.20 | −0.28 | −0.27 |
| 4.30 | −0.92 | −0.87 |
| 4.40 | −1.47 | −1.40 |
| 4.50 | −1.65 | −1.53 |
| 4.60 | −1.41 | −1.27 |
| 4.70 | −0.90 | −0.79 |
| 4.80 | −0.56 | −0.51 |
| 4.90 | −0.48 | −0.47 |
| 5.00 | −0.49 | −0.49 |
| 5.10 | −0.51 | −0.51 |
| 5.20 | −0.59 | −0.53 |
| 5.30 | −0.61 | −0.46 |
| 5.40 | −0.38 | −0.11 |
| 5.50 | −0.27 | 0.11 |
| 5.60 | −0.50 | −0.08 |
| 5.70 | −0.61 | −0.24 |
| 5.80 | −0.30 | −0.02 |
| 5.90 | 0.23 | 0.40 |
| 6.00 | 0.70 | 0.73 |
| 6.10 | 1.12 | 0.94 |
| 6.20 | 1.24 | 0.86 |
| 6.30 | 0.76 | 0.33 |
| 6.40 | −0.03 | −0.34 |
| 6.50 | −0.52 | −0.67 |
| 6.60 | −0.52 | −0.52 |
| 6.70 | −0.01 | 0.06 |
| 6.80 | 0.95 | 0.99 |
| 6.90 | 1.77 | 1.72 |
| 7.00 | 1.77 | 1.65 |
| 7.10 | 1.09 | 0.99 |
| 7.20 | 0.60 | 0.57 |
| 7.30 | 0.55 | 0.61 |
| 7.40 | 0.50 | 0.60 |
| 7.50 | 0.21 | 0.28 |
| 7.60 | −0.14 | −0.12 |
| 7.70 | −0.42 | −0.42 |
| 7.80 | −0.58 | −0.58 |
| 7.90 | −0.69 | −0.64 |
| 8.00 | −0.89 | −0.78 |

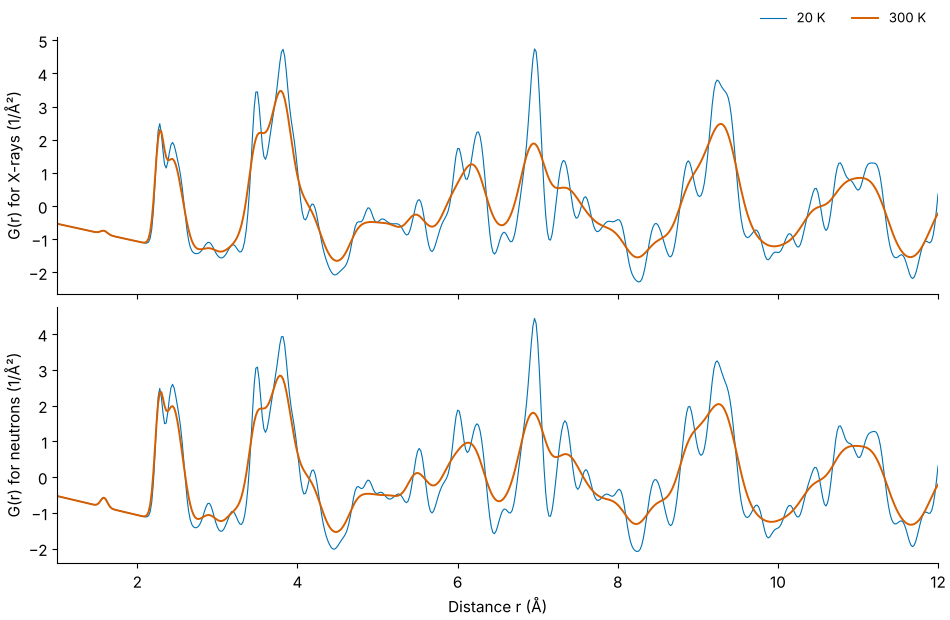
The reduced pair distribution function of S4 at 20 and 300 K, weighted for X-rays and for neutrons. The peaks' widths come from harmonic vibration alone, with no instrument's blur.

#### Kinetic energies and isotopes

An atom's kinetic energy K is half of its share of every mode's energy, and its mean force constant is its mass times its mean square angular frequency. K exceeds the classical 3kT/2 by an amount that, when hot, goes as the force constant over the mass, so among one element's sites the stiffest draws the heavy isotopes most. Modes too soft to count elsewhere are given their classical energy here. For a nominal isotope one unit heavier than the element's mean mass m, whether or not it has one, ln β = (K/kT − 3/2)/(m + 1), to first order in the mass. For the first site below at 300 K that is (49.705/25.852 − 1.5)/(19.00 + 1) = 21.14×10⁻³. Between two phases at equilibrium the difference of their 1000 ln β is the vibrational part of the fractionation, per thousand. In the heaviest elements the nucleus's size matters more.

| Element | Atoms | Nearest neighbour (Å) | K at 20 K (meV) | K at 300 K | K at 600 K | Force constant (N/m) | 1000 ln β at 300 K | At 600 K |
| --- | --- | --- | --- | --- | --- | --- | --- | --- |
| F | 1 | 1.584 | 28.792 | 49.705 | 83.840 | 201 | 21.14 | 6.08 |
| Si | 1 | 2.269 | 35.148 | 49.931 | 83.433 | 267 | 14.83 | 3.91 |
| Si | 1 | 1.584 | 39.566 | 53.916 | 85.947 | 390 | 20.13 | 5.58 |
| Si | 1 | 2.266 | 35.166 | 49.943 | 83.440 | 267 | 14.85 | 3.91 |
| Si | 1 | 2.260 | 33.784 | 49.035 | 82.931 | 243 | 13.64 | 3.57 |
| Fe | 1 | 2.381 | 16.894 | 41.555 | 78.965 | 125 | 1.89 | 0.48 |
| Fe | 1 | 2.397 | 15.432 | 41.157 | 78.761 | 107 | 1.62 | 0.41 |
| Fe | 1 | 2.359 | 17.519 | 41.794 | 79.088 | 136 | 2.05 | 0.52 |
| Se | 1 | 2.267 | 14.414 | 41.338 | 78.876 | 167 | 1.24 | 0.32 |
| Se | 1 | 2.359 | 12.302 | 40.383 | 78.368 | 102 | 0.78 | 0.20 |
| Se | 1 | 2.292 | 13.533 | 41.024 | 78.710 | 146 | 1.09 | 0.28 |
| Se | 1 | 2.273 | 13.475 | 40.735 | 78.553 | 126 | 0.95 | 0.24 |
| Se | 1 | 2.253 | 13.196 | 40.779 | 78.578 | 129 | 0.97 | 0.25 |
| Se | 1 | 2.286 | 13.786 | 41.080 | 78.740 | 150 | 1.11 | 0.29 |
| Se | 1 | 2.397 | 12.041 | 40.281 | 78.315 | 95 | 0.73 | 0.18 |
| Se | 1 | 2.285 | 13.861 | 41.102 | 78.752 | 151 | 1.12 | 0.29 |
| Se | 1 | 2.381 | 12.843 | 40.498 | 78.427 | 109 | 0.83 | 0.21 |
| Se | 1 | 2.260 | 13.870 | 40.888 | 78.632 | 136 | 1.02 | 0.26 |
| Se | 1 | 2.266 | 14.325 | 41.321 | 78.868 | 166 | 1.23 | 0.32 |
| Se | 1 | 2.268 | 13.655 | 41.252 | 78.831 | 161 | 1.20 | 0.31 |

### Limits

As a test, six supercells were drawn from the harmonic phonons' own distribution of displacements, with zero-point motion. This is the rms force that the harmonic constants miss in them, as a share of the whole, at the first of 100, 300 and 600 K where it passes 40%. The test's supercell is smaller than the phonons', and has harmonic constants of its own. A large share need not shift an element's mean frequency much.

| T (K) | All atoms of S4 | F | Si | Fe | Se |
| --- | --- | --- | --- | --- | --- |
| 300 | 28% | 46% | 24% | 31% | 25% |

The motion is harmonic, so the peaks are symmetric. These values have no error bar of their own. The potential has no spins, so magnetic order, its heat capacity and its coupling to the lattice are left out. For F in S4 46% of the rms force isn't harmonic at 300 K, so that element's motion is rough from there. No separate long-range electric term is added to the phonons, so the splitting of longitudinal from transverse optical modes is missing at Γ and rough near it.

## Molecular dynamics of Fe3Si4Se12F, polymorph S4

Classical molecular dynamics in a learned interatomic potential, by velocity Verlet with stochastic rescaling of the velocities and of the cell, which sample the constant-temperature, constant-pressure ensemble. It asks whether the structure survives heat, where it melts, and how its atoms move. The nuclei are classical, which overstates the heat capacity and the expansion of light or stiffly bound atoms near room temperature, and understates their motion. The potential has no explicit electrons or spins. The runs last tens of picoseconds in small boxes, so surviving them shows that nothing happens quickly, and says nothing of slow decomposition.

### The box

Relaxed again in the learned potential, the cell has 20 atoms, with a = 3.495, b = 6.005 and c = 22.514 Å, α = 92.8°, β = 90.0° and γ = 90.0°. Its volume is 23.599 Å³ per atom, 1.3% less than in r²SCAN+rVV10. This is the smallest cell with its shortest edges, and all directions below refer to it.

| Atom | Element | x | y | z |
| --- | --- | --- | --- | --- |
| 1 | F | 0.0000 | 0.7527 | 0.2568 |
| 2 | Si | 0.5000 | 0.4383 | 0.0374 |
| 3 | Si | 0.0000 | 0.0058 | 0.2400 |
| 4 | Si | 0.5000 | 0.1829 | 0.9234 |
| 5 | Si | 0.0000 | 0.6094 | 0.7080 |
| 6 | Fe | 0.5000 | 0.0461 | 0.3855 |
| 7 | Fe | 0.5000 | 0.1331 | 0.6363 |
| 8 | Fe | 1.0000 | 0.0424 | 0.4878 |
| 9 | Se | 0.5000 | 0.0643 | 0.0174 |
| 10 | Se | 0.0000 | 0.7767 | 0.4071 |
| 11 | Se | 0.5000 | 0.5037 | 0.7662 |
| 12 | Se | 0.0000 | 0.4327 | 0.6164 |
| 13 | Se | 0.0000 | 0.2321 | 0.3227 |
| 14 | Se | 0.0000 | 0.0579 | 0.8654 |
| 15 | Se | 0.5000 | 0.8863 | 0.5494 |
| 16 | Se | 0.0000 | 0.5633 | 0.0952 |
| 17 | Se | 0.5000 | 0.3100 | 0.4679 |
| 18 | Se | 1.0000 | 0.9849 | 0.7043 |
| 19 | Se | 0.5000 | 0.5565 | 0.9431 |
| 20 | Se | 0.5000 | 0.0741 | 0.1793 |

It was repeated 4×3×1 times, which gives 240 atoms and a box 14.0 Å wide at its narrowest. The time step was 2 fs, set by the lightest atom.

### Heating until it flows

Three independent runs began at 100 K and were heated at 20 K/ps at zero pressure, with the cell free to change size and shape. The first run's table has every element. Each row is a mean over 2 ps. An element's order is the projection of its 20 strongest Bragg amplitudes on those of the crystal at rest, Re Σ F(hkl) F₀(hkl)* / Σ |F₀(hkl)|². Vibration lowers it gently, and melting takes it to 0. Its move is the mean squared shift, in Å², of its atoms' mean positions since two rows before. The order counts as lost from where its mean over the atoms stays under 0.25, which sliding layers or turning groups can bring about too. The box flows from where every element's move stays over 1.5 Å².

| T (K) | Enthalpy (meV/atom) | V (Å³/atom) | F order | Si order | Fe order | Se order | Mean order | F move | Si move | Fe move | Se move |
| --- | --- | --- | --- | --- | --- | --- | --- | --- | --- | --- | --- |
| 120 | 0.0 | 23.675 | 0.98 | 0.98 | 0.99 | 0.96 | 0.97 | 0.00 | 0.00 | 0.00 | 0.00 |
| 160 | 10.5 | 23.820 | 0.98 | 0.98 | 0.98 | 0.94 | 0.95 | 0.00 | 0.00 | 0.00 | 0.00 |
| 200 | 19.7 | 23.739 | 0.98 | 0.97 | 0.98 | 0.91 | 0.94 | 0.00 | 0.00 | 0.00 | 0.00 |
| 240 | 31.1 | 23.809 | 0.97 | 0.97 | 0.97 | 0.90 | 0.93 | 0.00 | 0.00 | 0.00 | 0.00 |
| 280 | 42.3 | 23.979 | 0.96 | 0.96 | 0.97 | 0.87 | 0.91 | 0.01 | 0.01 | 0.00 | 0.01 |
| 320 | 51.5 | 24.034 | 0.95 | 0.94 | 0.96 | 0.85 | 0.89 | 0.01 | 0.01 | 0.00 | 0.01 |
| 360 | 64.3 | 24.313 | 0.94 | 0.95 | 0.95 | 0.85 | 0.89 | 0.01 | 0.01 | 0.00 | 0.01 |
| 400 | 73.5 | 24.197 | 0.94 | 0.95 | 0.95 | 0.85 | 0.89 | 0.01 | 0.01 | 0.00 | 0.01 |
| 440 | 82.7 | 24.411 | 0.93 | 0.94 | 0.94 | 0.85 | 0.89 | 0.01 | 0.01 | 0.00 | 0.01 |
| 480 | 98.7 | 24.391 | 0.93 | 0.93 | 0.95 | 0.82 | 0.87 | 0.01 | 0.01 | 0.01 | 0.01 |
| 520 | 109.9 | 24.533 | 0.93 | 0.93 | 0.94 | 0.80 | 0.85 | 0.02 | 0.01 | 0.00 | 0.01 |
| 560 | 121.6 | 24.296 | 0.92 | 0.91 | 0.93 | 0.79 | 0.84 | 0.02 | 0.01 | 0.00 | 0.01 |
| 600 | 128.8 | 24.473 | 0.91 | 0.91 | 0.92 | 0.79 | 0.84 | 0.02 | 0.02 | 0.01 | 0.02 |
| 640 | 137.9 | 24.670 | 0.93 | 0.92 | 0.93 | 0.77 | 0.83 | 0.02 | 0.01 | 0.01 | 0.01 |
| 680 | 147.5 | 24.451 | 0.91 | 0.90 | 0.91 | 0.76 | 0.82 | 0.02 | 0.02 | 0.01 | 0.01 |
| 720 | 162.6 | 24.599 | 0.91 | 0.88 | 0.89 | 0.69 | 0.77 | 0.02 | 0.04 | 0.03 | 0.04 |
| 760 | 173.2 | 24.382 | 0.92 | 0.89 | 0.91 | 0.73 | 0.80 | 0.02 | 0.01 | 0.01 | 0.02 |
| 800 | 181.9 | 24.489 | 0.91 | 0.91 | 0.89 | 0.73 | 0.80 | 0.01 | 0.02 | 0.02 | 0.02 |
| 840 | 189.7 | 24.700 | 0.92 | 0.88 | 0.91 | 0.70 | 0.78 | 0.02 | 0.02 | 0.01 | 0.02 |
| 880 | 198.0 | 24.512 | 0.93 | 0.91 | 0.91 | 0.75 | 0.82 | 0.02 | 0.02 | 0.01 | 0.02 |
| 920 | 207.9 | 24.644 | 0.91 | 0.90 | 0.90 | 0.74 | 0.81 | 0.02 | 0.01 | 0.01 | 0.01 |
| 960 | 230.5 | 24.887 | 0.89 | 0.89 | 0.88 | 0.70 | 0.77 | 0.03 | 0.01 | 0.01 | 0.01 |
| 1000 | 227.0 | 24.878 | 0.86 | 0.86 | 0.88 | 0.68 | 0.75 | 0.03 | 0.04 | 0.02 | 0.03 |
| 1040 | 252.9 | 25.142 | 0.86 | 0.80 | 0.83 | 0.55 | 0.66 | 0.07 | 0.11 | 0.04 | 0.10 |
| 1080 | 264.7 | 25.158 | 0.85 | 0.79 | 0.76 | 0.50 | 0.62 | 0.06 | 0.05 | 0.34 | 0.06 |
| 1120 | 283.5 | 25.295 | 0.82 | 0.77 | 0.70 | 0.45 | 0.57 | 0.19 | 0.06 | 0.31 | 0.08 |
| 1160 | 292.7 | 24.901 | 0.84 | 0.66 | 0.72 | 0.33 | 0.48 | 0.04 | 0.08 | 0.17 | 0.09 |
| 1200 | 309.4 | 25.123 | 0.83 | 0.35 | 0.60 | 0.22 | 0.33 | 0.20 | 0.45 | 0.51 | 0.40 |
| 1240 | 309.9 | 25.269 | 0.82 | 0.32 | 0.60 | 0.23 | 0.33 | 0.11 | 0.30 | 0.32 | 0.27 |
| 1280 | 327.0 | 25.495 | 0.80 | 0.47 | 0.62 | 0.26 | 0.38 | 0.15 | 0.09 | 0.35 | 0.11 |
| 1320 | 335.7 | 25.322 | 0.80 | 0.56 | 0.66 | 0.25 | 0.40 | 0.16 | 0.19 | 0.17 | 0.20 |
| 1360 | 341.0 | 25.564 | 0.80 | 0.47 | 0.63 | 0.23 | 0.36 | 0.11 | 0.14 | 0.09 | 0.13 |
| 1400 | 366.0 | 25.805 | 0.72 | 0.33 | 0.56 | 0.20 | 0.30 | 0.31 | 0.31 | 0.23 | 0.29 |
| 1440 | 365.0 | 25.789 | 0.77 | 0.59 | 0.71 | 0.34 | 0.47 | 0.17 | 0.69 | 0.23 | 0.54 |
| 1480 | 403.7 | 26.086 | 0.58 | 0.48 | 0.49 | 0.31 | 0.39 | 1.96 | 8.74 | 1.60 | 6.56 |
| 1520 | 431.2 | 26.799 | 0.47 | 0.55 | 0.19 | 0.22 | 0.30 | 8.31 | 9.32 | 6.45 | 7.83 |
| 1560 | 452.3 | 26.769 | 0.54 | 0.28 | 0.13 | 0.15 | 0.19 | 6.10 | 6.74 | 6.38 | 5.86 |
| 1600 | 491.7 | 26.801 | 0.42 | 0.41 | 0.08 | 0.08 | 0.17 | 1.28 | 4.73 | 6.51 | 4.92 |
| 1640 | 509.4 | 27.141 | 0.40 | 0.42 | 0.11 | 0.11 | 0.19 | 2.42 | 1.99 | 8.76 | 3.77 |
| 1680 | 532.3 | 27.828 | 0.30 | 0.28 | 0.03 | 0.09 | 0.13 | 5.61 | 2.42 | 13.44 | 6.12 |
| 1720 | 543.2 | 28.462 | 0.23 | 0.23 | 0.05 | 0.03 | 0.08 | 8.45 | 4.06 | 12.34 | 6.19 |
| 1760 | 578.4 | 28.579 | 0.11 | 0.21 | 0.03 | 0.06 | 0.09 | 5.94 | 3.87 | 10.41 | 6.45 |
| 1800 | 581.8 | 28.988 | 0.07 | 0.11 | 0.03 | 0.06 | 0.07 | 7.99 | 4.64 | 16.70 | 6.88 |
| 1840 | 582.8 | 30.004 | 0.05 | 0.07 | 0.07 | 0.03 | 0.05 | 7.10 | 2.43 | 14.67 | 6.07 |
| 1880 | 599.1 | 29.929 | 0.15 | 0.06 | 0.02 | 0.01 | 0.03 | 8.48 | 7.46 | 10.08 | 9.94 |

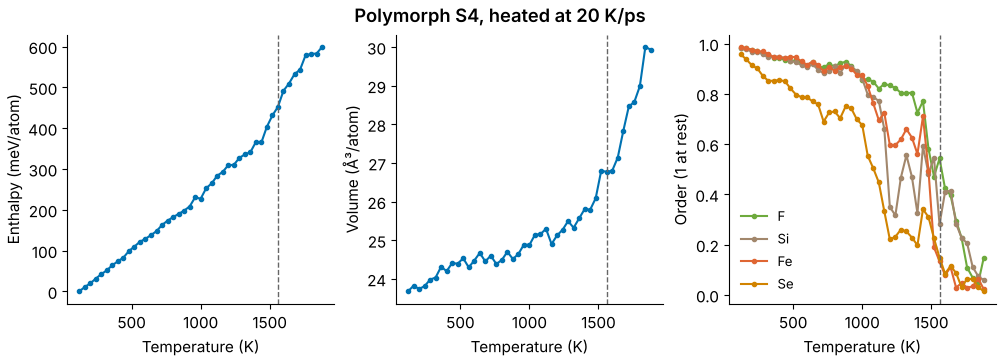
The enthalpy (from the first point), volume and each element's order as polymorph S4 is heated at 20 K/ps in the learned potential. The dashed line, at 1560 K, is where the order's mean over the atoms falls under 0.25 for good.

Heated at 20 K/ps, the crystal lost its order at about 1560 K, and all its atoms flowed from about 1640 K. A perfect crystal with no surface superheats at this rate, so it would melt below where it flowed.

Another run, with the order's mean over the atoms, and the least move among the elements:

| T (K) | Enthalpy (meV/atom) | V (Å³/atom) | Mean order | Move |
| --- | --- | --- | --- | --- |
| 120 | 0.0 | 23.790 | 0.98 | 0.00 |
| 160 | 9.9 | 23.779 | 0.97 | 0.00 |
| 200 | 19.9 | 23.837 | 0.96 | 0.00 |
| 240 | 31.0 | 23.850 | 0.96 | 0.00 |
| 280 | 40.2 | 23.963 | 0.94 | 0.00 |
| 320 | 50.9 | 23.960 | 0.93 | 0.00 |
| 360 | 65.5 | 23.997 | 0.92 | 0.00 |
| 400 | 75.2 | 24.180 | 0.90 | 0.00 |
| 440 | 86.4 | 24.146 | 0.88 | 0.00 |
| 480 | 97.0 | 24.169 | 0.88 | 0.00 |
| 520 | 105.4 | 24.161 | 0.87 | 0.01 |
| 560 | 120.9 | 24.310 | 0.87 | 0.01 |
| 600 | 131.0 | 24.062 | 0.82 | 0.01 |
| 640 | 143.4 | 24.256 | 0.82 | 0.00 |
| 680 | 142.6 | 24.559 | 0.72 | 0.01 |
| 720 | 164.7 | 24.599 | 0.75 | 0.01 |
| 760 | 171.4 | 24.961 | 0.79 | 0.02 |
| 800 | 178.0 | 24.783 | 0.76 | 0.01 |
| 840 | 192.2 | 24.620 | 0.78 | 0.01 |
| 880 | 203.2 | 24.761 | 0.76 | 0.01 |
| 920 | 215.3 | 24.711 | 0.75 | 0.01 |
| 960 | 224.5 | 25.302 | 0.77 | 0.01 |
| 1000 | 251.2 | 25.402 | 0.72 | 0.02 |
| 1040 | 256.0 | 25.757 | 0.67 | 0.03 |
| 1080 | 268.4 | 25.431 | 0.70 | 0.02 |
| 1120 | 271.7 | 25.407 | 0.68 | 0.04 |
| 1160 | 290.6 | 25.616 | 0.60 | 0.07 |
| 1200 | 321.9 | 25.163 | 0.52 | 0.52 |
| 1240 | 322.2 | 25.718 | 0.51 | 0.41 |
| 1280 | 351.6 | 25.860 | 0.57 | 0.21 |
| 1320 | 351.4 | 26.007 | 0.54 | 0.45 |
| 1360 | 369.5 | 26.100 | 0.40 | 0.77 |
| 1400 | 402.2 | 26.355 | 0.30 | 0.99 |
| 1440 | 424.4 | 27.288 | 0.21 | 1.13 |
| 1480 | 439.8 | 26.813 | 0.20 | 0.99 |
| 1520 | 467.3 | 27.508 | 0.15 | 4.03 |
| 1560 | 469.1 | 27.797 | 0.10 | 5.46 |
| 1600 | 484.3 | 28.143 | 0.03 | 3.08 |
| 1640 | 492.7 | 27.982 | 0.07 | 2.57 |
| 1680 | 499.0 | 28.850 | 0.07 | 2.94 |
| 1720 | 512.3 | 28.379 | 0.03 | 2.53 |

Another run, with the order's mean over the atoms, and the least move among the elements:

| T (K) | Enthalpy (meV/atom) | V (Å³/atom) | Mean order | Move |
| --- | --- | --- | --- | --- |
| 120 | 0.0 | 23.694 | 0.96 | 0.00 |
| 160 | 9.6 | 23.850 | 0.94 | 0.00 |
| 200 | 20.4 | 24.054 | 0.92 | 0.00 |
| 240 | 33.0 | 23.853 | 0.93 | 0.00 |
| 280 | 43.0 | 23.992 | 0.91 | 0.00 |
| 320 | 53.4 | 24.119 | 0.90 | 0.00 |
| 360 | 61.6 | 24.231 | 0.90 | 0.00 |
| 400 | 74.8 | 24.389 | 0.90 | 0.00 |
| 440 | 84.3 | 24.169 | 0.89 | 0.00 |
| 480 | 95.3 | 24.302 | 0.82 | 0.01 |
| 520 | 102.4 | 24.279 | 0.83 | 0.00 |
| 560 | 117.1 | 24.173 | 0.84 | 0.00 |
| 600 | 123.9 | 24.140 | 0.84 | 0.00 |
| 640 | 137.0 | 24.362 | 0.85 | 0.01 |
| 680 | 153.4 | 24.791 | 0.73 | 0.01 |
| 720 | 160.8 | 24.712 | 0.74 | 0.01 |
| 760 | 175.3 | 24.889 | 0.81 | 0.03 |
| 800 | 187.4 | 24.835 | 0.76 | 0.04 |
| 840 | 194.9 | 24.789 | 0.79 | 0.01 |
| 880 | 206.0 | 24.516 | 0.76 | 0.03 |
| 920 | 221.9 | 24.655 | 0.75 | 0.01 |
| 960 | 232.5 | 25.368 | 0.66 | 0.02 |
| 1000 | 243.4 | 25.081 | 0.61 | 0.04 |
| 1040 | 254.2 | 24.975 | 0.60 | 0.07 |
| 1080 | 264.4 | 25.444 | 0.61 | 0.10 |
| 1120 | 290.1 | 25.614 | 0.41 | 0.13 |
| 1160 | 296.4 | 25.552 | 0.50 | 0.11 |
| 1200 | 305.7 | 25.394 | 0.37 | 0.34 |
| 1240 | 320.5 | 25.147 | 0.25 | 0.76 |
| 1280 | 340.7 | 25.633 | 0.22 | 1.36 |
| 1320 | 363.5 | 25.536 | 0.32 | 0.61 |
| 1360 | 373.5 | 26.049 | 0.28 | 1.30 |
| 1400 | 380.4 | 26.728 | 0.36 | 1.28 |
| 1440 | 400.1 | 26.784 | 0.26 | 1.61 |
| 1480 | 412.1 | 26.870 | 0.23 | 1.19 |
| 1520 | 431.7 | 26.957 | 0.31 | 1.56 |
| 1560 | 454.1 | 26.676 | 0.25 | 0.91 |
| 1600 | 465.8 | 26.762 | 0.19 | 0.65 |
| 1640 | 491.9 | 26.717 | 0.15 | 0.48 |
| 1680 | 490.8 | 26.741 | 0.10 | 0.86 |
| 1720 | 533.4 | 27.917 | 0.07 | 1.77 |
| 1760 | 553.9 | 28.025 | 0.09 | 1.74 |
| 1800 | 567.4 | 28.927 | 0.06 | 2.41 |
| 1840 | 596.5 | 30.806 | 0.06 | 6.74 |
| 1880 | 634.8 | 31.275 | 0.03 | 12.10 |
| 1920 | 658.6 | 31.705 | 0.01 | 13.45 |

Read in the same way, the runs give:

| Run | Order lost (K) | Flows (K) |
| --- | --- | --- |
| 1 | 1560 | 1640 |
| 2 | 1440 | 1520 |
| 3 | 1560 | 1720 |

Over 3 independent heating runs the order was lost at 1520 ± 40 K. That error is the runs' scatter, and leaves out the potential's own. It is the standard error of the mean, or half the step between rows if that is larger.

### The crystal beside its own melt

A second copy of the box was melted, and cooled to 1200 K. That melt and the crystal were each followed there for 8 ps at zero pressure. The enthalpy is from the crystal at rest. Errors are from five blocks, and are doubled, since blocks so short are correlated.

|  | Enthalpy (meV/atom) | V (Å³/atom) |
| --- | --- | --- |
| Crystal | 329.5 ± 7.4 | 25.351 ± 0.084 |
| Melt | 410.0 ± 6.1 | 30.720 ± 0.398 |

So the heat of melting at that temperature is 410.0 − 329.5 = 81 ± 10 meV per atom, and the volume changes by 30.720/25.351 − 1 = 21%. A melt that is thick at that temperature may not have had time to settle, which those errors leave out.

A surface takes away the barrier to melting, so such a melt was stacked on a slab of the crystal 37.0 Å thick, cut across the b axis where that leaves the least dipole. That gave 720 atoms, 61.1 Å long, with two interfaces of 326 Å². Copies settled for 4 ps at each temperature and then ran for 40 ps at zero pressure. Melting takes up heat and freezing gives it out, so the enthalpy shows which side grows. The table has it in meV per atom, from the mean of each run's first three values.

| Time (ps) | 960 K | 1080 K | 1200 K | 1320 K | 1440 K | 1570 K |
| --- | --- | --- | --- | --- | --- | --- |
| 1 | -3.2 | 2.8 | -2.7 | -5.5 | -11.5 | -10.3 |
| 3 | 0.8 | -1.3 | 0.0 | 0.6 | 3.4 | 1.0 |
| 5 | 2.3 | -1.6 | 2.7 | 5.0 | 8.1 | 9.3 |
| 7 | 5.4 | -5.6 | 4.4 | 14.3 | 1.2 | 2.0 |
| 9 | 0.9 | -2.6 | -2.9 | 7.0 | 4.0 | 0.1 |
| 11 | -8.7 | -10.5 | 1.4 | 3.1 | 14.4 | 6.7 |
| 13 | -7.1 | -18.9 | -5.4 | 9.3 | 8.2 | 15.7 |
| 15 | -15.0 | -12.2 | -1.8 | 12.7 | 8.8 | 18.4 |
| 17 | -5.5 | -7.4 | 6.2 | 22.1 | 4.9 | 18.3 |
| 19 | -9.2 | -2.7 | 1.6 | 21.1 | 1.0 | 23.6 |
| 21 | -0.8 | -5.2 | 2.6 | 13.3 | 12.1 | 15.3 |
| 23 | -7.6 | -8.6 | -5.5 | 12.5 | 4.8 | 13.4 |
| 25 | -10.4 | -14.5 | -0.9 | 9.8 | 13.7 | 18.7 |
| 27 | -10.9 | -2.2 | -2.8 | 11.0 | 16.6 | 21.0 |
| 29 | -10.4 | -15.7 | 5.0 | 6.8 | 18.0 | 8.9 |
| 31 | -10.1 | -15.0 | 6.6 | 15.2 | 20.3 | 8.8 |
| 33 | -12.5 | -13.4 | 4.6 | 18.6 | 13.2 | 16.9 |
| 35 | -15.9 | -10.8 | -0.4 | 10.7 | 27.2 | 10.6 |
| 37 | -15.9 | -18.2 | 8.0 | 11.9 | 9.9 | 15.0 |
| 39 | -15.8 | -5.2 | 5.0 | 10.1 | 13.6 | 20.8 |

The mean of the last three values, over the heat of melting of 81 meV per atom, is the run's rise, which is about the share of the box that melted between those times. It misses what melted sooner, so it can be small in a hot run whose slab has gone. Its error is from the scatter between successive values, taken 1.6 times since they are correlated. The table also gives the share of each element's atoms in the slab that ended within 1.5 Å of where they began, and the share of the melt's atoms within 0.7 Å of the crystal's lattice, carried on beyond its faces, at the start and at the end. A run melts if its rise is over 6% and over twice its error. If instead no element kept 30% of its places, its slab counts as gone, by melting while it settled, provided that a colder run melted. Otherwise it has only left its places, as sliding would do too. It grows if half the melt ends on the lattice, or if the enthalpy fell by 6% and the share on the lattice rose by 10 points, since a cold melt also gives out heat by relaxing.

| T (K) | Rise (%) | F kept (%) | Si kept (%) | Fe kept (%) | Se kept (%) | Melt on the lattice (%) | Verdict |
| --- | --- | --- | --- | --- | --- | --- | --- |
| 960 | -20 ± 6 | 67 | 60 | 71 | 64 | 3 to 2 | steady |
| 1080 | -14 ± 8 | 67 | 55 | 75 | 63 | 2 to 5 | steady |
| 1200 | 5 ± 6 | 33 | 34 | 19 | 27 | 2 to 2 | steady |
| 1320 | 14 ± 6 | 0 | 5 | 0 | 2 | 2 to 3 | melts |
| 1440 | 21 ± 9 | 0 | 8 | 0 | 7 | 2 to 3 | melts |
| 1570 | 19 ± 7 | 0 | 2 | 0 | 2 | 2 to 4 | melts |

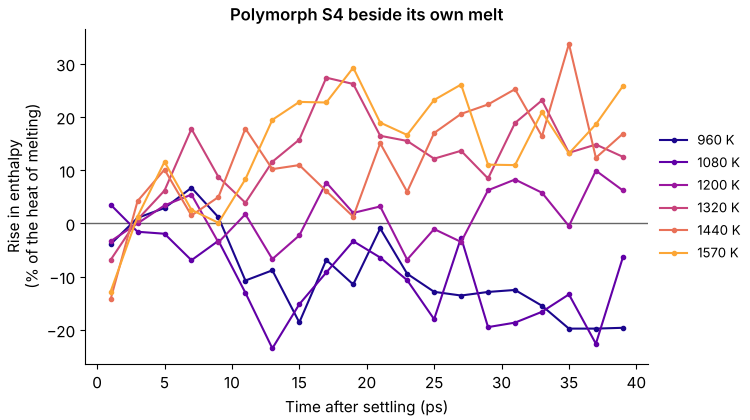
The enthalpy of a box of polymorph S4 and its melt against time, at 6 temperatures, from each run's start and as a share of the heat of melting. A rising line is melting, and a falling one is growth or a relaxing melt. A level line is a slab that neither melts nor grows, or one that has already gone.

Beside its own melt it melted from 1320 K, and at 1200 K did not clearly melt in 40 ps. It was never seen to grow, so the melting point may be well below 1320 K, and below runs in which the slab stood. A complex crystal grows far more slowly than it melts, and a slab this thin can melt a little below the bulk. This is melting to a liquid of the same composition, and a real sample may first split into other compounds, which takes longer than any of these runs.

### Runs at fixed temperatures

Independent runs began from the crystal at rest. Each settled for 10 ps and was measured for 20 ps at zero pressure, and then ran for 20 ps in its mean cell with a weak thermostat, so that the vibrations are undisturbed. The temperatures were chosen from the runs above. The enthalpy is measured from the crystal at rest, and errors are from five blocks.

| T set (K) | T found (K) | Enthalpy (meV/atom) | V (Å³/atom) | a (Å) | b (Å) | c (Å) | α (°) | β (°) | γ (°) |
| --- | --- | --- | --- | --- | --- | --- | --- | --- | --- |
| 300 | 307 | 80.1 ± 1.0 | 23.926 ± 0.008 | 3.508 ± 0.003 | 6.030 ± 0.006 | 22.641 ± 0.029 | 92.30 ± 0.11 | 90.02 ± 0.12 | 90.01 ± 0.15 |
| 525 | 526 | 139.4 ± 2.3 | 24.371 ± 0.062 | 3.515 ± 0.003 | 6.068 ± 0.015 | 22.900 ± 0.037 | 93.53 ± 0.13 | 90.58 ± 0.14 | 89.79 ± 0.28 |
| 750 | 758 | 202.3 ± 2.3 | 24.553 ± 0.047 | 3.519 ± 0.004 | 6.087 ± 0.017 | 22.960 ± 0.062 | 92.88 ± 0.43 | 89.33 ± 0.15 | 90.34 ± 0.14 |
| 1000 | 1012 | 276.3 ± 3.7 | 25.137 ± 0.142 | 3.531 ± 0.007 | 6.151 ± 0.016 | 23.181 ± 0.059 | 92.70 ± 0.49 | 89.93 ± 0.16 | 90.03 ± 0.37 |
| 1225 | 1195 | 343.0 ± 3.0 | 25.690 ± 0.063 | 3.542 ± 0.007 | 6.184 ± 0.016 | 23.541 ± 0.144 | 93.93 ± 0.55 | 89.92 ± 0.86 | 89.22 ± 0.51 |

A run that is still changing shows a drift. These are successive tenths of each measured stretch, as the enthalpy in meV per atom and V in Å³ per atom.

| Tenth | 300 K | 525 K | 750 K | 1000 K | 1225 K |
| --- | --- | --- | --- | --- | --- |
| 1 | 80.5, 23.875 | 133.0, 24.358 | 199.7, 24.681 | 271.4, 24.778 | 348.4, 25.808 |
| 2 | 79.9, 23.986 | 132.4, 24.110 | 200.7, 24.601 | 280.2, 25.058 | 345.9, 25.773 |
| 3 | 76.0, 23.904 | 140.1, 24.248 | 199.5, 24.598 | 291.4, 24.880 | 338.7, 25.921 |
| 4 | 78.2, 24.005 | 138.2, 24.273 | 190.7, 24.299 | 287.6, 24.955 | 337.5, 25.605 |
| 5 | 83.6, 23.904 | 148.3, 24.415 | 204.3, 24.394 | 270.0, 25.065 | 339.7, 25.505 |
| 6 | 78.3, 23.917 | 145.9, 24.239 | 208.5, 24.465 | 269.0, 25.149 | 341.7, 25.771 |
| 7 | 80.7, 23.999 | 137.5, 24.447 | 203.2, 24.608 | 272.1, 25.185 | 355.1, 26.199 |
| 8 | 77.5, 23.857 | 139.5, 24.527 | 200.8, 24.624 | 266.3, 24.925 | 350.4, 25.390 |
| 9 | 83.2, 23.865 | 141.6, 24.580 | 201.5, 24.688 | 284.4, 25.677 | 332.8, 25.367 |
| 10 | 83.2, 23.954 | 137.8, 24.511 | 214.4, 24.573 | 270.4, 25.693 | 340.0, 25.563 |

Straight lines were put through the runs at 300, 525, 750 and 1000 K. They take the two coldest runs, and further ones for as long as the framework stands, no element diffuses and the relaxed frame stays within 3 meV per atom of the coldest's (below). A line's slope is Σ (T − T̄) y / Σ (T − T̄)², where T is the temperature found and Σ (T − T̄)² = 275731 K². With y = ln V, the volume's expansion is 18.300/275731 = 66 ± 8 × 10⁻⁶/K. The same for a, b and c gives 9 ± 3, 27 ± 4 and 31 ± 5 × 10⁻⁶/K. With y the enthalpy in meV, the heat capacity is 76576/275731 = 0.2777 meV/K per atom, or 3.22 ± 0.06 k. The errors are from the blocks' errors, or from the points' scatter about the line where that is larger. These are means over that range with classical nuclei, and a classical harmonic crystal has exactly 3 k.

### Whether it survives

The last frame of each run was relaxed at 0 K, cell and all. A crystal that only vibrated returns to its starting energy, one that gathered defects ends above it, and an end below it is a lower structure or distortion that this box can hold. The framework counts as standing if the order's mean over the atoms is over 0.2 and some element's is over 0.3.

| T (K) | F order | Si order | Fe order | Se order | Mean order | Relaxed energy (meV/atom) | Relaxed V (Å³/atom) | Atoms off their sites |
| --- | --- | --- | --- | --- | --- | --- | --- | --- |
| 300 | 0.97 | 0.96 | 0.97 | 0.89 | 0.92 | 0.0 | 23.599 | 0 |
| 525 | 0.93 | 0.92 | 0.94 | 0.81 | 0.86 | 0.0 | 23.601 | 0 |
| 750 | 0.92 | 0.91 | 0.92 | 0.76 | 0.82 | 0.0 | 23.599 | 0 |
| 1000 | 0.87 | 0.84 | 0.85 | 0.63 | 0.72 | 0.0 | 23.598 | 0 |
| 1225 | 0.59 | 0.55 | 0.54 | 0.33 | 0.42 | 33.0 | 24.535 | 6 F, 9 Si, 14 Fe, 32 Se |

The framework stood for 50 ps at 300, 525, 750, 1000 and 1225 K. Relaxed at 0 K, the last frame from 300, 525, 750 and 1000 K returned to the starting structure. That from 1225 K ended 33.0 meV per atom above the starting structure, with 61 atoms more than 0.7 Å from any starting site of their element. Most F atoms were at some time over 1 Å from their first site at 1225 K, though no D was resolved. Wide swings, groups that turn or tilt, and a few hops can each do that. Si changed place at 1225 K without travelling far, whether by hops, by groups that turn or by a part that slid. Most Fe atoms were at some time over 1 Å from their first site at 1225 K, though no D was resolved. Wide swings, groups that turn or tilt, and a few hops can each do that. Se changed place at 1225 K without travelling far, whether by hops, by groups that turn or by a part that slid.

### Thermal motion

The atoms' paths were followed over the last 40 ps of each run.

The mean squared displacement of F, in Å²:

| Time (ps) | 300 K | 525 K | 750 K | 1000 K | 1225 K |
| --- | --- | --- | --- | --- | --- |
| 0.05 | 0.059 | 0.111 | 0.147 | 0.191 | 0.250 |
| 0.10 | 0.125 | 0.232 | 0.311 | 0.401 | 0.516 |
| 0.15 | 0.153 | 0.277 | 0.379 | 0.486 | 0.610 |
| 0.25 | 0.250 | 0.441 | 0.609 | 0.816 | 1.034 |
| 0.45 | 0.293 | 0.568 | 0.787 | 1.086 | 1.467 |
| 0.75 | 0.224 | 0.503 | 0.672 | 1.033 | 1.680 |
| 1.35 | 0.205 | 0.485 | 0.690 | 0.977 | 1.929 |
| 2.30 | 0.215 | 0.428 | 0.613 | 0.784 | 1.931 |
| 4.00 | 0.258 | 0.436 | 0.617 | 0.921 | 2.069 |
| 6.00 | 0.263 | 0.468 | 0.659 | 0.953 | 2.471 |
| 8.00 | 0.230 | 0.451 | 0.659 | 0.899 | 2.968 |
| 10.00 | 0.230 | 0.479 | 0.703 | 0.860 | 3.670 |
| 12.00 | 0.206 | 0.499 | 0.615 | 0.944 | 4.282 |
| 14.00 | 0.232 | 0.416 | 0.567 | 0.833 | 4.943 |
| 16.00 | 0.206 | 0.466 | 0.608 | 0.834 | 5.344 |

The mean squared displacement of Si, in Å²:

| Time (ps) | 300 K | 525 K | 750 K | 1000 K | 1225 K |
| --- | --- | --- | --- | --- | --- |
| 0.05 | 0.023 | 0.041 | 0.061 | 0.081 | 0.102 |
| 0.10 | 0.039 | 0.071 | 0.103 | 0.133 | 0.166 |
| 0.15 | 0.057 | 0.105 | 0.154 | 0.206 | 0.263 |
| 0.25 | 0.077 | 0.148 | 0.211 | 0.288 | 0.380 |
| 0.45 | 0.092 | 0.201 | 0.281 | 0.388 | 0.545 |
| 0.75 | 0.098 | 0.242 | 0.343 | 0.454 | 0.726 |
| 1.35 | 0.083 | 0.246 | 0.375 | 0.484 | 1.054 |
| 2.30 | 0.077 | 0.179 | 0.246 | 0.366 | 1.333 |
| 4.00 | 0.087 | 0.217 | 0.347 | 0.440 | 1.617 |
| 6.00 | 0.084 | 0.217 | 0.321 | 0.390 | 1.878 |
| 8.00 | 0.089 | 0.215 | 0.284 | 0.383 | 2.307 |
| 10.00 | 0.084 | 0.194 | 0.314 | 0.372 | 2.646 |
| 12.00 | 0.083 | 0.228 | 0.330 | 0.380 | 3.214 |
| 14.00 | 0.089 | 0.188 | 0.311 | 0.357 | 3.299 |
| 16.00 | 0.092 | 0.205 | 0.290 | 0.376 | 3.637 |

The mean squared displacement of Fe, in Å²:

| Time (ps) | 300 K | 525 K | 750 K | 1000 K | 1225 K |
| --- | --- | --- | --- | --- | --- |
| 0.05 | 0.027 | 0.047 | 0.065 | 0.088 | 0.108 |
| 0.10 | 0.056 | 0.104 | 0.148 | 0.207 | 0.272 |
| 0.15 | 0.073 | 0.137 | 0.196 | 0.286 | 0.404 |
| 0.25 | 0.114 | 0.216 | 0.302 | 0.444 | 0.666 |
| 0.45 | 0.095 | 0.207 | 0.286 | 0.455 | 0.840 |
| 0.75 | 0.092 | 0.222 | 0.287 | 0.462 | 1.002 |
| 1.35 | 0.079 | 0.200 | 0.286 | 0.462 | 1.158 |
| 2.30 | 0.087 | 0.199 | 0.273 | 0.426 | 1.321 |
| 4.00 | 0.096 | 0.206 | 0.280 | 0.450 | 1.692 |
| 6.00 | 0.093 | 0.215 | 0.280 | 0.439 | 2.004 |
| 8.00 | 0.092 | 0.202 | 0.283 | 0.431 | 2.450 |
| 10.00 | 0.091 | 0.199 | 0.288 | 0.443 | 2.699 |
| 12.00 | 0.095 | 0.204 | 0.308 | 0.421 | 3.251 |
| 14.00 | 0.096 | 0.167 | 0.278 | 0.456 | 3.585 |
| 16.00 | 0.086 | 0.186 | 0.262 | 0.431 | 3.984 |

The mean squared displacement of Se, in Å²:

| Time (ps) | 300 K | 525 K | 750 K | 1000 K | 1225 K |
| --- | --- | --- | --- | --- | --- |
| 0.05 | 0.020 | 0.035 | 0.050 | 0.067 | 0.082 |
| 0.10 | 0.054 | 0.096 | 0.138 | 0.188 | 0.233 |
| 0.15 | 0.080 | 0.144 | 0.206 | 0.288 | 0.366 |
| 0.25 | 0.108 | 0.201 | 0.281 | 0.405 | 0.554 |
| 0.45 | 0.118 | 0.249 | 0.338 | 0.494 | 0.746 |
| 0.75 | 0.113 | 0.263 | 0.361 | 0.511 | 0.883 |
| 1.35 | 0.104 | 0.265 | 0.390 | 0.540 | 1.154 |
| 2.30 | 0.099 | 0.216 | 0.293 | 0.438 | 1.352 |
| 4.00 | 0.110 | 0.241 | 0.365 | 0.502 | 1.619 |
| 6.00 | 0.104 | 0.250 | 0.356 | 0.470 | 1.815 |
| 8.00 | 0.107 | 0.242 | 0.328 | 0.459 | 2.169 |
| 10.00 | 0.103 | 0.224 | 0.344 | 0.443 | 2.443 |
| 12.00 | 0.102 | 0.249 | 0.361 | 0.464 | 2.876 |
| 14.00 | 0.111 | 0.208 | 0.340 | 0.453 | 2.995 |
| 16.00 | 0.105 | 0.235 | 0.323 | 0.458 | 3.226 |

U is the variance of an atom's position along one direction, for the atoms that kept to one site, with their mean position over each picosecond within 1 Å of it, and B = 8π²U is the thermal factor that diffraction would measure. Their errors are from the scatter among copies of one site, and from how far the run was off its temperature, and are doubled, since the copies don't move independently. The counts and the furthest move compare an atom's mean position in the last picosecond with that in the first, so they leave out vibration and fast turning. D is a sixth of the slope of the mean squared displacement, between a tenth and four tenths of the run. It is resolved if it's over three times its error, from resampling the atoms, and ten atoms went beyond 2 Å, or if it's over twice its error and five went beyond 6 Å. The element then diffuses if two went beyond 6 Å, and otherwise D is an upper limit. Short of that, it changes place if any atom went beyond 2 Å, and strays if over a quarter of its atoms didn't keep to one site. Otherwise it vibrates, off its site if half its atoms ended over 0.5 Å from any.

| T (K) | Element | Atoms | Kept one site | Median from a site (Å) | U (Å²) | B (Å²) | Over 2 Å | Over 6 Å | Furthest (Å) | D (cm²/s) | Verdict |
| --- | --- | --- | --- | --- | --- | --- | --- | --- | --- | --- | --- |
| 300 | F | 12 | 12 | 0.10 | 0.0367 ± 0.0028 | 2.90 ± 0.22 | 0 | 0 | 0.2 | not resolved | vibrates |
| 300 | Si | 48 | 48 | 0.08 | 0.0139 ± 0.0007 | 1.09 ± 0.06 | 0 | 0 | 0.1 | not resolved | vibrates |
| 300 | Fe | 36 | 36 | 0.07 | 0.0148 ± 0.0008 | 1.17 ± 0.06 | 0 | 0 | 0.1 | not resolved | vibrates |
| 300 | Se | 144 | 144 | 0.08 | 0.0171 ± 0.0008 | 1.35 ± 0.06 | 0 | 0 | 0.2 | not resolved | vibrates |
| 525 | F | 12 | 12 | 0.17 | 0.0742 ± 0.0014 | 5.86 ± 0.11 | 0 | 0 | 0.3 | not resolved | vibrates |
| 525 | Si | 48 | 48 | 0.11 | 0.0333 ± 0.0006 | 2.63 ± 0.05 | 0 | 0 | 0.2 | not resolved | vibrates |
| 525 | Fe | 36 | 36 | 0.11 | 0.0323 ± 0.0006 | 2.55 ± 0.04 | 0 | 0 | 0.1 | not resolved | vibrates |
| 525 | Se | 144 | 144 | 0.11 | 0.0382 ± 0.0004 | 3.02 ± 0.03 | 0 | 0 | 0.4 | not resolved | vibrates |
| 750 | F | 12 | 12 | 0.17 | 0.1033 ± 0.0041 | 8.16 ± 0.32 | 0 | 0 | 0.5 | not resolved | vibrates |
| 750 | Si | 48 | 48 | 0.15 | 0.0494 ± 0.0021 | 3.90 ± 0.17 | 0 | 0 | 0.6 | not resolved | vibrates |
| 750 | Fe | 36 | 36 | 0.12 | 0.0450 ± 0.0013 | 3.55 ± 0.10 | 0 | 0 | 0.3 | not resolved | vibrates |
| 750 | Se | 144 | 144 | 0.15 | 0.0547 ± 0.0016 | 4.32 ± 0.12 | 0 | 0 | 0.6 | not resolved | vibrates |
| 1000 | F | 12 | 11 | 0.27 | 0.1509 ± 0.0091 | 11.92 ± 0.72 | 0 | 0 | 0.5 | not resolved | vibrates |
| 1000 | Si | 48 | 48 | 0.27 | 0.0675 ± 0.0024 | 5.33 ± 0.19 | 0 | 0 | 0.3 | not resolved | vibrates |
| 1000 | Fe | 36 | 35 | 0.23 | 0.0721 ± 0.0030 | 5.69 ± 0.23 | 0 | 0 | 0.5 | not resolved | vibrates |
| 1000 | Se | 144 | 141 | 0.24 | 0.0792 ± 0.0023 | 6.25 ± 0.18 | 0 | 0 | 0.4 | not resolved | vibrates |
| 1225 | F | 12 | 1 | 0.77 | none | none | 8 | 0 | 5.1 | not resolved | changes place |
| 1225 | Si | 48 | 12 | 0.41 | 0.0634 ± 0.0034 | 5.01 ± 0.27 | 24 | 0 | 4.2 | at most 2.92e-6 ± 5.64e-7 | changes place |
| 1225 | Fe | 36 | 11 | 0.55 | 0.1242 ± 0.0132 | 9.81 ± 1.04 | 7 | 2 | 8.5 | not resolved | changes place |
| 1225 | Se | 144 | 50 | 0.44 | 0.1020 ± 0.0060 | 8.05 ± 0.48 | 52 | 0 | 5.0 | at most 2.35e-6 ± 3.06e-7 | changes place |

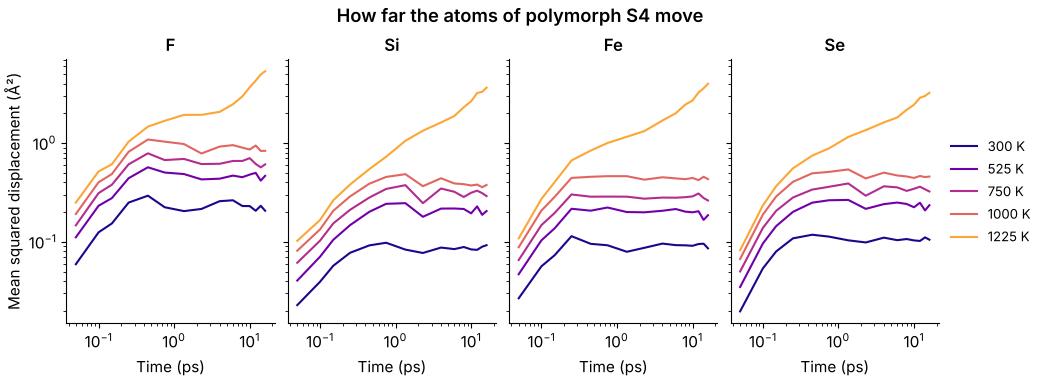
Each element's mean squared displacement against time in polymorph S4, with no defects put in. A level line is bounded motion, such as vibration or a group's turning, and one that keeps rising is hopping, diffusion or the sliding of layers or chains.

### Radial distributions

g(r) is the density of one element's atoms at a distance r from another's, over their mean density. It was gathered in the mean cell in steps of 0.05 Å, and is printed in steps of 0.1 Å from the first that isn't empty.

At 300 K:

| r (Å) | F–F | F–Si | F–Fe | F–Se | Si–Si | Si–Fe | Si–Se | Fe–Fe | Fe–Se | Se–Se |
| --- | --- | --- | --- | --- | --- | --- | --- | --- | --- | --- |
| 1.55 | 0 | 26.31 | 0 | 0 | 0 | 0 | 0 | 0 | 0 | 0 |
| 1.65 | 0 | 11.45 | 0 | 0 | 0 | 0 | 0 | 0 | 0 | 0 |
| 1.75 | 0 | 0 | 0 | 0 | 0 | 0 | 0 | 0 | 0 | 0 |
| 1.85 | 0 | 0 | 0 | 0 | 0 | 0 | 0 | 0 | 0 | 0 |
| 1.95 | 0 | 0 | 0 | 0 | 0 | 0 | 0 | 0 | 0 | 0 |
| 2.05 | 0 | 0 | 0 | 0 | 0 | 0 | 0 | 0 | 0 | 0 |
| 2.15 | 0 | 0 | 0 | 0 | 0 | 0 | 1.17 | 0 | 0.01 | 0 |
| 2.25 | 0 | 0 | 0 | 0 | 0 | 0 | 13.91 | 0 | 0.54 | 0 |
| 2.35 | 0 | 0 | 0 | 0 | 0 | 0 | 7.45 | 0 | 5.32 | 0 |
| 2.45 | 0 | 0 | 0 | 0 | 0 | 0 | 0.33 | 0 | 9.74 | 0 |
| 2.55 | 0 | 0 | 0 | 0 | 0 | 0 | 0 | 0.02 | 7.01 | 0 |
| 2.65 | 0.18 | 0 | 0 | 0 | 0 | 0 | 0 | 0.32 | 2.56 | 0 |
| 2.75 | 0.16 | 0 | 0 | 0 | 0.12 | 0 | 0 | 2.69 | 0.53 | 0 |
| 2.85 | 1.40 | 0 | 0 | 0 | 1.66 | 0 | 0 | 5.77 | 0.07 | 0 |
| 2.95 | 2.18 | 0 | 0 | 0.17 | 2.87 | 0 | 0 | 6.37 | 0.01 | 0.03 |
| 3.05 | 2.99 | 0 | 0 | 1.58 | 0.86 | 0 | 0 | 3.35 | 0.03 | 0.07 |
| 3.15 | 4.86 | 0 | 0.09 | 4.14 | 0.02 | 0.01 | 0 | 1.22 | 0.05 | 0.18 |
| 3.25 | 6.72 | 0.03 | 0.12 | 3.63 | 0.05 | 0.03 | 0 | 1.53 | 0.08 | 0.46 |
| 3.35 | 8.38 | 0.14 | 0.53 | 1.75 | 1.28 | 0.20 | 0 | 2.95 | 0.13 | 1.25 |
| 3.45 | 8.34 | 0.37 | 1.20 | 1.26 | 5.84 | 0.68 | 0.02 | 5.63 | 0.24 | 2.81 |
| 3.55 | 7.95 | 1.00 | 1.91 | 1.17 | 6.21 | 1.72 | 0.07 | 6.80 | 0.36 | 3.28 |
| 3.65 | 6.86 | 1.56 | 3.03 | 0.88 | 1.90 | 2.63 | 0.31 | 4.87 | 0.40 | 3.42 |
| 3.75 | 3.97 | 2.47 | 3.60 | 0.73 | 0.15 | 2.44 | 0.52 | 3.75 | 0.44 | 4.08 |
| 3.85 | 4.04 | 2.67 | 3.33 | 0.58 | 0.02 | 1.97 | 0.69 | 3.38 | 0.57 | 4.03 |
| 3.95 | 2.20 | 2.14 | 2.18 | 0.44 | 0 | 1.40 | 1.09 | 2.19 | 0.71 | 2.65 |
| 4.05 | 1.08 | 1.51 | 1.17 | 0.25 | 0 | 1.34 | 1.74 | 0.94 | 0.81 | 1.39 |
| 4.15 | 0.74 | 0.92 | 0.60 | 0.20 | 0 | 0.61 | 2.37 | 0.23 | 1.05 | 0.73 |
| 4.25 | 0.36 | 0.59 | 0.16 | 0.27 | 0.03 | 0.23 | 2.17 | 0.02 | 1.10 | 0.40 |
| 4.35 | 0.20 | 0.61 | 0.03 | 0.41 | 0.32 | 0.04 | 1.29 | 0 | 0.84 | 0.24 |
| 4.45 | 0.26 | 1.02 | 0 | 0.62 | 0.83 | 0 | 0.57 | 0 | 0.69 | 0.16 |
| 4.55 | 0 | 0.96 | 0 | 0.95 | 1.55 | 0 | 0.34 | 0 | 0.79 | 0.16 |
| 4.65 | 0.06 | 0.83 | 0 | 1.31 | 1.28 | 0 | 0.56 | 0 | 1.09 | 0.26 |
| 4.75 | 0 | 0.44 | 0 | 1.66 | 0.44 | 0 | 0.83 | 0 | 1.32 | 0.47 |
| 4.85 | 0 | 0.21 | 0 | 1.88 | 0.10 | 0 | 0.59 | 0 | 1.37 | 0.68 |
| 4.95 | 0 | 0.15 | 0.04 | 1.68 | 0.07 | 0 | 0.48 | 0 | 1.24 | 0.78 |
| 5.05 | 0 | 0.09 | 0.14 | 1.46 | 0.14 | 0 | 0.65 | 0 | 1.05 | 0.74 |
| 5.15 | 0 | 0.22 | 0.47 | 1.17 | 0.38 | 0 | 0.98 | 0 | 0.99 | 0.68 |
| 5.25 | 0 | 0.59 | 1.10 | 0.81 | 0.44 | 0.01 | 1.18 | 0 | 1.20 | 0.56 |
| 5.35 | 0 | 1.04 | 1.76 | 0.58 | 0.46 | 0.06 | 1.71 | 0.04 | 1.44 | 0.39 |
| 5.45 | 0 | 1.55 | 2.44 | 0.38 | 0.55 | 0.21 | 2.24 | 0.28 | 1.94 | 0.27 |
| 5.55 | 0.12 | 1.86 | 2.56 | 0.44 | 0.84 | 0.45 | 2.00 | 0.93 | 2.04 | 0.20 |
| 5.65 | 0.72 | 1.93 | 1.79 | 0.65 | 1.40 | 0.64 | 1.60 | 1.91 | 1.65 | 0.22 |
| 5.75 | 1.38 | 1.68 | 1.62 | 0.96 | 1.86 | 0.62 | 1.51 | 2.55 | 1.33 | 0.36 |
| 5.85 | 2.71 | 1.42 | 0.96 | 1.28 | 2.60 | 0.55 | 1.32 | 2.51 | 1.22 | 0.64 |
| 5.95 | 3.69 | 0.81 | 0.81 | 1.32 | 2.84 | 0.57 | 1.02 | 2.53 | 1.34 | 1.02 |

At 525 K:

| r (Å) | F–F | F–Si | F–Fe | F–Se | Si–Si | Si–Fe | Si–Se | Fe–Fe | Fe–Se | Se–Se |
| --- | --- | --- | --- | --- | --- | --- | --- | --- | --- | --- |
| 1.45 | 0 | 0.45 | 0 | 0 | 0 | 0 | 0 | 0 | 0 | 0 |
| 1.55 | 0 | 22.97 | 0 | 0 | 0 | 0 | 0 | 0 | 0 | 0 |
| 1.65 | 0 | 14.74 | 0 | 0 | 0 | 0 | 0 | 0 | 0 | 0 |
| 1.75 | 0 | 0.16 | 0 | 0 | 0 | 0 | 0 | 0 | 0 | 0 |
| 1.85 | 0 | 0 | 0 | 0 | 0 | 0 | 0 | 0 | 0 | 0 |
| 1.95 | 0 | 0 | 0 | 0 | 0 | 0 | 0 | 0 | 0 | 0 |
| 2.05 | 0 | 0 | 0 | 0 | 0 | 0 | 0.02 | 0 | 0 | 0 |
| 2.15 | 0 | 0 | 0 | 0 | 0 | 0 | 2.29 | 0 | 0.04 | 0 |
| 2.25 | 0 | 0 | 0 | 0 | 0 | 0 | 11.82 | 0 | 1.30 | 0 |
| 2.35 | 0 | 0 | 0 | 0 | 0 | 0 | 7.91 | 0 | 5.45 | 0 |
| 2.45 | 0 | 0 | 0 | 0 | 0 | 0 | 1.13 | 0 | 8.35 | 0 |
| 2.55 | 0.39 | 0 | 0 | 0 | 0 | 0 | 0.05 | 0.13 | 6.44 | 0 |
| 2.65 | 0.92 | 0 | 0 | 0 | 0.01 | 0 | 0 | 0.87 | 3.02 | 0.01 |
| 2.75 | 1.88 | 0 | 0 | 0 | 0.37 | 0 | 0 | 2.06 | 1.11 | 0.02 |
| 2.85 | 3.64 | 0 | 0 | 0.07 | 1.50 | 0 | 0 | 4.28 | 0.27 | 0.02 |
| 2.95 | 4.46 | 0.02 | 0.02 | 0.56 | 2.44 | 0 | 0 | 4.70 | 0.12 | 0.04 |
| 3.05 | 5.00 | 0.04 | 0.05 | 2.06 | 1.17 | 0 | 0 | 3.91 | 0.07 | 0.10 |
| 3.15 | 4.15 | 0.08 | 0.19 | 3.12 | 0.16 | 0.03 | 0 | 3.17 | 0.09 | 0.27 |
| 3.25 | 6.13 | 0.21 | 0.39 | 3.13 | 0.36 | 0.12 | 0 | 2.61 | 0.12 | 0.64 |
| 3.35 | 4.73 | 0.45 | 0.83 | 1.95 | 1.81 | 0.35 | 0 | 3.58 | 0.16 | 1.43 |
| 3.45 | 5.10 | 0.81 | 1.12 | 1.04 | 4.76 | 0.92 | 0.05 | 4.73 | 0.25 | 2.48 |
| 3.55 | 6.24 | 1.19 | 2.07 | 0.85 | 5.30 | 1.64 | 0.11 | 5.65 | 0.30 | 3.02 |
| 3.65 | 5.33 | 1.66 | 2.30 | 0.91 | 2.67 | 2.06 | 0.24 | 4.79 | 0.33 | 3.36 |
| 3.75 | 5.05 | 1.74 | 2.68 | 0.87 | 0.61 | 2.26 | 0.41 | 3.91 | 0.41 | 3.70 |
| 3.85 | 3.07 | 1.83 | 2.98 | 0.70 | 0.12 | 1.95 | 0.74 | 2.75 | 0.54 | 3.60 |
| 3.95 | 2.49 | 2.00 | 2.15 | 0.66 | 0.01 | 1.46 | 1.12 | 2.17 | 0.69 | 2.55 |
| 4.05 | 1.81 | 1.51 | 1.58 | 0.53 | 0 | 1.24 | 1.69 | 1.57 | 0.80 | 1.64 |
| 4.15 | 1.20 | 1.10 | 0.90 | 0.52 | 0.01 | 0.85 | 2.07 | 0.87 | 0.98 | 0.97 |
| 4.25 | 1.29 | 1.08 | 0.50 | 0.52 | 0.11 | 0.39 | 1.87 | 0.29 | 1.05 | 0.64 |
| 4.35 | 0.82 | 0.84 | 0.24 | 0.58 | 0.32 | 0.18 | 1.39 | 0.11 | 0.90 | 0.46 |
| 4.45 | 0.78 | 0.62 | 0.09 | 0.72 | 0.87 | 0.04 | 0.85 | 0.03 | 0.82 | 0.31 |
| 4.55 | 0.19 | 0.69 | 0.03 | 0.95 | 1.35 | 0 | 0.58 | 0.01 | 0.88 | 0.30 |
| 4.65 | 0.06 | 0.66 | 0 | 1.19 | 1.12 | 0 | 0.68 | 0 | 0.99 | 0.39 |
| 4.75 | 0.11 | 0.49 | 0 | 1.34 | 0.59 | 0 | 0.73 | 0 | 1.16 | 0.49 |
| 4.85 | 0 | 0.47 | 0.02 | 1.31 | 0.23 | 0 | 0.64 | 0 | 1.19 | 0.63 |
| 4.95 | 0 | 0.36 | 0.07 | 1.34 | 0.10 | 0 | 0.52 | 0 | 1.18 | 0.65 |
| 5.05 | 0.05 | 0.50 | 0.18 | 1.33 | 0.19 | 0 | 0.63 | 0 | 1.16 | 0.63 |
| 5.15 | 0 | 0.61 | 0.38 | 1.05 | 0.24 | 0.01 | 0.79 | 0.01 | 1.22 | 0.58 |
| 5.25 | 0.23 | 0.95 | 0.88 | 0.90 | 0.37 | 0.03 | 1.12 | 0.06 | 1.28 | 0.48 |
| 5.35 | 0.18 | 1.12 | 1.28 | 0.76 | 0.47 | 0.07 | 1.57 | 0.20 | 1.52 | 0.41 |
| 5.45 | 0.26 | 1.46 | 1.38 | 0.66 | 0.53 | 0.15 | 1.99 | 0.38 | 1.64 | 0.34 |
| 5.55 | 0.75 | 1.36 | 1.63 | 0.69 | 0.77 | 0.32 | 2.01 | 0.99 | 1.84 | 0.31 |
| 5.65 | 1.01 | 1.38 | 1.68 | 0.73 | 1.15 | 0.55 | 1.76 | 1.53 | 1.67 | 0.33 |
| 5.75 | 2.03 | 1.13 | 1.57 | 0.78 | 1.72 | 0.64 | 1.47 | 2.01 | 1.49 | 0.47 |
| 5.85 | 1.96 | 1.04 | 1.51 | 1.01 | 2.14 | 0.64 | 1.25 | 2.40 | 1.32 | 0.71 |
| 5.95 | 2.34 | 1.00 | 1.46 | 1.00 | 2.54 | 0.74 | 1.06 | 2.27 | 1.21 | 0.98 |

At 750 K:

| r (Å) | F–F | F–Si | F–Fe | F–Se | Si–Si | Si–Fe | Si–Se | Fe–Fe | Fe–Se | Se–Se |
| --- | --- | --- | --- | --- | --- | --- | --- | --- | --- | --- |
| 1.45 | 0 | 0.75 | 0 | 0 | 0 | 0 | 0 | 0 | 0 | 0 |
| 1.55 | 0 | 22.16 | 0 | 0 | 0 | 0 | 0 | 0 | 0 | 0 |
| 1.65 | 0 | 15.20 | 0 | 0 | 0 | 0 | 0 | 0 | 0 | 0 |
| 1.75 | 0 | 0.43 | 0 | 0 | 0 | 0 | 0 | 0 | 0 | 0 |
| 1.85 | 0 | 0 | 0 | 0 | 0 | 0 | 0 | 0 | 0 | 0 |
| 1.95 | 0 | 0 | 0 | 0 | 0 | 0 | 0 | 0 | 0 | 0 |
| 2.05 | 0 | 0 | 0 | 0 | 0 | 0 | 0.09 | 0 | 0 | 0 |
| 2.15 | 0 | 0 | 0 | 0 | 0 | 0 | 3.06 | 0 | 0.13 | 0 |
| 2.25 | 0 | 0 | 0 | 0 | 0 | 0 | 10.34 | 0 | 1.65 | 0 |
| 2.35 | 0.46 | 0 | 0 | 0 | 0 | 0 | 7.67 | 0 | 5.41 | 0 |
| 2.45 | 0.43 | 0 | 0.04 | 0 | 0 | 0 | 1.87 | 0.10 | 7.33 | 0.01 |
| 2.55 | 1.21 | 0 | 0 | 0 | 0 | 0 | 0.25 | 0.38 | 5.91 | 0.01 |
| 2.65 | 2.42 | 0 | 0 | 0 | 0.10 | 0 | 0.02 | 1.07 | 3.37 | 0.01 |
| 2.75 | 2.58 | 0.02 | 0 | 0.06 | 0.48 | 0 | 0.01 | 2.48 | 1.40 | 0.02 |
| 2.85 | 4.03 | 0 | 0.08 | 0.21 | 1.49 | 0 | 0 | 3.72 | 0.62 | 0.03 |
| 2.95 | 3.14 | 0.02 | 0.15 | 0.85 | 1.92 | 0.01 | 0 | 3.73 | 0.29 | 0.05 |
| 3.05 | 5.15 | 0.14 | 0.25 | 2.01 | 1.13 | 0.03 | 0 | 3.72 | 0.15 | 0.15 |
| 3.15 | 4.48 | 0.20 | 0.37 | 3.04 | 0.54 | 0.14 | 0 | 3.61 | 0.11 | 0.34 |
| 3.25 | 5.18 | 0.54 | 0.55 | 2.87 | 0.79 | 0.35 | 0 | 3.41 | 0.15 | 0.76 |
| 3.35 | 4.98 | 0.51 | 0.99 | 1.90 | 2.17 | 0.55 | 0.02 | 3.65 | 0.17 | 1.52 |
| 3.45 | 5.37 | 0.81 | 1.84 | 1.25 | 3.87 | 1.13 | 0.04 | 4.62 | 0.22 | 2.40 |
| 3.55 | 4.86 | 1.38 | 1.70 | 0.80 | 4.39 | 1.37 | 0.14 | 4.85 | 0.25 | 2.98 |
| 3.65 | 4.51 | 1.26 | 1.92 | 0.68 | 3.00 | 1.93 | 0.29 | 4.25 | 0.33 | 3.31 |
| 3.75 | 3.06 | 1.39 | 2.01 | 0.82 | 1.18 | 1.95 | 0.49 | 3.74 | 0.37 | 3.49 |
| 3.85 | 3.51 | 1.77 | 2.18 | 0.60 | 0.23 | 1.76 | 0.77 | 2.77 | 0.54 | 3.14 |
| 3.95 | 2.10 | 1.68 | 1.82 | 0.66 | 0.07 | 1.47 | 1.19 | 2.14 | 0.64 | 2.50 |
| 4.05 | 2.86 | 1.41 | 1.59 | 0.61 | 0.03 | 1.21 | 1.60 | 1.63 | 0.89 | 1.71 |
| 4.15 | 1.06 | 1.16 | 1.21 | 0.57 | 0.08 | 0.75 | 1.71 | 1.10 | 0.96 | 1.11 |
| 4.25 | 1.52 | 1.07 | 0.66 | 0.66 | 0.18 | 0.53 | 1.65 | 0.55 | 0.94 | 0.70 |
| 4.35 | 0.76 | 0.99 | 0.49 | 0.74 | 0.41 | 0.26 | 1.36 | 0.45 | 0.90 | 0.49 |
| 4.45 | 1.06 | 0.73 | 0.18 | 0.74 | 0.80 | 0.12 | 1.03 | 0.13 | 0.89 | 0.39 |
| 4.55 | 0.50 | 0.70 | 0.16 | 0.96 | 1.10 | 0.03 | 0.75 | 0.07 | 0.93 | 0.41 |
| 4.65 | 0.30 | 0.59 | 0.08 | 1.01 | 0.93 | 0.02 | 0.77 | 0.03 | 1.07 | 0.43 |
| 4.75 | 0.06 | 0.56 | 0.09 | 1.16 | 0.66 | 0 | 0.70 | 0.01 | 1.10 | 0.49 |
| 4.85 | 0.22 | 0.42 | 0.15 | 1.24 | 0.39 | 0 | 0.71 | 0 | 1.22 | 0.61 |
| 4.95 | 0.16 | 0.51 | 0.21 | 1.16 | 0.21 | 0 | 0.62 | 0 | 1.14 | 0.60 |
| 5.05 | 0.05 | 0.47 | 0.41 | 1.15 | 0.20 | 0.01 | 0.62 | 0.02 | 1.19 | 0.61 |
| 5.15 | 0 | 0.63 | 0.63 | 1.04 | 0.29 | 0.02 | 0.83 | 0.04 | 1.20 | 0.56 |
| 5.25 | 0.14 | 0.82 | 0.94 | 1.04 | 0.34 | 0.06 | 1.14 | 0.15 | 1.30 | 0.50 |
| 5.35 | 0.45 | 0.92 | 1.15 | 0.90 | 0.48 | 0.14 | 1.51 | 0.25 | 1.47 | 0.44 |
| 5.45 | 0.31 | 1.08 | 1.52 | 0.85 | 0.65 | 0.22 | 1.77 | 0.53 | 1.58 | 0.38 |
| 5.55 | 0.63 | 1.16 | 1.49 | 0.83 | 0.84 | 0.35 | 1.83 | 0.89 | 1.65 | 0.39 |
| 5.65 | 1.26 | 1.34 | 1.43 | 0.86 | 1.20 | 0.49 | 1.69 | 1.34 | 1.63 | 0.40 |
| 5.75 | 1.50 | 1.27 | 1.77 | 0.89 | 1.48 | 0.52 | 1.45 | 1.81 | 1.53 | 0.54 |
| 5.85 | 2.25 | 0.99 | 1.59 | 0.90 | 1.87 | 0.64 | 1.26 | 2.20 | 1.33 | 0.73 |
| 5.95 | 3.17 | 1.01 | 1.40 | 0.94 | 2.29 | 0.78 | 1.04 | 2.20 | 1.21 | 1.04 |

At 1000 K:

| r (Å) | F–F | F–Si | F–Fe | F–Se | Si–Si | Si–Fe | Si–Se | Fe–Fe | Fe–Se | Se–Se |
| --- | --- | --- | --- | --- | --- | --- | --- | --- | --- | --- |
| 1.45 | 0 | 0.92 | 0 | 0 | 0 | 0 | 0 | 0 | 0 | 0 |
| 1.55 | 0 | 21.92 | 0 | 0 | 0 | 0 | 0 | 0 | 0 | 0 |
| 1.65 | 0 | 15.47 | 0 | 0 | 0 | 0 | 0 | 0 | 0 | 0 |
| 1.75 | 0 | 1.05 | 0 | 0 | 0 | 0 | 0 | 0 | 0 | 0 |
| 1.85 | 0 | 0 | 0 | 0 | 0 | 0 | 0 | 0 | 0 | 0 |
| 1.95 | 0 | 0 | 0 | 0 | 0 | 0 | 0 | 0 | 0 | 0 |
| 2.05 | 0 | 0 | 0 | 0 | 0 | 0 | 0.15 | 0 | 0.01 | 0 |
| 2.15 | 0 | 0 | 0 | 0 | 0 | 0 | 3.24 | 0 | 0.25 | 0 |
| 2.25 | 0 | 0 | 0.04 | 0 | 0 | 0 | 9.69 | 0.06 | 2.15 | 0 |
| 2.35 | 0.24 | 0 | 0 | 0 | 0 | 0 | 7.67 | 0.08 | 4.99 | 0.01 |
| 2.45 | 0.45 | 0 | 0.04 | 0 | 0 | 0 | 2.47 | 0.17 | 6.61 | 0.02 |
| 2.55 | 1.03 | 0 | 0.07 | 0.01 | 0 | 0.01 | 0.43 | 0.68 | 5.61 | 0.03 |
| 2.65 | 2.46 | 0 | 0.03 | 0.02 | 0.14 | 0 | 0.05 | 1.75 | 3.36 | 0.02 |
| 2.75 | 4.42 | 0.04 | 0.09 | 0.08 | 0.59 | 0 | 0 | 2.38 | 1.75 | 0.04 |
| 2.85 | 3.95 | 0 | 0.05 | 0.33 | 1.39 | 0 | 0 | 2.57 | 0.93 | 0.06 |
| 2.95 | 3.53 | 0.15 | 0.46 | 1.26 | 1.78 | 0.06 | 0 | 3.62 | 0.55 | 0.09 |
| 3.05 | 4.71 | 0.14 | 0.36 | 2.19 | 1.28 | 0.10 | 0 | 3.69 | 0.27 | 0.20 |
| 3.15 | 5.92 | 0.22 | 0.65 | 2.53 | 0.81 | 0.21 | 0 | 4.22 | 0.20 | 0.47 |
| 3.25 | 5.30 | 0.35 | 0.97 | 2.50 | 0.84 | 0.42 | 0.01 | 3.66 | 0.18 | 0.86 |
| 3.35 | 3.81 | 0.73 | 1.11 | 1.68 | 2.08 | 0.71 | 0.02 | 3.64 | 0.18 | 1.46 |
| 3.45 | 3.91 | 1.16 | 1.38 | 1.33 | 3.39 | 1.06 | 0.07 | 3.91 | 0.23 | 2.20 |
| 3.55 | 3.69 | 1.17 | 1.46 | 0.94 | 3.95 | 1.36 | 0.14 | 4.14 | 0.25 | 2.86 |
| 3.65 | 4.21 | 1.26 | 1.57 | 0.74 | 3.12 | 1.67 | 0.35 | 3.51 | 0.32 | 3.08 |
| 3.75 | 3.32 | 1.48 | 1.91 | 0.66 | 1.62 | 1.64 | 0.52 | 3.21 | 0.40 | 3.11 |
| 3.85 | 3.51 | 1.55 | 1.83 | 0.63 | 0.54 | 1.69 | 0.78 | 3.06 | 0.54 | 2.95 |
| 3.95 | 2.40 | 1.32 | 1.61 | 0.64 | 0.18 | 1.45 | 1.11 | 2.45 | 0.69 | 2.45 |
| 4.05 | 2.37 | 1.51 | 1.30 | 0.73 | 0.07 | 1.30 | 1.35 | 1.73 | 0.76 | 1.80 |
| 4.15 | 1.39 | 1.06 | 1.35 | 0.70 | 0.08 | 0.91 | 1.49 | 1.42 | 0.85 | 1.26 |
| 4.25 | 1.77 | 1.04 | 0.80 | 0.76 | 0.23 | 0.55 | 1.54 | 0.95 | 0.89 | 0.91 |
| 4.35 | 1.13 | 0.95 | 0.66 | 0.78 | 0.48 | 0.37 | 1.36 | 0.76 | 0.89 | 0.65 |
| 4.45 | 1.21 | 0.77 | 0.42 | 0.83 | 0.76 | 0.19 | 1.14 | 0.39 | 0.92 | 0.57 |
| 4.55 | 0.97 | 0.60 | 0.27 | 0.94 | 0.83 | 0.11 | 0.88 | 0.29 | 0.95 | 0.49 |
| 4.65 | 0.43 | 0.66 | 0.16 | 1.00 | 0.93 | 0.04 | 0.88 | 0.12 | 1.00 | 0.51 |
| 4.75 | 0.41 | 0.65 | 0.18 | 0.90 | 0.68 | 0.02 | 0.79 | 0.07 | 1.17 | 0.54 |
| 4.85 | 0.06 | 0.57 | 0.27 | 1.06 | 0.50 | 0.01 | 0.73 | 0.03 | 1.10 | 0.55 |
| 4.95 | 0.16 | 0.62 | 0.31 | 1.04 | 0.32 | 0.01 | 0.64 | 0.04 | 1.14 | 0.58 |
| 5.05 | 0.16 | 0.65 | 0.40 | 1.13 | 0.18 | 0.03 | 0.62 | 0.03 | 1.22 | 0.54 |
| 5.15 | 0.20 | 0.59 | 0.50 | 1.03 | 0.26 | 0.04 | 0.80 | 0.08 | 1.36 | 0.53 |
| 5.25 | 0.24 | 0.66 | 0.82 | 0.92 | 0.37 | 0.08 | 1.05 | 0.24 | 1.32 | 0.51 |
| 5.35 | 0.61 | 0.93 | 0.98 | 0.85 | 0.45 | 0.13 | 1.39 | 0.35 | 1.40 | 0.46 |
| 5.45 | 0.36 | 0.93 | 1.12 | 0.95 | 0.53 | 0.22 | 1.64 | 0.64 | 1.53 | 0.45 |
| 5.55 | 1.13 | 0.97 | 1.44 | 0.85 | 0.77 | 0.34 | 1.75 | 0.86 | 1.53 | 0.44 |
| 5.65 | 0.96 | 1.00 | 1.44 | 0.87 | 0.96 | 0.41 | 1.61 | 1.18 | 1.56 | 0.50 |
| 5.75 | 1.45 | 1.14 | 1.52 | 0.97 | 1.32 | 0.57 | 1.42 | 1.44 | 1.44 | 0.61 |
| 5.85 | 2.22 | 0.94 | 1.46 | 0.95 | 1.59 | 0.67 | 1.25 | 1.83 | 1.32 | 0.78 |
| 5.95 | 2.30 | 0.90 | 1.56 | 0.95 | 1.80 | 0.78 | 1.10 | 1.83 | 1.24 | 0.94 |

At 1225 K:

| r (Å) | F–F | F–Si | F–Fe | F–Se | Si–Si | Si–Fe | Si–Se | Fe–Fe | Fe–Se | Se–Se |
| --- | --- | --- | --- | --- | --- | --- | --- | --- | --- | --- |
| 1.45 | 0 | 1.02 | 0 | 0 | 0 | 0 | 0 | 0 | 0 | 0 |
| 1.55 | 0 | 20.41 | 0 | 0 | 0 | 0 | 0 | 0 | 0 | 0 |
| 1.65 | 0 | 15.68 | 0 | 0 | 0 | 0 | 0 | 0 | 0 | 0 |
| 1.75 | 0 | 2.71 | 0 | 0 | 0 | 0 | 0 | 0 | 0 | 0 |
| 1.85 | 0 | 0.05 | 0 | 0 | 0 | 0 | 0 | 0 | 0 | 0 |
| 1.95 | 0 | 0 | 0 | 0 | 0 | 0 | 0.01 | 0 | 0 | 0 |
| 2.05 | 0 | 0 | 0 | 0 | 0 | 0 | 0.48 | 0 | 0.03 | 0 |
| 2.15 | 0 | 0 | 0 | 0 | 0 | 0 | 3.69 | 0 | 0.45 | 0.01 |
| 2.25 | 0.80 | 0 | 0.04 | 0 | 0 | 0 | 8.46 | 0.03 | 2.11 | 0.08 |
| 2.35 | 1.23 | 0 | 0 | 0 | 0 | 0 | 7.39 | 0.19 | 4.52 | 0.15 |
| 2.45 | 0.90 | 0 | 0.11 | 0.02 | 0 | 0 | 3.06 | 0.95 | 5.69 | 0.15 |
| 2.55 | 1.24 | 0 | 0.07 | 0.03 | 0 | 0.02 | 0.79 | 1.28 | 4.67 | 0.09 |
| 2.65 | 1.55 | 0.02 | 0.16 | 0.09 | 0.16 | 0.01 | 0.19 | 1.90 | 3.16 | 0.07 |
| 2.75 | 3.95 | 0.16 | 0.12 | 0.28 | 0.64 | 0.04 | 0.04 | 2.04 | 2.07 | 0.07 |
| 2.85 | 1.83 | 0.06 | 0.22 | 0.77 | 1.02 | 0.07 | 0 | 2.87 | 1.20 | 0.09 |
| 2.95 | 3.44 | 0.10 | 0.31 | 1.23 | 1.70 | 0.09 | 0 | 2.98 | 0.72 | 0.12 |
| 3.05 | 3.65 | 0.27 | 0.34 | 2.21 | 1.31 | 0.21 | 0.01 | 2.84 | 0.53 | 0.27 |
| 3.15 | 5.08 | 0.38 | 0.46 | 2.71 | 1.06 | 0.29 | 0.01 | 2.95 | 0.43 | 0.48 |
| 3.25 | 3.23 | 0.68 | 0.54 | 2.38 | 1.02 | 0.64 | 0.03 | 2.68 | 0.38 | 0.89 |
| 3.35 | 5.35 | 0.67 | 0.77 | 2.04 | 1.95 | 0.77 | 0.06 | 2.86 | 0.36 | 1.42 |
| 3.45 | 4.13 | 0.90 | 0.99 | 1.14 | 2.99 | 1.15 | 0.09 | 2.88 | 0.36 | 2.06 |
| 3.55 | 3.55 | 1.00 | 0.79 | 0.99 | 3.50 | 1.17 | 0.18 | 2.97 | 0.40 | 2.52 |
| 3.65 | 3.17 | 1.33 | 1.25 | 0.75 | 3.23 | 1.16 | 0.36 | 3.03 | 0.43 | 2.78 |
| 3.75 | 3.40 | 1.26 | 1.31 | 0.76 | 1.95 | 1.49 | 0.54 | 2.91 | 0.58 | 2.77 |
| 3.85 | 2.95 | 1.33 | 1.07 | 0.73 | 0.97 | 1.33 | 0.72 | 2.37 | 0.62 | 2.61 |
| 3.95 | 2.35 | 1.71 | 1.05 | 0.71 | 0.35 | 1.38 | 0.98 | 1.92 | 0.66 | 2.25 |
| 4.05 | 2.99 | 1.33 | 1.08 | 0.71 | 0.17 | 1.06 | 1.15 | 2.22 | 0.67 | 1.78 |
| 4.15 | 2.06 | 1.50 | 0.79 | 0.87 | 0.22 | 0.99 | 1.35 | 1.92 | 0.78 | 1.42 |
| 4.25 | 1.96 | 1.11 | 0.63 | 0.73 | 0.25 | 0.79 | 1.37 | 1.52 | 0.86 | 1.09 |
| 4.35 | 1.73 | 1.02 | 0.70 | 0.71 | 0.50 | 0.43 | 1.31 | 1.57 | 0.86 | 0.83 |
| 4.45 | 1.38 | 0.78 | 0.67 | 0.60 | 0.62 | 0.30 | 1.18 | 1.48 | 0.92 | 0.72 |
| 4.55 | 0.99 | 0.74 | 0.58 | 0.73 | 0.73 | 0.22 | 1.10 | 1.37 | 1.03 | 0.67 |
| 4.65 | 0.57 | 0.82 | 0.56 | 0.81 | 0.71 | 0.16 | 1.07 | 1.12 | 1.06 | 0.62 |
| 4.75 | 0.54 | 0.73 | 0.47 | 0.67 | 0.69 | 0.13 | 0.98 | 1.05 | 1.07 | 0.59 |
| 4.85 | 0.70 | 0.84 | 0.54 | 0.87 | 0.56 | 0.10 | 0.85 | 0.97 | 1.10 | 0.60 |
| 4.95 | 0.28 | 0.75 | 0.59 | 0.78 | 0.44 | 0.07 | 0.79 | 0.74 | 1.17 | 0.60 |
| 5.05 | 0.86 | 0.65 | 0.66 | 0.80 | 0.36 | 0.10 | 0.76 | 0.79 | 1.10 | 0.60 |
| 5.15 | 0.62 | 0.78 | 0.73 | 0.80 | 0.34 | 0.11 | 0.87 | 0.68 | 1.23 | 0.57 |
| 5.25 | 0.69 | 0.80 | 0.92 | 0.81 | 0.43 | 0.14 | 1.01 | 0.82 | 1.30 | 0.56 |
| 5.35 | 1.00 | 0.88 | 0.87 | 0.84 | 0.53 | 0.18 | 1.27 | 0.97 | 1.31 | 0.53 |
| 5.45 | 1.28 | 0.85 | 0.89 | 0.82 | 0.71 | 0.23 | 1.45 | 0.95 | 1.30 | 0.54 |
| 5.55 | 1.15 | 0.79 | 0.92 | 0.96 | 0.77 | 0.33 | 1.50 | 0.94 | 1.38 | 0.59 |
| 5.65 | 1.49 | 0.82 | 1.10 | 0.93 | 1.09 | 0.42 | 1.42 | 1.13 | 1.35 | 0.61 |
| 5.75 | 1.44 | 0.82 | 1.23 | 0.96 | 1.26 | 0.45 | 1.29 | 1.41 | 1.36 | 0.72 |
| 5.85 | 1.35 | 0.85 | 1.16 | 1.01 | 1.43 | 0.64 | 1.15 | 1.65 | 1.28 | 0.80 |
| 5.95 | 2.27 | 0.83 | 1.27 | 0.98 | 1.60 | 0.74 | 1.07 | 1.59 | 1.18 | 0.96 |

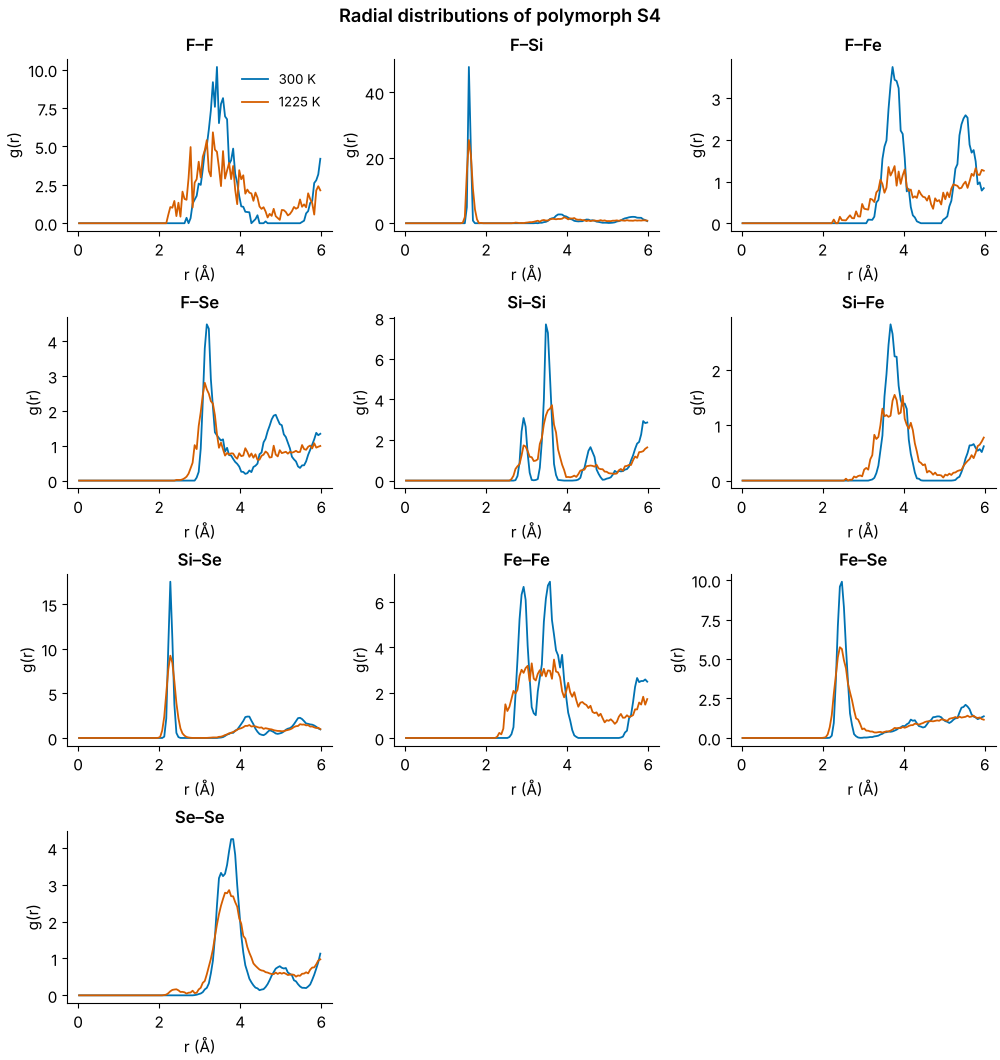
The radial distribution of each pair of elements in polymorph S4, at 300 and 1225 K.

The number of neighbours is the integral of 4πr²ρ g(r) out to the minimum after the first peak, on the finer steps. A peak under 0.8 doesn't count, and a pair is left out unless g(r), smoothed, then falls to under 1 and under 0.6 of the peak within the range gathered.

| T (K) | Pair | Peak (Å) | Height | Minimum (Å) | Of the second round the first | Of the first round the second |
| --- | --- | --- | --- | --- | --- | --- |
| 300 | F–F | 3.43 | 10.2 | 4.80 | 2.00 | 2.00 |
| 525 | F–F | 3.58 | 7.3 | 4.95 | 2.00 | 2.00 |
| 750 | F–F | 3.43 | 5.8 | 5.15 | 2.00 | 2.00 |
| 1000 | F–F | 3.12 | 6.0 | 4.95 | 1.98 | 1.98 |
| 1225 | F–F | 3.33 | 5.9 | 4.95 | 1.95 | 1.95 |
| 300 | F–Si | 1.58 | 47.7 | 1.85 | 1.00 | 0.25 |
| 525 | F–Si | 1.58 | 34.4 | 1.90 | 1.00 | 0.25 |
| 750 | F–Si | 1.58 | 32.6 | 1.95 | 1.00 | 0.25 |
| 1000 | F–Si | 1.58 | 30.5 | 1.95 | 1.00 | 0.25 |
| 1225 | F–Si | 1.58 | 25.4 | 2.05 | 1.00 | 0.25 |
| 300 | F–Fe | 3.73 | 3.8 | 4.55 | 2.00 | 0.67 |
| 525 | F–Fe | 3.83 | 3.1 | 4.75 | 2.00 | 0.67 |
| 750 | F–Fe | 3.83 | 2.3 | 4.75 | 2.00 | 0.67 |
| 1000 | F–Fe | 3.78 | 2.0 | 4.70 | 1.97 | 0.66 |
| 1225 | F–Fe | 3.78 | 1.4 | 4.75 | 1.59 | 0.53 |
| 300 | F–Se | 3.18 | 4.5 | 4.15 | 5.93 | 0.49 |
| 525 | F–Se | 3.23 | 3.4 | 4.25 | 6.22 | 0.52 |
| 750 | F–Se | 3.23 | 3.2 | 4.15 | 5.82 | 0.48 |
| 1000 | F–Se | 3.18 | 2.6 | 3.90 | 4.84 | 0.40 |
| 1225 | F–Se | 3.12 | 2.8 | 4.45 | 7.14 | 0.59 |
| 300 | Si–Si | 2.93 | 3.1 | 3.20 | 0.50 | 0.50 |
| 525 | Si–Si | 2.98 | 2.6 | 3.20 | 0.50 | 0.50 |
| 750 | Si–Si | 2.93 | 2.2 | 3.20 | 0.50 | 0.50 |
| 1000 | Si–Si | 2.93 | 1.9 | 3.20 | 0.52 | 0.52 |
| 300 | Si–Fe | 3.68 | 2.8 | 4.60 | 1.50 | 2.00 |
| 525 | Si–Fe | 3.73 | 2.5 | 4.75 | 1.50 | 2.00 |
| 750 | Si–Fe | 3.68 | 2.0 | 4.90 | 1.50 | 2.00 |
| 1000 | Si–Fe | 3.88 | 1.7 | 4.95 | 1.50 | 2.00 |
| 1225 | Si–Fe | 3.78 | 1.5 | 5.00 | 1.51 | 2.02 |
| 300 | Si–Se | 2.27 | 17.5 | 2.70 | 3.75 | 1.25 |
| 525 | Si–Se | 2.27 | 13.3 | 2.75 | 3.75 | 1.25 |
| 750 | Si–Se | 2.27 | 11.2 | 2.95 | 3.75 | 1.25 |
| 1000 | Si–Se | 2.27 | 10.5 | 3.05 | 3.75 | 1.25 |
| 1225 | Si–Se | 2.27 | 9.2 | 2.95 | 3.75 | 1.25 |
| 1000 | Fe–Fe | 3.18 | 4.3 | 5.00 | 4.67 | 4.67 |
| 1225 | Fe–Fe | 3.12 | 3.3 | 5.20 | 5.41 | 5.41 |
| 300 | Fe–Se | 2.48 | 9.9 | 3.00 | 5.00 | 1.25 |
| 525 | Fe–Se | 2.48 | 8.6 | 3.10 | 5.03 | 1.26 |
| 750 | Fe–Se | 2.43 | 7.3 | 3.20 | 5.08 | 1.27 |
| 1000 | Fe–Se | 2.48 | 6.6 | 3.35 | 5.17 | 1.29 |
| 1225 | Fe–Se | 2.43 | 5.7 | 3.40 | 5.09 | 1.27 |
| 300 | Se–Se | 3.83 | 4.2 | 4.50 | 11.05 | 11.05 |
| 525 | Se–Se | 3.83 | 3.9 | 4.55 | 11.06 | 11.06 |
| 750 | Se–Se | 3.73 | 3.5 | 5.55 | 14.88 | 14.88 |
| 1000 | Se–Se | 3.68 | 3.2 | 5.50 | 14.50 | 14.50 |
| 1225 | Se–Se | 3.73 | 2.9 | 5.40 | 14.02 | 14.02 |

### Vibrational spectra

Each element's spectrum is the power of the Fourier transform of its velocities, in overlapping windows of 4 ps, with the frequencies corrected for the time step. For comparison the 720 harmonic modes of the same box were found at 0 K by finite displacements, up to 26.9 THz, and none is imaginary beyond 0.3i THz. The difference between the two is from expansion and anharmonic motion.

The spectrum of F in 1/THz, smoothed by a Gaussian of σ = 0.30 THz, up to 30.8 THz and without the empty rows:

| THz | Harmonic | 300 K | 525 K | 750 K | 1000 K | 1225 K |
| --- | --- | --- | --- | --- | --- | --- |
| 0.25 | 0.011 | 0.008 | 0.010 | 0.010 | 0.014 | 0.017 |
| 0.75 | 0.064 | 0.044 | 0.044 | 0.047 | 0.054 | 0.045 |
| 1.25 | 0.075 | 0.082 | 0.072 | 0.078 | 0.079 | 0.060 |
| 1.75 | 0.057 | 0.064 | 0.057 | 0.062 | 0.066 | 0.058 |
| 2.25 | 0.067 | 0.056 | 0.050 | 0.051 | 0.055 | 0.049 |
| 2.75 | 0.068 | 0.065 | 0.054 | 0.061 | 0.057 | 0.055 |
| 3.25 | 0.087 | 0.087 | 0.091 | 0.097 | 0.081 | 0.079 |
| 3.75 | 0.108 | 0.078 | 0.098 | 0.097 | 0.083 | 0.079 |
| 4.25 | 0.061 | 0.058 | 0.063 | 0.074 | 0.063 | 0.059 |
| 4.75 | 0.053 | 0.058 | 0.059 | 0.058 | 0.055 | 0.058 |
| 5.25 | 0.083 | 0.081 | 0.087 | 0.076 | 0.089 | 0.096 |
| 5.75 | 0.087 | 0.129 | 0.147 | 0.143 | 0.183 | 0.208 |
| 6.25 | 0.378 | 0.390 | 0.345 | 0.338 | 0.342 | 0.308 |
| 6.75 | 0.226 | 0.257 | 0.190 | 0.195 | 0.184 | 0.160 |
| 7.25 | 0.017 | 0.035 | 0.033 | 0.038 | 0.046 | 0.055 |
| 7.75 | 0.001 | 0.008 | 0.014 | 0.020 | 0.029 | 0.042 |
| 8.25 | 0.015 | 0.027 | 0.044 | 0.048 | 0.052 | 0.056 |
| 8.75 | 0.087 | 0.064 | 0.078 | 0.062 | 0.050 | 0.039 |
| 9.25 | 0.050 | 0.025 | 0.025 | 0.019 | 0.015 | 0.013 |
| 9.75 | 0.003 | 0.003 | 0.004 | 0.005 | 0.005 | 0.006 |
| 10.25 | 0.000 | 0.001 | 0.002 | 0.002 | 0.003 | 0.004 |
| 10.75 | 0.000 | 0.001 | 0.001 | 0.002 | 0.002 | 0.004 |
| 11.25 | 0.000 | 0.001 | 0.002 | 0.002 | 0.002 | 0.004 |
| 11.75 | 0.000 | 0.001 | 0.002 | 0.003 | 0.003 | 0.005 |
| 12.25 | 0.001 | 0.002 | 0.003 | 0.004 | 0.004 | 0.005 |
| 12.75 | 0.002 | 0.003 | 0.003 | 0.004 | 0.004 | 0.005 |
| 13.25 | 0.001 | 0.002 | 0.003 | 0.004 | 0.005 | 0.005 |
| 13.75 | 0.003 | 0.004 | 0.005 | 0.004 | 0.005 | 0.004 |
| 14.25 | 0.005 | 0.004 | 0.003 | 0.003 | 0.003 | 0.003 |
| 14.75 | 0.002 | 0.002 | 0.002 | 0.002 | 0.002 | 0.002 |
| 15.25 | 0.002 | 0.001 | 0.001 | 0.001 | 0.001 | 0.001 |
| 15.75 | 0.001 | 0.001 | 0.000 | 0.001 | 0.001 | 0.001 |
| 16.25 | 0.000 | 0.000 | 0.000 | 0.000 | 0.001 | 0.001 |
| 16.75 | 0.000 | 0.000 | 0.000 | 0.000 | 0.001 | 0.001 |
| 17.25 | 0.000 | 0.000 | 0.000 | 0.001 | 0.001 | 0.001 |
| 17.75 | 0.000 | 0.000 | 0.000 | 0.001 | 0.001 | 0.002 |
| 18.25 | 0.000 | 0.000 | 0.001 | 0.001 | 0.001 | 0.002 |
| 18.75 | 0.000 | 0.000 | 0.001 | 0.001 | 0.002 | 0.002 |
| 19.25 | 0.000 | 0.000 | 0.001 | 0.001 | 0.002 | 0.003 |
| 19.75 | 0.000 | 0.001 | 0.001 | 0.001 | 0.002 | 0.003 |
| 20.25 | 0.000 | 0.001 | 0.001 | 0.001 | 0.002 | 0.003 |
| 20.75 | 0.000 | 0.000 | 0.001 | 0.001 | 0.001 | 0.003 |
| 21.25 | 0.000 | 0.000 | 0.001 | 0.001 | 0.001 | 0.003 |
| 21.75 | 0.000 | 0.000 | 0.001 | 0.001 | 0.001 | 0.003 |
| 22.25 | 0.000 | 0.000 | 0.001 | 0.001 | 0.002 | 0.005 |
| 22.75 | 0.000 | 0.000 | 0.001 | 0.002 | 0.003 | 0.008 |
| 23.25 | 0.000 | 0.001 | 0.001 | 0.004 | 0.006 | 0.011 |
| 23.75 | 0.000 | 0.001 | 0.003 | 0.007 | 0.009 | 0.015 |
| 24.25 | 0.000 | 0.002 | 0.007 | 0.014 | 0.017 | 0.028 |
| 24.75 | 0.000 | 0.006 | 0.017 | 0.024 | 0.038 | 0.051 |
| 25.25 | 0.000 | 0.017 | 0.043 | 0.047 | 0.066 | 0.074 |
| 25.75 | 0.017 | 0.064 | 0.110 | 0.090 | 0.082 | 0.077 |
| 26.25 | 0.156 | 0.136 | 0.132 | 0.110 | 0.066 | 0.056 |
| 26.75 | 0.173 | 0.099 | 0.054 | 0.051 | 0.030 | 0.028 |
| 27.25 | 0.035 | 0.021 | 0.014 | 0.015 | 0.013 | 0.010 |
| 27.75 | 0.001 | 0.004 | 0.005 | 0.005 | 0.005 | 0.004 |
| 28.25 | 0.000 | 0.002 | 0.002 | 0.002 | 0.002 | 0.002 |
| 28.75 | 0.000 | 0.001 | 0.001 | 0.001 | 0.001 | 0.001 |
| 29.25 | 0.000 | 0.000 | 0.000 | 0.001 | 0.001 | 0.001 |
| 29.75 | 0.000 | 0.000 | 0.000 | 0.000 | 0.000 | 0.001 |

The spectrum of Si in 1/THz, smoothed by a Gaussian of σ = 0.30 THz, up to 30.8 THz and without the empty rows:

| THz | Harmonic | 300 K | 525 K | 750 K | 1000 K | 1225 K |
| --- | --- | --- | --- | --- | --- | --- |
| 0.25 | 0.008 | 0.005 | 0.008 | 0.009 | 0.011 | 0.011 |
| 0.75 | 0.019 | 0.016 | 0.020 | 0.019 | 0.025 | 0.022 |
| 1.25 | 0.032 | 0.031 | 0.033 | 0.030 | 0.039 | 0.036 |
| 1.75 | 0.043 | 0.039 | 0.037 | 0.035 | 0.042 | 0.044 |
| 2.25 | 0.038 | 0.036 | 0.032 | 0.032 | 0.037 | 0.037 |
| 2.75 | 0.035 | 0.036 | 0.034 | 0.037 | 0.037 | 0.035 |
| 3.25 | 0.037 | 0.035 | 0.041 | 0.040 | 0.040 | 0.039 |
| 3.75 | 0.042 | 0.039 | 0.040 | 0.039 | 0.044 | 0.042 |
| 4.25 | 0.041 | 0.040 | 0.038 | 0.046 | 0.051 | 0.043 |
| 4.75 | 0.038 | 0.030 | 0.029 | 0.036 | 0.036 | 0.028 |
| 5.25 | 0.015 | 0.012 | 0.013 | 0.012 | 0.013 | 0.013 |
| 5.75 | 0.003 | 0.004 | 0.005 | 0.005 | 0.007 | 0.008 |
| 6.25 | 0.005 | 0.005 | 0.006 | 0.006 | 0.007 | 0.008 |
| 6.75 | 0.003 | 0.003 | 0.004 | 0.004 | 0.005 | 0.008 |
| 7.25 | 0.002 | 0.002 | 0.004 | 0.004 | 0.005 | 0.009 |
| 7.75 | 0.001 | 0.002 | 0.004 | 0.006 | 0.008 | 0.015 |
| 8.25 | 0.004 | 0.008 | 0.015 | 0.016 | 0.021 | 0.026 |
| 8.75 | 0.027 | 0.019 | 0.028 | 0.023 | 0.025 | 0.029 |
| 9.25 | 0.015 | 0.009 | 0.013 | 0.015 | 0.021 | 0.040 |
| 9.75 | 0.001 | 0.008 | 0.015 | 0.033 | 0.046 | 0.076 |
| 10.25 | 0.008 | 0.049 | 0.059 | 0.089 | 0.099 | 0.122 |
| 10.75 | 0.102 | 0.125 | 0.134 | 0.155 | 0.153 | 0.146 |
| 11.25 | 0.143 | 0.153 | 0.162 | 0.159 | 0.157 | 0.145 |
| 11.75 | 0.149 | 0.171 | 0.167 | 0.174 | 0.174 | 0.157 |
| 12.25 | 0.181 | 0.229 | 0.215 | 0.207 | 0.178 | 0.157 |
| 12.75 | 0.233 | 0.240 | 0.175 | 0.167 | 0.142 | 0.136 |
| 13.25 | 0.169 | 0.131 | 0.130 | 0.141 | 0.132 | 0.134 |
| 13.75 | 0.116 | 0.123 | 0.167 | 0.141 | 0.133 | 0.126 |
| 14.25 | 0.179 | 0.143 | 0.135 | 0.106 | 0.100 | 0.078 |
| 14.75 | 0.123 | 0.099 | 0.077 | 0.053 | 0.049 | 0.042 |
| 15.25 | 0.062 | 0.039 | 0.029 | 0.027 | 0.025 | 0.028 |
| 15.75 | 0.020 | 0.024 | 0.019 | 0.021 | 0.014 | 0.014 |
| 16.25 | 0.025 | 0.016 | 0.009 | 0.008 | 0.007 | 0.009 |
| 16.75 | 0.007 | 0.003 | 0.003 | 0.005 | 0.005 | 0.007 |
| 17.25 | 0.000 | 0.002 | 0.003 | 0.004 | 0.005 | 0.006 |
| 17.75 | 0.000 | 0.002 | 0.003 | 0.003 | 0.004 | 0.005 |
| 18.25 | 0.000 | 0.001 | 0.002 | 0.003 | 0.004 | 0.004 |
| 18.75 | 0.000 | 0.001 | 0.002 | 0.003 | 0.003 | 0.004 |
| 19.25 | 0.000 | 0.001 | 0.002 | 0.002 | 0.003 | 0.004 |
| 19.75 | 0.000 | 0.001 | 0.002 | 0.002 | 0.003 | 0.004 |
| 20.25 | 0.000 | 0.001 | 0.001 | 0.002 | 0.002 | 0.004 |
| 20.75 | 0.000 | 0.001 | 0.001 | 0.002 | 0.002 | 0.003 |
| 21.25 | 0.000 | 0.001 | 0.001 | 0.002 | 0.002 | 0.003 |
| 21.75 | 0.000 | 0.001 | 0.001 | 0.002 | 0.002 | 0.003 |
| 22.25 | 0.000 | 0.001 | 0.001 | 0.001 | 0.002 | 0.003 |
| 22.75 | 0.000 | 0.001 | 0.001 | 0.002 | 0.002 | 0.003 |
| 23.25 | 0.000 | 0.001 | 0.001 | 0.002 | 0.002 | 0.003 |
| 23.75 | 0.000 | 0.001 | 0.001 | 0.002 | 0.003 | 0.004 |
| 24.25 | 0.000 | 0.001 | 0.002 | 0.003 | 0.004 | 0.006 |
| 24.75 | 0.000 | 0.001 | 0.004 | 0.005 | 0.008 | 0.010 |
| 25.25 | 0.000 | 0.003 | 0.008 | 0.008 | 0.013 | 0.014 |
| 25.75 | 0.003 | 0.011 | 0.021 | 0.016 | 0.017 | 0.015 |
| 26.25 | 0.029 | 0.023 | 0.025 | 0.019 | 0.014 | 0.011 |
| 26.75 | 0.032 | 0.017 | 0.011 | 0.009 | 0.007 | 0.006 |
| 27.25 | 0.007 | 0.004 | 0.003 | 0.003 | 0.003 | 0.002 |
| 27.75 | 0.000 | 0.001 | 0.001 | 0.001 | 0.001 | 0.001 |
| 28.25 | 0.000 | 0.000 | 0.001 | 0.000 | 0.001 | 0.001 |
| 28.75 | 0.000 | 0.000 | 0.000 | 0.000 | 0.000 | 0.001 |

The spectrum of Fe in 1/THz, smoothed by a Gaussian of σ = 0.30 THz, up to 30.8 THz and without the empty rows:

| THz | Harmonic | 300 K | 525 K | 750 K | 1000 K | 1225 K |
| --- | --- | --- | --- | --- | --- | --- |
| 0.25 | 0.010 | 0.007 | 0.012 | 0.012 | 0.015 | 0.038 |
| 0.75 | 0.027 | 0.030 | 0.040 | 0.043 | 0.053 | 0.089 |
| 1.25 | 0.068 | 0.086 | 0.089 | 0.100 | 0.110 | 0.140 |
| 1.75 | 0.117 | 0.126 | 0.138 | 0.138 | 0.157 | 0.175 |
| 2.25 | 0.148 | 0.142 | 0.148 | 0.148 | 0.167 | 0.162 |
| 2.75 | 0.125 | 0.129 | 0.128 | 0.133 | 0.132 | 0.120 |
| 3.25 | 0.094 | 0.086 | 0.085 | 0.088 | 0.088 | 0.094 |
| 3.75 | 0.049 | 0.046 | 0.054 | 0.059 | 0.065 | 0.087 |
| 4.25 | 0.038 | 0.039 | 0.046 | 0.057 | 0.070 | 0.091 |
| 4.75 | 0.026 | 0.030 | 0.043 | 0.070 | 0.101 | 0.111 |
| 5.25 | 0.012 | 0.049 | 0.095 | 0.141 | 0.168 | 0.137 |
| 5.75 | 0.085 | 0.210 | 0.238 | 0.245 | 0.208 | 0.152 |
| 6.25 | 0.342 | 0.355 | 0.289 | 0.234 | 0.181 | 0.143 |
| 6.75 | 0.393 | 0.273 | 0.214 | 0.171 | 0.146 | 0.122 |
| 7.25 | 0.235 | 0.151 | 0.142 | 0.122 | 0.108 | 0.094 |
| 7.75 | 0.097 | 0.104 | 0.099 | 0.082 | 0.070 | 0.066 |
| 8.25 | 0.076 | 0.070 | 0.050 | 0.044 | 0.042 | 0.045 |
| 8.75 | 0.045 | 0.024 | 0.022 | 0.026 | 0.028 | 0.030 |
| 9.25 | 0.006 | 0.010 | 0.014 | 0.018 | 0.021 | 0.021 |
| 9.75 | 0.000 | 0.008 | 0.012 | 0.014 | 0.016 | 0.016 |
| 10.25 | 0.000 | 0.006 | 0.010 | 0.011 | 0.012 | 0.012 |
| 10.75 | 0.000 | 0.005 | 0.007 | 0.009 | 0.010 | 0.009 |
| 11.25 | 0.000 | 0.003 | 0.005 | 0.007 | 0.008 | 0.008 |
| 11.75 | 0.000 | 0.003 | 0.005 | 0.006 | 0.006 | 0.007 |
| 12.25 | 0.001 | 0.003 | 0.004 | 0.005 | 0.005 | 0.005 |
| 12.75 | 0.001 | 0.003 | 0.003 | 0.003 | 0.003 | 0.004 |
| 13.25 | 0.000 | 0.001 | 0.002 | 0.002 | 0.002 | 0.003 |
| 13.75 | 0.000 | 0.001 | 0.001 | 0.002 | 0.002 | 0.002 |
| 14.25 | 0.000 | 0.001 | 0.001 | 0.001 | 0.001 | 0.002 |
| 14.75 | 0.000 | 0.000 | 0.001 | 0.001 | 0.001 | 0.001 |
| 15.25 | 0.000 | 0.000 | 0.000 | 0.001 | 0.001 | 0.001 |
| 15.75 | 0.000 | 0.000 | 0.000 | 0.000 | 0.001 | 0.001 |
| 16.25 | 0.000 | 0.000 | 0.000 | 0.000 | 0.000 | 0.001 |

The spectrum of Se in 1/THz, smoothed by a Gaussian of σ = 0.30 THz, up to 30.8 THz and without the empty rows:

| THz | Harmonic | 300 K | 525 K | 750 K | 1000 K | 1225 K |
| --- | --- | --- | --- | --- | --- | --- |
| 0.25 | 0.023 | 0.017 | 0.024 | 0.025 | 0.029 | 0.041 |
| 0.75 | 0.074 | 0.062 | 0.076 | 0.071 | 0.086 | 0.098 |
| 1.25 | 0.124 | 0.132 | 0.141 | 0.136 | 0.157 | 0.168 |
| 1.75 | 0.174 | 0.176 | 0.168 | 0.164 | 0.181 | 0.194 |
| 2.25 | 0.173 | 0.178 | 0.155 | 0.162 | 0.179 | 0.177 |
| 2.75 | 0.169 | 0.175 | 0.172 | 0.184 | 0.188 | 0.174 |
| 3.25 | 0.177 | 0.168 | 0.197 | 0.193 | 0.187 | 0.175 |
| 3.75 | 0.164 | 0.172 | 0.188 | 0.181 | 0.176 | 0.159 |
| 4.25 | 0.189 | 0.181 | 0.171 | 0.177 | 0.169 | 0.148 |
| 4.75 | 0.147 | 0.121 | 0.110 | 0.132 | 0.125 | 0.108 |
| 5.25 | 0.061 | 0.057 | 0.062 | 0.072 | 0.074 | 0.075 |
| 5.75 | 0.031 | 0.064 | 0.071 | 0.074 | 0.074 | 0.084 |
| 6.25 | 0.107 | 0.131 | 0.118 | 0.106 | 0.094 | 0.099 |
| 6.75 | 0.117 | 0.114 | 0.098 | 0.086 | 0.071 | 0.071 |
| 7.25 | 0.082 | 0.065 | 0.061 | 0.053 | 0.044 | 0.041 |
| 7.75 | 0.032 | 0.031 | 0.029 | 0.024 | 0.021 | 0.023 |
| 8.25 | 0.014 | 0.016 | 0.017 | 0.016 | 0.017 | 0.019 |
| 8.75 | 0.022 | 0.014 | 0.018 | 0.015 | 0.014 | 0.014 |
| 9.25 | 0.010 | 0.006 | 0.007 | 0.007 | 0.007 | 0.009 |
| 9.75 | 0.000 | 0.002 | 0.004 | 0.006 | 0.007 | 0.010 |
| 10.25 | 0.001 | 0.006 | 0.007 | 0.010 | 0.010 | 0.013 |
| 10.75 | 0.009 | 0.013 | 0.013 | 0.015 | 0.013 | 0.013 |
| 11.25 | 0.012 | 0.013 | 0.014 | 0.014 | 0.012 | 0.011 |
| 11.75 | 0.012 | 0.014 | 0.013 | 0.013 | 0.011 | 0.011 |
| 12.25 | 0.013 | 0.016 | 0.015 | 0.014 | 0.011 | 0.010 |
| 12.75 | 0.014 | 0.015 | 0.011 | 0.011 | 0.008 | 0.009 |
| 13.25 | 0.009 | 0.008 | 0.008 | 0.009 | 0.008 | 0.009 |
| 13.75 | 0.007 | 0.008 | 0.011 | 0.010 | 0.008 | 0.008 |
| 14.25 | 0.012 | 0.010 | 0.009 | 0.007 | 0.006 | 0.005 |
| 14.75 | 0.008 | 0.006 | 0.005 | 0.003 | 0.003 | 0.003 |
| 15.25 | 0.003 | 0.002 | 0.002 | 0.002 | 0.001 | 0.002 |
| 15.75 | 0.001 | 0.001 | 0.001 | 0.001 | 0.001 | 0.001 |
| 16.25 | 0.001 | 0.001 | 0.001 | 0.001 | 0.001 | 0.001 |
| 16.75 | 0.000 | 0.000 | 0.000 | 0.000 | 0.000 | 0.001 |
| 17.25 | 0.000 | 0.000 | 0.000 | 0.000 | 0.000 | 0.001 |

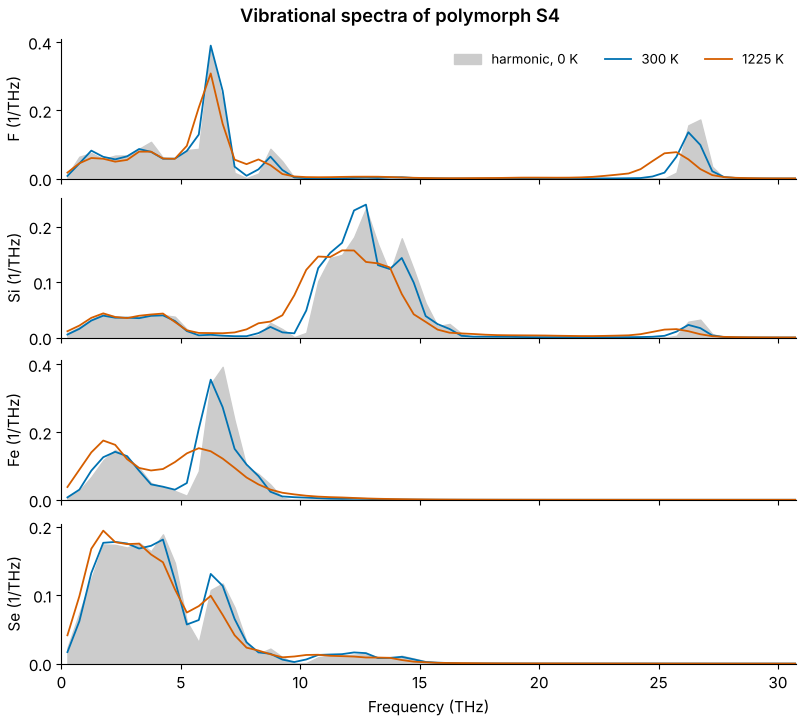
Each element's vibrational spectrum in polymorph S4, from its velocities at 300 and 1225 K, over the harmonic spectrum of the same box at 0 K (grey). Each curve has an area of 1.

Each element's mean frequency is the first moment of its spectrum before smoothing, from 0.2 THz to a quarter above the highest harmonic mode. Broad tails count in it, so it can rise while the peaks fall. The table has it in THz, with the error from the scatter between parts of the run, and its change from the harmonic one.

| Element | Harmonic | 300 K | 525 K | 750 K | 1000 K | 1225 K |
| --- | --- | --- | --- | --- | --- | --- |
| F | 9.26 | 9.02 ± 0.12 (−2.6%) | 9.44 ± 0.24 (+2.0%) | 9.19 ± 0.25 (−0.8%) | 8.87 ± 0.30 (−4.2%) | 9.34 ± 0.28 (+0.9%) |
| Si | 11.57 | 11.49 ± 0.10 (−0.7%) | 11.45 ± 0.09 (−1.0%) | 11.23 ± 0.04 (−2.9%) | 10.96 ± 0.10 (−5.2%) | 10.99 ± 0.03 (−5.0%) |
| Fe | 5.34 | 5.24 ± 0.05 (−1.9%) | 5.10 ± 0.02 (−4.5%) | 4.99 ± 0.03 (−6.6%) | 4.80 ± 0.06 (−10.1%) | 4.52 ± 0.06 (−15.4%) |
| Se | 4.29 | 4.35 ± 0.02 (+1.4%) | 4.28 ± 0.03 (−0.3%) | 4.24 ± 0.04 (−1.1%) | 4.02 ± 0.02 (−6.2%) | 4.03 ± 0.05 (−6.2%) |

In the heating the potential warned, for 7% of the configurations, that its answers are less reliable.

In the runs beside the melt the potential warned, for 88% of the configurations, that its answers are less reliable.

In the runs at fixed temperatures the potential warned, for 1% of the configurations, that its answers are less reliable.

## Ion migration in Fe3Si4Se12F, polymorph S4

Barriers to a vacancy's hops by the climbing-image nudged elastic band, in a learned interatomic potential that is given the cell's charge. It asks whether any ion moves easily enough to conduct. Only single vacancies are followed. Interstitials, the cost of making a vacancy, its trapping by dopants, grain boundaries and electronic conduction are left out, and the nuclei are classical. In the r²SCAN+rVV10 relaxation this structure had no gap, though another spin order or a hybrid functional may open one. In a true metal the charges are only nominal, and a real vacancy would be screened. No run with vacancies was made. No barrier was checked in DFT.

### The cell

The hops below are between the numbered atoms of the cell as the potential relaxed it.

Relaxed again in the learned potential, the cell has 20 atoms, with a = 3.495, b = 6.005 and c = 22.514 Å, α = 92.8°, β = 90.0° and γ = 90.0°. Its volume is 23.599 Å³ per atom, 1.3% less than in r²SCAN+rVV10. This is the smallest cell with its shortest edges, and all directions below refer to it.

(This table is printed above, under “Molecular dynamics of Fe3Si4Se12F, polymorph S4”.)

### Hops of an F vacancy

Taking out one F ion leaves a cell of charge +1, by the nominal charges, and that was given to the potential. The box was 4×2×1 cells, with 160 sites and a width of 12.0 Å. All energies are differences at one charge. In Pm the cell's 1 F site is of 1 kind, with 2 distinct hops of up to 6.5 Å. All were calculated. A longer hop, or a way through another element's sites, can be easier, so the barriers below are upper bounds in that respect.

For each hop both ends were relaxed, and a band of seven images between them was relaxed with its highest image climbing to the saddle, until no nudged force was over 0.03 eV/Å. Each band follows, with the moving ion's fractional coordinates. Energies are measured from the lowest point of all the bands, which is the vacancy's lowest form and can lie between two sites. A band can settle on a ridge or fail to converge, so those that failed, and those within 0.25 eV of the highest crossing, were tried twice more from other starts. The lowest is kept.

Hop 1 takes the ion from the site of atom 1 in cell [−1 0 0] to that of atom 1. At the highest image its neighbours are Si at 1.90, Si at 1.90, Se at 2.79, Fe at 3.14, Se at 3.21, Se at 3.21 Å. The tries that converged had saddles at 1.139, 1.139 and 1.139 eV.

| Path (Å) | x | y | z | Energy (eV) |
| --- | --- | --- | --- | --- |
| 0.00 | -0.003 | 0.752 | 0.257 | 0.411 |
| 1.41 | 0.071 | 0.746 | 0.259 | 0.419 |
| 2.83 | 0.006 | 0.756 | 0.259 | 0.000 |
| 4.25 | 0.234 | 0.811 | 0.257 | 0.160 |
| 5.67 | 0.501 | 0.904 | 0.253 | 1.139 |
| 7.10 | 0.771 | 0.810 | 0.257 | 0.156 |
| 8.54 | 0.999 | 0.755 | 0.259 | 0.000 |
| 9.96 | 0.937 | 0.743 | 0.259 | 0.418 |
| 11.41 | 1.000 | 0.753 | 0.257 | 0.413 |

A hop's forward barrier is its saddle less its start, and its backward one the saddle less its end. The last column is the furthest that any other atom ends from where it began, which is large when the hop rearranges its surroundings.

| Hop | Length (Å) | Start (eV) | Saddle (eV) | End (eV) | Forward (eV) | Back (eV) | Steps | Others move (Å) |
| --- | --- | --- | --- | --- | --- | --- | --- | --- |
| 1 | 3.50 | 0.411 | 1.139 | 0.413 | 0.728 | 0.726 | 232 | 0.08 |
| 2 | 6.00 | did not converge |  |  |  |  |  |  |

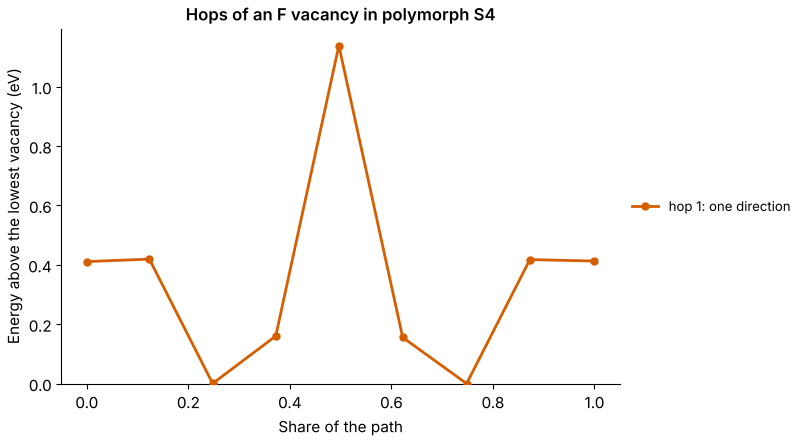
The energy along 1 hop of an F vacancy in polymorph S4, with a point for each image of the band.

The ends also give a vacancy's energy on each kind of site. Where the lowest and highest differ, the vacancy can relax in more than one way.

| Atoms | Lowest end (eV) | Highest end (eV) |
| --- | --- | --- |
| 1 | 0.411 | 0.413 |

An easy hop may only rattle a vacancy between two sites. So the hops and their copies under the symmetry were added in order of their saddles, until they joined a site to its own image in another cell. That saddle, measured from the lowest vacancy, is the barrier to crossing the crystal.

| Crosses | Barrier (eV) | Set by hop |
| --- | --- | --- |
| along [1 0 0] | 1.139 | 1 |

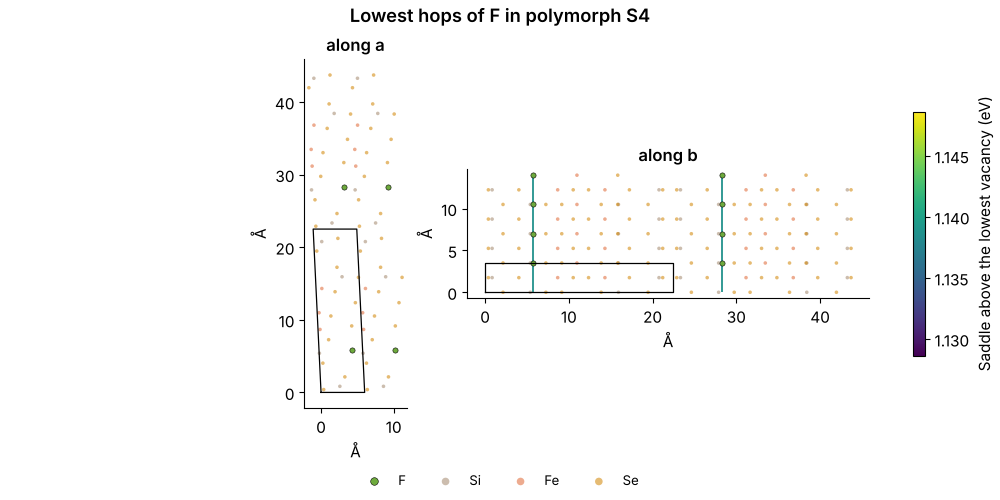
The F sites of polymorph S4 (outlined) and the hops between them whose saddles lie at most 1.14 eV above the lowest vacancy, drawn as straight lines and coloured by that height. They cross the crystal along [1 0 0]. The black outline is the smallest cell (a, b, c = 3.50, 6.00, 22.51 Å; α, β, γ = 93°, 90°, 90°), whose axes needn't be the conventional cell's. Hops that overlap in projection may lie at different depths.

A vacancy's strain and charge reach its images, so the limiting hop was found again in 6×3×1 cells (360 sites, 18.0 Å wide). The largest of the changes in a hop's forward barrier, its backward barrier and its saddle's height above the band's lowest point is taken as the error, or 0.01 eV if it's less.

| Hop | The band's energies in the larger box (eV) | Forward and back there (eV) | In the first box (eV) |
| --- | --- | --- | --- |
| 1 | 0.000, 0.048, -0.388, -0.211, 0.685, -0.214, -0.389, 0.045, 0.002 | 0.685, 0.683 | 0.728, 0.726 |

An F vacancy crosses the crystal along [1 0 0] over 1.14 ± 0.06 eV. The error is the change in the limiting hop's own barrier in a larger box,
  though a way in more directions may need an earlier row's hop too, and share its error. It leaves out any change in that hop's height above the lowest vacancy, and the potential's own error. The barrier in another direction isn't known, as the bands that would join the sites that way did not converge. Of the 2 bands, 1 did not converge and is left out, so an easier way may exist.

With no vacancies put in, no diffusion of F through the framework was resolved in 40 ps at up to 1225 K.

### Hops of an Fe vacancy

Taking out one Fe ion leaves a cell of charge -3, by the nominal charges, and that was given to the potential. The box was 4×2×1 cells, with 160 sites and a width of 12.0 Å. All energies are differences at one charge. In Pm the cell's 3 Fe sites are of 3 kinds, with 11 distinct hops of up to 6.5 Å. All were calculated. A longer hop, or a way through another element's sites, can be easier, so the barriers below are upper bounds in that respect.

For each hop both ends were relaxed, and a band of seven images between them was relaxed with its highest image climbing to the saddle, until no nudged force was over 0.03 eV/Å. Each band follows, with the moving ion's fractional coordinates. Energies are measured from the lowest point of all the bands, which is the vacancy's lowest form and can lie between two sites. A band can settle on a ridge or fail to converge, so those that failed, and those within 0.25 eV of the highest crossing, were tried twice more from other starts. The lowest is kept.

Hop 1 takes the ion from the site of atom 8 in cell [0 0 0] to that of atom 6. At the highest image its neighbours are Se at 2.31, Se at 2.44, Se at 2.45, Fe at 2.55, Se at 2.66, Se at 2.79 Å. The tries that converged had saddles at 1.068 and 1.070 eV.

| Path (Å) | x | y | z | Energy (eV) |
| --- | --- | --- | --- | --- |
| 0.00 | 1.087 | 0.021 | 0.484 | 0.457 |
| 0.32 | 1.075 | 0.023 | 0.481 | 0.473 |
| 0.64 | 1.051 | 0.029 | 0.474 | 0.568 |
| 0.94 | 1.020 | 0.039 | 0.466 | 0.762 |
| 1.23 | 0.986 | 0.050 | 0.456 | 0.979 |
| 1.51 | 0.956 | 0.061 | 0.446 | 1.068 |
| 2.49 | 0.877 | 0.055 | 0.424 | 0.866 |
| 3.48 | 0.661 | 0.013 | 0.404 | 0.416 |
| 4.47 | 0.507 | 0.013 | 0.385 | 0.000 |

Hop 2 takes the ion from the site of atom 6 in cell [−1 0 0] to that of atom 6. At the highest image its neighbours are Se at 2.32, Se at 2.37, Se at 2.44, Fe at 2.56, Se at 2.69, Se at 3.04 Å. The tries that converged had saddles at 1.265, 1.264 and 1.266 eV.

| Path (Å) | x | y | z | Energy (eV) |
| --- | --- | --- | --- | --- |
| 0.00 | -0.504 | 0.043 | 0.382 | 0.457 |
| 0.88 | -0.460 | 0.058 | 0.384 | 0.608 |
| 1.76 | -0.342 | 0.111 | 0.380 | 0.954 |
| 2.65 | -0.154 | 0.147 | 0.389 | 1.264 |
| 3.63 | -0.015 | 0.158 | 0.396 | 1.198 |
| 4.62 | 0.070 | 0.153 | 0.394 | 1.234 |
| 5.59 | 0.305 | 0.119 | 0.381 | 1.016 |
| 6.55 | 0.452 | 0.060 | 0.384 | 0.629 |
| 7.51 | 0.508 | 0.043 | 0.382 | 0.457 |

Hop 3 takes the ion from the site of atom 7 in cell [−1 0 0] to that of atom 7. At the highest image its neighbours are Se at 2.37, Se at 2.40, Se at 2.40, Se at 2.90, Fe at 3.07, Se at 3.08 Å. The tries that converged had saddles at 0.710, 0.706 and 0.708 eV.

| Path (Å) | x | y | z | Energy (eV) |
| --- | --- | --- | --- | --- |
| 0.00 | -0.456 | 0.135 | 0.638 | 0.205 |
| 0.68 | -0.371 | 0.121 | 0.630 | 0.335 |
| 1.37 | -0.215 | 0.094 | 0.620 | 0.706 |
| 1.99 | -0.072 | 0.080 | 0.610 | 0.509 |
| 2.60 | 0.012 | 0.078 | 0.607 | 0.456 |
| 3.20 | 0.114 | 0.083 | 0.612 | 0.573 |
| 3.78 | 0.255 | 0.101 | 0.622 | 0.668 |
| 4.36 | 0.384 | 0.123 | 0.631 | 0.301 |
| 4.95 | 0.457 | 0.135 | 0.637 | 0.204 |

Hop 4 takes the ion from the site of atom 8 in cell [−1 0 0] to that of atom 8. At the highest image its neighbours are Se at 2.31, Se at 2.39, Se at 2.39, Se at 2.42, Fe at 2.46, Se at 2.85 Å.

| Path (Å) | x | y | z | Energy (eV) |
| --- | --- | --- | --- | --- |
| 0.00 | -0.074 | 0.030 | 0.487 | 0.002 |
| 1.12 | -0.004 | -0.054 | 0.486 | 0.394 |
| 2.23 | 0.111 | -0.189 | 0.489 | 1.042 |
| 3.34 | 0.358 | -0.258 | 0.469 | 0.915 |
| 4.43 | 0.509 | -0.300 | 0.459 | 0.629 |
| 5.51 | 0.495 | -0.205 | 0.464 | 1.090 |
| 6.97 | 0.520 | -0.070 | 0.473 | 0.868 |
| 8.41 | 0.864 | 0.016 | 0.486 | 0.651 |
| 9.85 | 1.078 | 0.030 | 0.487 | 0.004 |

Hop 5 takes the ion from the site of atom 8 in cell [0 0 0] to that of atom 7. At the highest image its neighbours are Se at 2.29, Se at 2.41, Se at 2.49, Se at 2.55, Fe at 3.05, Se at 3.14 Å. The tries that converged had saddles at 1.345 and 1.345 eV.

| Path (Å) | x | y | z | Energy (eV) |
| --- | --- | --- | --- | --- |
| 0.00 | 1.002 | 0.033 | 0.488 | 0.205 |
| 0.81 | 0.948 | 0.072 | 0.507 | 0.501 |
| 1.62 | 0.911 | 0.139 | 0.535 | 1.072 |
| 2.43 | 0.784 | 0.151 | 0.552 | 1.345 |
| 3.16 | 0.630 | 0.197 | 0.567 | 1.157 |
| 3.87 | 0.546 | 0.186 | 0.586 | 0.955 |
| 4.58 | 0.509 | 0.147 | 0.612 | 0.706 |
| 5.28 | 0.495 | 0.142 | 0.626 | 0.346 |
| 5.98 | 0.493 | 0.149 | 0.640 | 0.000 |

Hop 6 takes the ion from the site of atom 7 in cell [0 0 0] to that of atom 6. At the highest image its neighbours are Se at 2.24, Se at 2.32, Fe at 2.41, Se at 2.43, Fe at 3.04, Se at 3.43 Å.

| Path (Å) | x | y | z | Energy (eV) |
| --- | --- | --- | --- | --- |
| 0.00 | 0.500 | 0.151 | 0.643 | 0.458 |
| 1.30 | 0.508 | 0.170 | 0.605 | 0.746 |
| 2.61 | 0.518 | 0.270 | 0.568 | 0.905 |
| 3.91 | 0.614 | 0.315 | 0.547 | 1.686 |
| 5.21 | 0.811 | 0.306 | 0.520 | 2.427 |
| 6.52 | 0.793 | 0.203 | 0.478 | 3.287 |
| 8.05 | 0.654 | 0.095 | 0.430 | 2.111 |
| 9.59 | 0.552 | 0.054 | 0.396 | 0.674 |
| 11.16 | 0.503 | 0.044 | 0.386 | 0.204 |

Hop 7 takes the ion from the site of atom 8 in cell [1 0 0] to that of atom 6. At the highest image its neighbours are Se at 2.34, Fe at 2.37, Se at 2.44, Fe at 2.47, Se at 2.60, Se at 2.99 Å.

| Path (Å) | x | y | z | Energy (eV) |
| --- | --- | --- | --- | --- |
| 0.00 | 1.998 | 0.045 | 0.486 | 0.458 |
| 2.33 | 1.635 | -0.045 | 0.468 | 1.660 |
| 4.65 | 1.377 | 0.126 | 0.451 | 3.185 |
| 5.69 | 1.194 | 0.193 | 0.435 | 2.868 |
| 6.72 | 1.073 | 0.209 | 0.421 | 2.185 |
| 7.77 | 0.928 | 0.205 | 0.406 | 1.548 |
| 8.80 | 0.716 | 0.151 | 0.387 | 0.858 |
| 9.85 | 0.558 | 0.068 | 0.385 | 0.126 |
| 10.91 | 0.492 | 0.041 | 0.384 | 0.001 |

Hop 8 takes the ion from the site of atom 6 in cell [0 −1 0] to that of atom 6. At the highest image its neighbours are F at 2.25, F at 2.27, Se at 2.44, Se at 2.45, Se at 3.20, Se at 3.32 Å.

| Path (Å) | x | y | z | Energy (eV) |
| --- | --- | --- | --- | --- |
| 0.00 | 0.500 | -0.951 | 0.385 | 0.457 |
| 1.12 | 0.501 | -0.855 | 0.380 | 0.765 |
| 2.24 | 0.501 | -0.685 | 0.372 | 1.734 |
| 3.38 | 0.500 | -0.516 | 0.374 | 1.551 |
| 4.53 | 0.497 | -0.440 | 0.359 | 2.088 |
| 5.70 | 0.490 | -0.292 | 0.341 | 2.426 |
| 6.68 | 0.495 | -0.140 | 0.348 | 1.904 |
| 7.66 | 0.497 | -0.018 | 0.375 | 0.784 |
| 8.66 | 0.501 | 0.050 | 0.385 | 0.457 |

Hop 9 takes the ion from the site of atom 8 in cell [0 −1 0] to that of atom 8. At the highest image its neighbours are Se at 2.38, Se at 2.39, Se at 2.50, Se at 3.29, Se at 3.48, Se at 3.58 Å.

| Path (Å) | x | y | z | Energy (eV) |
| --- | --- | --- | --- | --- |
| 0.00 | 1.002 | -0.960 | 0.488 | 0.338 |
| 1.24 | 0.996 | -0.814 | 0.505 | 1.169 |
| 2.47 | 0.988 | -0.618 | 0.509 | 2.287 |
| 3.58 | 0.975 | -0.449 | 0.503 | 1.506 |
| 4.70 | 0.954 | -0.382 | 0.509 | 1.227 |
| 5.81 | 0.965 | -0.339 | 0.515 | 1.361 |
| 6.98 | 0.996 | -0.253 | 0.521 | 1.498 |
| 8.19 | 0.988 | -0.082 | 0.504 | 1.227 |
| 9.40 | 1.002 | 0.040 | 0.488 | 0.340 |

Hop 10 takes the ion from the site of atom 7 in cell [0 −1 0] to that of atom 7. At the highest image its neighbours are Se at 2.37, Se at 2.38, Se at 2.38, Si at 3.16, Si at 3.17, Se at 3.33 Å. The tries that converged had saddles at 1.775, 1.772 and 1.775 eV.

| Path (Å) | x | y | z | Energy (eV) |
| --- | --- | --- | --- | --- |
| 0.00 | 0.501 | -0.869 | 0.638 | 0.207 |
| 1.65 | 0.501 | -0.746 | 0.581 | 0.951 |
| 3.29 | 0.501 | -0.533 | 0.567 | 1.178 |
| 4.95 | 0.503 | -0.361 | 0.598 | 1.772 |
| 5.86 | 0.502 | -0.271 | 0.626 | 1.391 |
| 6.77 | 0.502 | -0.220 | 0.634 | 1.305 |
| 7.66 | 0.502 | -0.086 | 0.637 | 1.273 |
| 8.55 | 0.502 | 0.051 | 0.636 | 0.513 |
| 9.44 | 0.502 | 0.132 | 0.638 | 0.207 |

Hop 11 takes the ion from the site of atom 8 in cell [1 0 0] to that of atom 7. At the highest image its neighbours are Se at 2.34, Fe at 2.41, Se at 2.46, Fe at 2.48, Se at 2.63, Se at 2.84 Å.

| Path (Å) | x | y | z | Energy (eV) |
| --- | --- | --- | --- | --- |
| 0.00 | 1.996 | 0.040 | 0.489 | 0.204 |
| 1.70 | 1.900 | 0.171 | 0.534 | 1.351 |
| 3.40 | 1.567 | 0.289 | 0.562 | 1.539 |
| 5.09 | 1.436 | 0.315 | 0.560 | 1.632 |
| 6.80 | 1.207 | 0.219 | 0.575 | 2.219 |
| 7.83 | 1.017 | 0.143 | 0.593 | 1.634 |
| 8.86 | 0.901 | 0.096 | 0.602 | 1.132 |
| 9.88 | 0.667 | 0.118 | 0.621 | 0.780 |
| 10.89 | 0.497 | 0.133 | 0.638 | 0.338 |

A hop's forward barrier is its saddle less its start, and its backward one the saddle less its end. The last column is the furthest that any other atom ends from where it began, which is large when the hop rearranges its surroundings.

| Hop | Length (Å) | Start (eV) | Saddle (eV) | End (eV) | Forward (eV) | Back (eV) | Steps | Others move (Å) |
| --- | --- | --- | --- | --- | --- | --- | --- | --- |
| 1 | 2.89 | 0.457 | 1.068 | 0.000 | 0.610 | 1.068 | 207 | 0.54 |
| 2 | 3.50 | 0.457 | 1.264 | 0.457 | 0.807 | 0.807 | 90 | 0.61 |
| 3 | 3.50 | 0.205 | 0.706 | 0.204 | 0.501 | 0.501 | 97 | 0.26 |
| 4 | 3.50 | 0.002 | 1.090 | 0.004 | 1.088 | 1.086 | 123 | 0.54 |
| 5 | 3.79 | 0.205 | 1.345 | 0.000 | 1.140 | 1.345 | 138 | 0.45 |
| 6 | 5.65 | 0.458 | 3.287 | 0.204 | 2.830 | 3.084 | 235 | 0.41 |
| 7 | 5.73 | 0.458 | 3.185 | 0.001 | 2.727 | 3.183 | 174 | 0.57 |
| 8 | 6.00 | 0.457 | 2.426 | 0.457 | 1.969 | 1.969 | 203 | 0.55 |
| 9 | 6.00 | 0.338 | 2.287 | 0.340 | 1.949 | 1.947 | 114 | 0.45 |
| 10 | 6.00 | 0.207 | 1.772 | 0.207 | 1.565 | 1.564 | 238 | 0.19 |
| 11 | 6.23 | 0.204 | 2.219 | 0.338 | 2.015 | 1.881 | 133 | 0.45 |

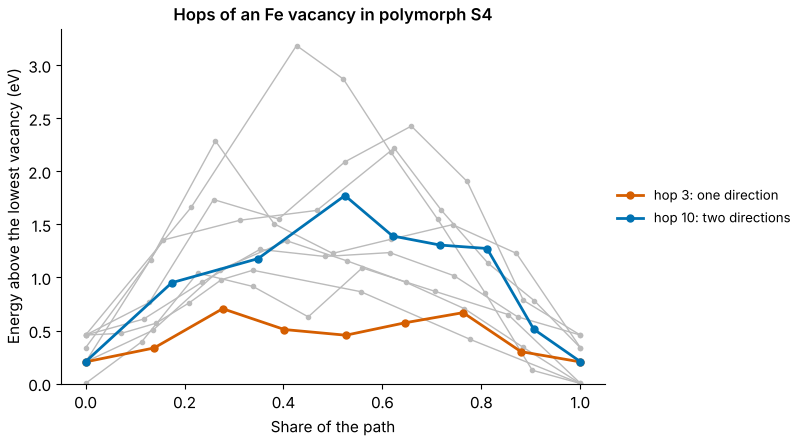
The energy along the ten lowest hops of an Fe vacancy in polymorph S4, with a point for each image of the band. The coloured ones are those that first open a way across the crystal.

The ends also give a vacancy's energy on each kind of site. Where the lowest and highest differ, the vacancy can relax in more than one way.

| Atoms | Lowest end (eV) | Highest end (eV) |
| --- | --- | --- |
| 8 | 0.000 | 0.340 |
| 7 | 0.204 | 0.207 |
| 6 | 0.457 | 0.458 |

An easy hop may only rattle a vacancy between two sites. So the hops and their copies under the symmetry were added in order of their saddles, until they joined a site to its own image in another cell. That saddle, measured from the lowest vacancy, is the barrier to crossing the crystal.

| Crosses | Barrier (eV) | Set by hop |
| --- | --- | --- |
| along [1 0 0] | 0.706 | 3 |
| within the (0 0 1) planes | 1.772 | 10 |

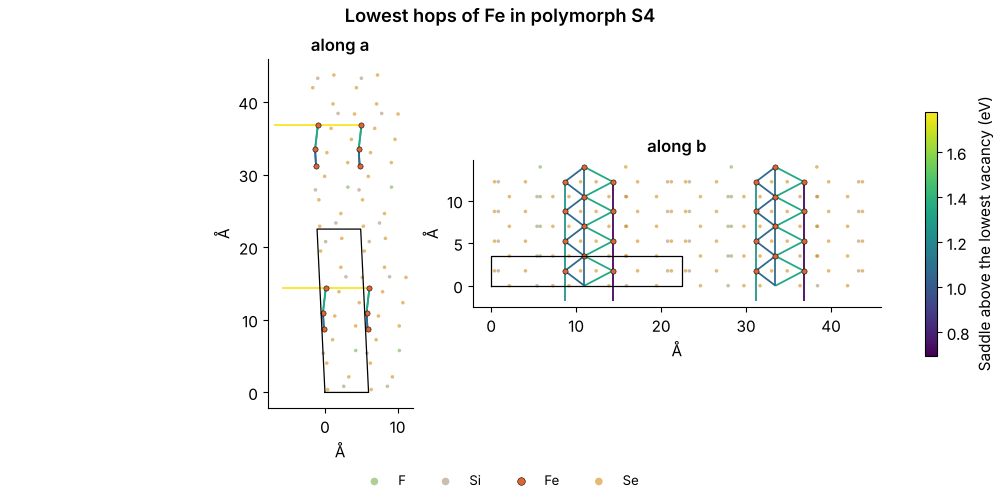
The Fe sites of polymorph S4 (outlined) and the hops between them whose saddles lie at most 1.77 eV above the lowest vacancy, drawn as straight lines and coloured by that height. They cross the crystal within the (0 0 1) planes. The black outline is the smallest cell (a, b, c = 3.50, 6.00, 22.51 Å; α, β, γ = 93°, 90°, 90°), whose axes needn't be the conventional cell's. Hops that overlap in projection may lie at different depths.

A vacancy's strain and charge reach its images, so the limiting hops were found again in 6×3×1 cells (360 sites, 18.0 Å wide). The largest of the changes in a hop's forward barrier, its backward barrier and its saddle's height above the band's lowest point is taken as the error, or 0.01 eV if it's less.

| Hop | The band's energies in the larger box (eV) | Forward and back there (eV) | In the first box (eV) |
| --- | --- | --- | --- |
| 3 | 0.000, 0.111, 0.454, 0.383, 0.287, 0.337, 0.485, 0.166, 0.000 | 0.485, 0.485 | 0.501, 0.501 |
| 10 | 0.000, 0.614, 0.777, 0.986, 1.519, 1.073, 1.072, 0.625, 0.001 | 1.519, 1.518 | 1.565, 1.564 |

An Fe vacancy crosses the crystal along [1 0 0] over 0.71 ± 0.02 eV and within the (0 0 1) planes over 1.77 ± 0.05 eV. The error is the change in the limiting hop's own barrier in a larger box,
  though a way in more directions may need an earlier row's hop too, and share its error. It leaves out any change in that hop's height above the lowest vacancy, and the potential's own error. No chain of the hops tried crosses it in the third direction.

With no vacancies put in, no diffusion of Fe through the framework was resolved in 40 ps at up to 1225 K.

### Hops of an Se vacancy

Taking out one Se ion leaves a cell of charge +2, by the nominal charges, and that was given to the potential. The box was 4×2×1 cells, with 160 sites and a width of 12.0 Å. All energies are differences at one charge. In Pm the cell's 12 Se sites are of 12 kinds, with 109 distinct hops of up to 6.5 Å. The shortest, and any others needed to join the sites, were calculated, 36 in all. A longer hop, or a way through another element's sites, can be easier, so the barriers below are upper bounds in that respect.

For each hop both ends were relaxed, and a band of seven images between them was relaxed with its highest image climbing to the saddle, until no nudged force was over 0.03 eV/Å. Each band follows, with the moving ion's fractional coordinates. Energies are measured from the lowest point of all the bands, which is the vacancy's lowest form and can lie between two sites. A band can settle on a ridge or fail to converge, so those that failed, and those within 0.25 eV of the highest crossing, were tried twice more from other starts. The lowest is kept.

Hop 1 takes the ion from the site of atom 17 in cell [0 1 0] to that of atom 15. At the highest image its neighbours are Fe at 2.36, Fe at 2.36, Fe at 2.49, Fe at 3.19, Se at 3.43, Se at 3.43 Å. The tries that converged had saddles at 0.236, 0.236 and 0.236 eV.

| Path (Å) | x | y | z | Energy (eV) |
| --- | --- | --- | --- | --- |
| 0.00 | 0.501 | 1.250 | 0.486 | 0.012 |
| 0.36 | 0.500 | 1.228 | 0.489 | 0.023 |
| 0.73 | 0.500 | 1.206 | 0.495 | 0.083 |
| 1.09 | 0.500 | 1.192 | 0.501 | 0.151 |
| 1.45 | 0.500 | 1.169 | 0.507 | 0.160 |
| 1.80 | 0.500 | 1.129 | 0.514 | 0.205 |
| 2.13 | 0.500 | 1.104 | 0.521 | 0.236 |
| 2.59 | 0.500 | 1.054 | 0.531 | 0.199 |
| 3.05 | 0.501 | 0.999 | 0.538 | 0.185 |

Hop 2 takes the ion from the site of atom 13 in cell [0 1 0] to that of atom 10. At the highest image its neighbours are Fe at 2.40, Fe at 2.40, Fe at 2.45, F at 3.29, Si at 3.40, Se at 3.70 Å. The tries that converged had saddles at 1.332, 1.334 and 1.333 eV.

| Path (Å) | x | y | z | Energy (eV) |
| --- | --- | --- | --- | --- |
| 0.00 | 0.000 | 1.119 | 0.333 | 0.007 |
| 0.45 | -0.001 | 1.063 | 0.335 | 0.009 |
| 0.90 | -0.001 | 0.997 | 0.338 | 0.010 |
| 1.36 | -0.001 | 0.934 | 0.340 | 0.003 |
| 1.82 | 0.000 | 0.913 | 0.342 | 0.040 |
| 2.27 | 0.000 | 0.888 | 0.348 | 0.196 |
| 2.72 | 0.000 | 0.866 | 0.357 | 0.628 |
| 3.15 | -0.001 | 0.846 | 0.372 | 1.229 |
| 3.58 | -0.001 | 0.825 | 0.387 | 1.332 |

Hop 4 takes the ion from the site of atom 18 in cell [−1 −1 0] to that of atom 12. At the highest image its neighbours are Fe at 2.46, Fe at 2.46, Si at 2.52, Si at 2.91, Se at 3.62, Se at 3.62 Å. The tries that converged had saddles at 1.550, 1.551 and 1.550 eV.

| Path (Å) | x | y | z | Energy (eV) |
| --- | --- | --- | --- | --- |
| 0.00 | 0.001 | 0.004 | 0.701 | 1.303 |
| 1.61 | 0.000 | 0.005 | 0.698 | 0.908 |
| 3.20 | 0.000 | 0.085 | 0.684 | 1.550 |
| 4.00 | 0.000 | 0.145 | 0.681 | 1.224 |
| 4.81 | 0.000 | 0.193 | 0.669 | 1.135 |
| 5.63 | 0.000 | 0.245 | 0.653 | 0.991 |
| 6.44 | 0.000 | 0.326 | 0.634 | 0.835 |
| 7.26 | 0.000 | 0.397 | 0.621 | 0.781 |
| 8.08 | 0.000 | 0.395 | 0.621 | 1.106 |

Hop 5 takes the ion from the site of atom 19 in cell [0 0 −1] to that of atom 9. At the highest image its neighbours are Si at 2.22, Si at 2.23, Si at 3.41, Si at 3.43, Se at 3.48, Se at 3.49 Å. The tries that converged had saddles at 2.573 and 2.572 eV.

| Path (Å) | x | y | z | Energy (eV) |
| --- | --- | --- | --- | --- |
| 0.00 | 0.499 | 0.608 | -0.068 | 0.995 |
| 0.90 | 0.508 | 0.546 | -0.059 | 1.514 |
| 1.80 | 0.512 | 0.487 | -0.050 | 1.667 |
| 2.69 | 0.566 | 0.398 | -0.036 | 1.990 |
| 3.58 | 0.602 | 0.301 | -0.019 | 2.572 |
| 4.44 | 0.572 | 0.211 | -0.001 | 2.015 |
| 5.29 | 0.513 | 0.125 | 0.013 | 1.687 |
| 6.14 | 0.508 | 0.071 | 0.021 | 1.629 |
| 7.00 | 0.498 | 0.015 | 0.025 | 1.021 |

Hop 7 takes the ion from the site of atom 10 in cell [−1 0 0] to that of atom 10. At the highest image its neighbours are Fe at 2.30, Fe at 2.41, Fe at 2.90, Se at 3.26, Se at 3.30, Se at 3.62 Å.

| Path (Å) | x | y | z | Energy (eV) |
| --- | --- | --- | --- | --- |
| 0.00 | -1.007 | 0.775 | 0.408 | 0.007 |
| 0.80 | -0.940 | 0.785 | 0.407 | 0.118 |
| 1.62 | -0.788 | 0.781 | 0.413 | 0.633 |
| 2.44 | -0.611 | 0.786 | 0.421 | 0.943 |
| 3.21 | -0.481 | 0.791 | 0.425 | 0.904 |
| 3.96 | -0.321 | 0.780 | 0.418 | 0.885 |
| 4.70 | -0.162 | 0.785 | 0.411 | 0.478 |
| 5.42 | -0.044 | 0.784 | 0.407 | 0.087 |
| 6.14 | 0.009 | 0.775 | 0.408 | 0.007 |

Hop 8 takes the ion from the site of atom 11 in cell [−1 0 0] to that of atom 11. At the highest image its neighbours are Si at 2.17, Si at 3.22, Se at 3.42, Se at 3.52, Se at 3.56, Si at 3.66 Å. The tries that converged had saddles at 3.103 and 3.103 eV.

| Path (Å) | x | y | z | Energy (eV) |
| --- | --- | --- | --- | --- |
| 0.00 | -0.426 | 0.501 | 0.763 | 1.631 |
| 0.71 | -0.327 | 0.512 | 0.768 | 1.965 |
| 1.41 | -0.183 | 0.506 | 0.778 | 2.719 |
| 2.10 | -0.032 | 0.501 | 0.789 | 2.875 |
| 2.80 | 0.148 | 0.484 | 0.794 | 2.973 |
| 3.50 | 0.330 | 0.466 | 0.789 | 3.103 |
| 4.37 | 0.459 | 0.490 | 0.772 | 2.481 |
| 5.26 | 0.466 | 0.502 | 0.765 | 2.060 |
| 6.14 | 0.425 | 0.501 | 0.763 | 1.631 |

Hop 9 takes the ion from the site of atom 12 in cell [−1 0 0] to that of atom 12. At the highest image its neighbours are Si at 2.27, Fe at 2.42, Si at 3.26, Se at 3.31, Se at 3.61, Se at 3.68 Å. The tries that converged had saddles at 1.398, 1.398 and 1.397 eV.

| Path (Å) | x | y | z | Energy (eV) |
| --- | --- | --- | --- | --- |
| 0.00 | -0.945 | 0.435 | 0.617 | 1.304 |
| 0.89 | -0.942 | 0.433 | 0.617 | 1.017 |
| 1.78 | -0.786 | 0.461 | 0.623 | 1.244 |
| 2.65 | -0.621 | 0.485 | 0.636 | 1.284 |
| 3.50 | -0.497 | 0.490 | 0.646 | 0.920 |
| 4.36 | -0.360 | 0.482 | 0.631 | 1.397 |
| 5.18 | -0.190 | 0.456 | 0.621 | 1.183 |
| 6.01 | -0.055 | 0.433 | 0.616 | 1.023 |
| 6.84 | -0.056 | 0.435 | 0.617 | 1.303 |

Hop 11 takes the ion from the site of atom 14 in cell [−1 0 0] to that of atom 14. At the highest image its neighbours are Si at 2.16, Se at 3.50, Se at 3.58, Se at 3.60, Se at 3.64, Se at 3.71 Å. The tries that converged had saddles at 3.035 and 3.035 eV.

| Path (Å) | x | y | z | Energy (eV) |
| --- | --- | --- | --- | --- |
| 0.00 | -0.929 | 0.061 | 0.866 | 1.768 |
| 1.03 | -0.768 | 0.038 | 0.859 | 2.392 |
| 2.06 | -0.581 | 0.011 | 0.847 | 3.035 |
| 3.18 | -0.461 | -0.016 | 0.843 | 2.665 |
| 4.28 | -0.197 | -0.025 | 0.848 | 2.782 |
| 5.38 | -0.030 | 0.031 | 0.863 | 2.265 |
| 6.49 | -0.034 | 0.051 | 0.863 | 2.051 |
| 7.60 | -0.072 | 0.053 | 0.864 | 2.250 |
| 8.70 | -0.073 | 0.060 | 0.866 | 1.766 |

Hop 12 takes the ion from the site of atom 15 in cell [−1 0 0] to that of atom 15. At the highest image its neighbours are Fe at 2.29, Fe at 2.34, Fe at 3.09, Se at 3.18, Se at 3.44, Se at 3.46 Å. The tries that converged had saddles at 0.670, 0.670 and 0.670 eV.

| Path (Å) | x | y | z | Energy (eV) |
| --- | --- | --- | --- | --- |
| 0.00 | -0.497 | 0.874 | 0.553 | 0.015 |
| 0.66 | -0.421 | 0.885 | 0.556 | 0.145 |
| 1.32 | -0.282 | 0.886 | 0.563 | 0.489 |
| 1.98 | -0.139 | 0.903 | 0.570 | 0.670 |
| 2.70 | -0.003 | 0.908 | 0.572 | 0.550 |
| 3.43 | 0.134 | 0.908 | 0.572 | 0.633 |
| 4.15 | 0.257 | 0.891 | 0.565 | 0.567 |
| 4.85 | 0.405 | 0.887 | 0.557 | 0.195 |
| 5.56 | 0.498 | 0.874 | 0.553 | 0.012 |

Hop 13 takes the ion from the site of atom 16 in cell [−1 0 0] to that of atom 16. At the highest image its neighbours are Si at 2.22, Se at 3.35, Se at 3.53, F at 3.61, Se at 3.70, Se at 3.75 Å. The tries that converged had saddles at 3.094 and 3.085 eV.

| Path (Å) | x | y | z | Energy (eV) |
| --- | --- | --- | --- | --- |
| 0.00 | -0.933 | 0.564 | 0.094 | 1.775 |
| 1.28 | -0.931 | 0.570 | 0.092 | 2.196 |
| 2.54 | -0.974 | 0.574 | 0.094 | 1.981 |
| 3.80 | -0.985 | 0.579 | 0.099 | 2.294 |
| 5.04 | -0.766 | 0.621 | 0.118 | 2.776 |
| 6.30 | -0.450 | 0.591 | 0.114 | 2.719 |
| 7.59 | -0.423 | 0.576 | 0.114 | 3.085 |
| 8.79 | -0.199 | 0.563 | 0.099 | 2.120 |
| 9.99 | -0.067 | 0.563 | 0.094 | 1.775 |

Hop 14 takes the ion from the site of atom 17 in cell [−1 0 0] to that of atom 17. At the highest image its neighbours are Fe at 2.31, Fe at 2.43, Fe at 2.92, Se at 3.20, Se at 3.24, Se at 3.60 Å. The tries that converged had saddles at 1.018, 1.019 and 1.017 eV.

| Path (Å) | x | y | z | Energy (eV) |
| --- | --- | --- | --- | --- |
| 0.00 | -0.495 | 0.317 | 0.465 | 0.185 |
| 0.74 | -0.405 | 0.309 | 0.465 | 0.352 |
| 1.48 | -0.251 | 0.321 | 0.459 | 0.820 |
| 2.21 | -0.088 | 0.310 | 0.453 | 1.017 |
| 2.81 | 0.047 | 0.303 | 0.451 | 0.995 |
| 3.41 | 0.168 | 0.318 | 0.456 | 0.967 |
| 4.03 | 0.307 | 0.319 | 0.461 | 0.695 |
| 4.66 | 0.431 | 0.310 | 0.466 | 0.276 |
| 5.30 | 0.495 | 0.318 | 0.465 | 0.184 |

Hop 15 takes the ion from the site of atom 18 in cell [−1 0 0] to that of atom 18. At the highest image its neighbours are Si at 2.25, Fe at 2.39, Se at 3.47, Si at 3.50, Se at 3.57, Se at 3.58 Å. The tries that converged had saddles at 1.198 and 1.198 eV.

| Path (Å) | x | y | z | Energy (eV) |
| --- | --- | --- | --- | --- |
| 0.00 | 0.042 | 0.987 | 0.705 | 1.108 |
| 1.25 | 0.040 | 0.989 | 0.705 | 0.723 |
| 2.51 | 0.142 | 0.976 | 0.707 | 0.889 |
| 3.74 | 0.394 | 0.914 | 0.711 | 0.980 |
| 4.95 | 0.499 | 0.885 | 0.717 | 0.522 |
| 6.18 | 0.658 | 0.940 | 0.717 | 1.198 |
| 7.11 | 0.847 | 0.974 | 0.710 | 0.949 |
| 8.04 | 0.961 | 0.991 | 0.705 | 0.774 |
| 8.98 | 0.960 | 0.987 | 0.705 | 1.108 |

Hop 16 takes the ion from the site of atom 19 in cell [−1 0 0] to that of atom 19. At the highest image its neighbours are Si at 2.56, Si at 2.60, Si at 2.61, Si at 2.64, Se at 3.52, Se at 3.54 Å. The tries that converged had saddles at 2.468 and 2.468 eV.

| Path (Å) | x | y | z | Energy (eV) |
| --- | --- | --- | --- | --- |
| 0.00 | -0.461 | 0.566 | 0.943 | 1.021 |
| 0.77 | -0.394 | 0.551 | 0.947 | 1.074 |
| 1.56 | -0.272 | 0.522 | 0.952 | 1.783 |
| 2.35 | -0.163 | 0.501 | 0.954 | 2.176 |
| 3.13 | 0.008 | 0.485 | 0.958 | 2.468 |
| 3.99 | 0.185 | 0.507 | 0.954 | 2.089 |
| 4.86 | 0.327 | 0.534 | 0.949 | 1.710 |
| 5.74 | 0.367 | 0.541 | 0.948 | 1.451 |
| 6.63 | 0.456 | 0.567 | 0.943 | 1.021 |

Hop 18 takes the ion from the site of atom 15 in cell [0 0 0] to that of atom 12. At the highest image its neighbours are Fe at 2.40, Fe at 2.47, Si at 2.79, Fe at 3.15, Se at 3.32, Se at 3.38 Å.

| Path (Å) | x | y | z | Energy (eV) |
| --- | --- | --- | --- | --- |
| 0.00 | 0.496 | 0.890 | 0.549 | 1.303 |
| 1.47 | 0.491 | 0.880 | 0.551 | 1.266 |
| 2.91 | 0.404 | 0.835 | 0.570 | 1.818 |
| 3.89 | 0.308 | 0.758 | 0.586 | 1.420 |
| 4.85 | 0.277 | 0.722 | 0.598 | 1.301 |
| 5.79 | 0.297 | 0.671 | 0.604 | 1.249 |
| 6.74 | 0.213 | 0.574 | 0.605 | 0.998 |
| 7.68 | 0.077 | 0.477 | 0.610 | 0.226 |
| 8.62 | 0.005 | 0.432 | 0.616 | 0.014 |

Hop 19 takes the ion from the site of atom 17 in cell [0 0 0] to that of atom 10. At the highest image its neighbours are Se at 2.36, Fe at 2.58, Fe at 2.89, Se at 3.38, Se at 3.50, Se at 3.60 Å. The tries that converged had saddles at 1.812 and 1.625 eV.

| Path (Å) | x | y | z | Energy (eV) |
| --- | --- | --- | --- | --- |
| 0.00 | 0.499 | 0.307 | 0.468 | 0.007 |
| 0.84 | 0.486 | 0.334 | 0.464 | 0.143 |
| 1.68 | 0.409 | 0.395 | 0.452 | 0.954 |
| 2.52 | 0.430 | 0.476 | 0.440 | 1.468 |
| 3.36 | 0.412 | 0.559 | 0.424 | 1.625 |
| 4.30 | 0.351 | 0.635 | 0.418 | 1.465 |
| 5.23 | 0.225 | 0.696 | 0.426 | 1.083 |
| 6.15 | 0.060 | 0.749 | 0.416 | 0.407 |
| 7.07 | 0.005 | 0.780 | 0.407 | 0.184 |

Hop 20 takes the ion from the site of atom 18 in cell [−1 −1 0] to that of atom 14. At the highest image its neighbours are Si at 2.37, Si at 2.77, Si at 2.77, Se at 3.57, Se at 3.57, Se at 3.64 Å.

| Path (Å) | x | y | z | Energy (eV) |
| --- | --- | --- | --- | --- |
| 0.00 | -0.001 | -0.014 | 0.708 | 1.768 |
| 0.97 | -0.001 | 0.001 | 0.715 | 1.810 |
| 1.94 | -0.001 | 0.004 | 0.741 | 2.539 |
| 2.93 | -0.001 | -0.015 | 0.774 | 3.276 |
| 3.92 | -0.001 | -0.035 | 0.812 | 3.565 |
| 5.14 | -0.001 | 0.033 | 0.849 | 1.499 |
| 6.39 | -0.001 | 0.047 | 0.859 | 0.834 |
| 7.64 | -0.001 | 0.063 | 0.864 | 0.721 |
| 8.89 | -0.001 | 0.059 | 0.864 | 1.108 |

Hop 21 takes the ion from the site of atom 20 in cell [0 0 0] to that of atom 9. At the highest image its neighbours are Si at 2.16, Se at 3.52, Se at 3.52, Se at 3.57, Se at 3.57, Si at 3.72 Å. The tries that converged had saddles at 3.556 and 3.557 eV.

| Path (Å) | x | y | z | Energy (eV) |
| --- | --- | --- | --- | --- |
| 0.00 | 0.499 | 0.077 | 0.180 | 0.994 |
| 0.97 | 0.498 | 0.075 | 0.174 | 1.506 |
| 1.94 | 0.498 | 0.070 | 0.173 | 1.795 |
| 2.90 | 0.497 | 0.050 | 0.149 | 2.823 |
| 3.84 | 0.506 | 0.058 | 0.115 | 3.515 |
| 4.78 | 0.500 | 0.038 | 0.082 | 3.556 |
| 5.56 | 0.500 | 0.041 | 0.057 | 2.984 |
| 6.33 | 0.500 | 0.052 | 0.031 | 1.936 |
| 7.10 | 0.499 | 0.067 | 0.018 | 1.839 |

Hop 22 takes the ion from the site of atom 15 in cell [0 0 0] to that of atom 10. At the highest image its neighbours are Fe at 2.34, Fe at 2.40, Fe at 3.00, Se at 3.08, Se at 3.12, Se at 3.22 Å. The tries that converged had saddles at 0.995, 0.996 and 0.995 eV.

| Path (Å) | x | y | z | Energy (eV) |
| --- | --- | --- | --- | --- |
| 0.00 | 0.503 | 0.879 | 0.548 | 0.007 |
| 0.75 | 0.478 | 0.883 | 0.538 | 0.249 |
| 1.50 | 0.447 | 0.851 | 0.515 | 0.754 |
| 2.23 | 0.405 | 0.828 | 0.487 | 0.885 |
| 2.95 | 0.301 | 0.790 | 0.464 | 0.995 |
| 3.55 | 0.196 | 0.767 | 0.448 | 0.821 |
| 4.16 | 0.097 | 0.764 | 0.431 | 0.501 |
| 4.75 | 0.008 | 0.776 | 0.416 | 0.121 |
| 5.34 | -0.029 | 0.772 | 0.405 | 0.013 |

Hop 23 takes the ion from the site of atom 13 in cell [0 0 0] to that of atom 10. At the highest image its neighbours are Se at 2.34, Fe at 2.59, Fe at 3.08, F at 3.23, Se at 3.60, Se at 3.67 Å. The tries that converged had saddles at 2.117 and 2.117 eV.

| Path (Å) | x | y | z | Energy (eV) |
| --- | --- | --- | --- | --- |
| 0.00 | 0.000 | 0.232 | 0.324 | 0.007 |
| 1.47 | -0.020 | 0.286 | 0.330 | 0.612 |
| 2.95 | -0.032 | 0.389 | 0.354 | 1.745 |
| 4.41 | -0.144 | 0.516 | 0.370 | 2.117 |
| 6.35 | -0.065 | 0.705 | 0.403 | 1.559 |
| 8.29 | -0.072 | 0.708 | 0.408 | 0.689 |
| 10.22 | -0.106 | 0.703 | 0.412 | 0.590 |
| 12.16 | -0.001 | 0.776 | 0.406 | 0.000 |
| 14.09 | 0.001 | 0.775 | 0.407 | 1.333 |

Hop 24 takes the ion from the site of atom 18 in cell [0 0 0] to that of atom 11. At the highest image its neighbours are Si at 2.14, Fe at 2.67, Se at 3.12, Si at 3.23, Se at 3.49, Se at 3.73 Å. The tries that converged had saddles at 2.546 and 2.547 eV.

| Path (Å) | x | y | z | Energy (eV) |
| --- | --- | --- | --- | --- |
| 0.00 | 0.977 | 0.983 | 0.703 | 1.632 |
| 0.87 | 0.958 | 0.965 | 0.707 | 2.017 |
| 1.72 | 0.893 | 0.933 | 0.715 | 2.308 |
| 2.56 | 0.748 | 0.868 | 0.725 | 2.546 |
| 3.42 | 0.627 | 0.785 | 0.736 | 1.964 |
| 4.27 | 0.573 | 0.696 | 0.756 | 1.301 |
| 5.11 | 0.523 | 0.604 | 0.769 | 0.888 |
| 5.94 | 0.482 | 0.516 | 0.774 | 0.787 |
| 6.76 | 0.503 | 0.511 | 0.768 | 1.108 |

Hop 25 takes the ion from the site of atom 17 in cell [0 0 0] to that of atom 13. At the highest image its neighbours are Fe at 2.35, Fe at 2.39, Fe at 2.86, Se at 3.04, Se at 3.09, Se at 3.22 Å.

| Path (Å) | x | y | z | Energy (eV) |
| --- | --- | --- | --- | --- |
| 0.00 | 0.516 | 0.314 | 0.467 | 1.332 |
| 0.99 | 0.491 | 0.306 | 0.457 | 1.224 |
| 1.99 | 0.460 | 0.304 | 0.448 | 1.021 |
| 2.97 | 0.338 | 0.312 | 0.428 | 1.461 |
| 3.97 | 0.143 | 0.297 | 0.405 | 1.817 |
| 4.82 | 0.020 | 0.270 | 0.377 | 1.756 |
| 5.68 | 0.004 | 0.245 | 0.349 | 1.435 |
| 6.56 | 0.015 | 0.227 | 0.330 | 0.363 |
| 7.43 | 0.001 | 0.227 | 0.323 | 0.184 |

Hop 26 takes the ion from the site of atom 20 in cell [0 0 0] to that of atom 13. At the highest image its neighbours are Si at 2.21, Si at 2.82, Se at 3.04, F at 3.13, F at 3.18, F at 3.22 Å.

| Path (Å) | x | y | z | Energy (eV) |
| --- | --- | --- | --- | --- |
| 0.00 | 0.491 | 0.079 | 0.183 | 1.331 |
| 2.26 | 0.338 | 0.148 | 0.217 | 0.998 |
| 4.53 | 0.489 | 0.099 | 0.184 | 1.337 |
| 6.81 | 0.542 | 0.132 | 0.169 | 1.249 |
| 9.10 | 0.503 | 0.134 | 0.182 | 1.436 |
| 11.38 | 0.515 | 0.381 | 0.214 | 3.401 |
| 13.09 | 0.368 | 0.405 | 0.251 | 2.824 |
| 14.81 | 0.196 | 0.316 | 0.293 | 2.575 |
| 16.52 | 0.030 | 0.226 | 0.324 | 1.839 |

Hop 27 takes the ion from the site of atom 18 in cell [−1 0 0] to that of atom 12. At the highest image its neighbours are Si at 2.28, Fe at 2.48, Fe at 2.48, Se at 3.43, Se at 3.49, Se at 3.49 Å. The tries that converged had saddles at 1.303, 1.304 and 1.303 eV.

| Path (Å) | x | y | z | Energy (eV) |
| --- | --- | --- | --- | --- |
| 0.00 | 0.001 | 0.970 | 0.697 | 1.303 |
| 0.80 | 0.001 | 0.963 | 0.693 | 1.024 |
| 1.58 | 0.000 | 0.876 | 0.671 | 0.944 |
| 2.35 | -0.001 | 0.797 | 0.656 | 0.916 |
| 3.10 | -0.002 | 0.704 | 0.644 | 1.103 |
| 3.84 | -0.001 | 0.602 | 0.635 | 1.171 |
| 4.59 | -0.001 | 0.501 | 0.629 | 0.928 |
| 5.34 | 0.000 | 0.435 | 0.620 | 0.801 |
| 6.09 | -0.001 | 0.421 | 0.616 | 1.109 |

Hop 28 takes the ion from the site of atom 18 in cell [0 −1 0] to that of atom 11. At the highest image its neighbours are Si at 2.31, Fe at 2.45, Fe at 2.77, Se at 3.26, Se at 3.27, Se at 3.28 Å.

| Path (Å) | x | y | z | Energy (eV) |
| --- | --- | --- | --- | --- |
| 0.00 | 0.990 | -0.012 | 0.703 | 1.630 |
| 0.81 | 0.956 | 0.027 | 0.709 | 1.910 |
| 1.62 | 0.901 | 0.113 | 0.717 | 3.437 |
| 2.42 | 0.834 | 0.218 | 0.725 | 3.792 |
| 3.02 | 0.723 | 0.276 | 0.732 | 3.463 |
| 3.62 | 0.618 | 0.341 | 0.737 | 2.346 |
| 4.23 | 0.544 | 0.408 | 0.744 | 1.465 |
| 4.83 | 0.513 | 0.461 | 0.757 | 1.185 |
| 5.44 | 0.495 | 0.504 | 0.767 | 1.109 |

Hop 29 takes the ion from the site of atom 12 in cell [0 0 0] to that of atom 11. At the highest image its neighbours are Si at 2.16, Fe at 2.53, Si at 3.07, Se at 3.12, Se at 3.43, Se at 3.47 Å. The tries that converged had saddles at 2.627 and 2.627 eV.

| Path (Å) | x | y | z | Energy (eV) |
| --- | --- | --- | --- | --- |
| 0.00 | 0.018 | 0.424 | 0.613 | 1.631 |
| 1.42 | 0.017 | 0.435 | 0.615 | 2.147 |
| 2.86 | 0.246 | 0.499 | 0.645 | 2.627 |
| 3.66 | 0.354 | 0.494 | 0.668 | 2.353 |
| 4.46 | 0.403 | 0.466 | 0.699 | 2.024 |
| 5.27 | 0.451 | 0.454 | 0.730 | 1.438 |
| 6.08 | 0.490 | 0.472 | 0.757 | 1.097 |
| 6.89 | 0.521 | 0.497 | 0.774 | 1.030 |
| 7.68 | 0.504 | 0.509 | 0.770 | 1.304 |

Hop 30 takes the ion from the site of atom 17 in cell [−1 0 0] to that of atom 12. At the highest image its neighbours are Se at 2.39, Fe at 2.40, Fe at 2.81, Fe at 3.11, Se at 3.31, Se at 3.44 Å. The tries that converged had saddles at 2.080 and 2.079 eV.

| Path (Å) | x | y | z | Energy (eV) |
| --- | --- | --- | --- | --- |
| 0.00 | -0.500 | 0.310 | 0.468 | 1.303 |
| 1.10 | -0.488 | 0.322 | 0.467 | 1.211 |
| 2.19 | -0.442 | 0.284 | 0.488 | 1.466 |
| 3.28 | -0.333 | 0.310 | 0.525 | 2.079 |
| 4.10 | -0.189 | 0.341 | 0.547 | 1.979 |
| 4.90 | -0.048 | 0.341 | 0.568 | 1.882 |
| 5.70 | -0.011 | 0.387 | 0.593 | 1.409 |
| 6.50 | 0.000 | 0.423 | 0.611 | 0.334 |
| 7.31 | 0.013 | 0.436 | 0.617 | 0.185 |

Hop 31 takes the ion from the site of atom 19 in cell [0 0 0] to that of atom 14. At the highest image its neighbours are Si at 2.29, Si at 2.53, Si at 2.82, Se at 3.21, Se at 3.50, Se at 3.68 Å. The tries that converged had saddles at 2.795 and 2.795 eV.

| Path (Å) | x | y | z | Energy (eV) |
| --- | --- | --- | --- | --- |
| 0.00 | 0.487 | 0.558 | 0.943 | 1.767 |
| 1.64 | 0.465 | 0.579 | 0.938 | 1.873 |
| 3.29 | 0.412 | 0.599 | 0.935 | 2.014 |
| 4.91 | 0.397 | 0.580 | 0.941 | 1.996 |
| 6.51 | 0.202 | 0.439 | 0.919 | 2.795 |
| 7.52 | 0.158 | 0.347 | 0.887 | 2.428 |
| 8.52 | 0.102 | 0.258 | 0.875 | 1.871 |
| 9.53 | 0.055 | 0.165 | 0.870 | 1.186 |
| 10.54 | 0.030 | 0.090 | 0.870 | 1.021 |

Hop 33 takes the ion from the site of atom 17 in cell [0 0 0] to that of atom 15. At the highest image its neighbours are Se at 2.37, Fe at 2.62, Fe at 3.04, Se at 3.29, Se at 3.43, Se at 3.61 Å. The tries that converged had saddles at 1.536 and 1.523 eV.

| Path (Å) | x | y | z | Energy (eV) |
| --- | --- | --- | --- | --- |
| 0.00 | 0.499 | 0.313 | 0.467 | 0.012 |
| 0.89 | 0.474 | 0.334 | 0.466 | 0.197 |
| 1.77 | 0.396 | 0.387 | 0.463 | 0.564 |
| 2.65 | 0.328 | 0.450 | 0.467 | 1.021 |
| 3.52 | 0.261 | 0.555 | 0.478 | 1.523 |
| 4.64 | 0.242 | 0.637 | 0.487 | 1.336 |
| 5.74 | 0.394 | 0.718 | 0.502 | 1.381 |
| 6.82 | 0.490 | 0.818 | 0.531 | 0.858 |
| 7.90 | 0.500 | 0.884 | 0.550 | 0.185 |

Hop 35 takes the ion from the site of atom 17 in cell [−1 1 0] to that of atom 10. At the highest image its neighbours are Fe at 2.44, Fe at 2.45, Se at 2.56, Fe at 2.96, Se at 3.33, Se at 3.45 Å.

| Path (Å) | x | y | z | Energy (eV) |
| --- | --- | --- | --- | --- |
| 0.00 | -0.517 | 1.320 | 0.471 | 0.008 |
| 0.94 | -0.490 | 1.260 | 0.472 | 0.214 |
| 1.89 | -0.421 | 1.181 | 0.478 | 0.720 |
| 2.83 | -0.280 | 1.073 | 0.474 | 0.939 |
| 3.78 | -0.193 | 0.945 | 0.464 | 1.010 |
| 4.72 | -0.120 | 0.889 | 0.448 | 1.121 |
| 5.49 | -0.033 | 0.854 | 0.429 | 0.716 |
| 6.26 | 0.000 | 0.803 | 0.415 | 0.313 |
| 7.02 | 0.028 | 0.764 | 0.405 | 0.186 |

Hop 36 takes the ion from the site of atom 19 in cell [−1 0 −1] to that of atom 16. At the highest image its neighbours are Si at 2.28, Si at 2.45, Si at 2.79, Se at 3.17, Se at 3.32, Se at 3.53 Å.

| Path (Å) | x | y | z | Energy (eV) |
| --- | --- | --- | --- | --- |
| 0.00 | -0.487 | 0.556 | -0.059 | 1.775 |
| 1.20 | -0.423 | 0.571 | -0.070 | 2.201 |
| 2.42 | -0.406 | 0.576 | -0.071 | 1.987 |
| 3.65 | -0.306 | 0.564 | -0.045 | 2.074 |
| 4.87 | -0.137 | 0.573 | -0.011 | 2.931 |
| 5.73 | -0.082 | 0.621 | 0.016 | 2.572 |
| 6.58 | -0.047 | 0.624 | 0.048 | 1.634 |
| 7.42 | -0.020 | 0.591 | 0.073 | 1.136 |
| 8.27 | -0.026 | 0.559 | 0.089 | 1.022 |

A hop's forward barrier is its saddle less its start, and its backward one the saddle less its end. The last column is the furthest that any other atom ends from where it began, which is large when the hop rearranges its surroundings.

| Hop | Length (Å) | Start (eV) | Saddle (eV) | End (eV) | Forward (eV) | Back (eV) | Steps | Others move (Å) |
| --- | --- | --- | --- | --- | --- | --- | --- | --- |
| 1 | 3.21 | 0.012 | 0.236 | 0.185 | 0.224 | 0.051 | 71 | 0.63 |
| 2 | 3.40 | 0.007 | 1.332 | 1.332 | 1.325 | 0.000 | 83 | 1.12 |
| 3 | 3.41 | did not converge |  |  |  |  |  |  |
| 4 | 3.41 | 1.303 | 1.550 | 1.106 | 0.247 | 0.444 | 187 | 0.34 |
| 5 | 3.47 | 0.995 | 2.572 | 1.021 | 1.578 | 1.551 | 117 | 0.35 |
| 6 | 3.50 | did not converge |  |  |  |  |  |  |
| 7 | 3.50 | 0.007 | 0.943 | 0.007 | 0.935 | 0.936 | 339 | 0.98 |
| 8 | 3.50 | 1.631 | 3.103 | 1.631 | 1.472 | 1.472 | 141 | 0.75 |
| 9 | 3.50 | 1.304 | 1.397 | 1.303 | 0.093 | 0.094 | 136 | 0.30 |
| 10 | 3.50 | did not converge |  |  |  |  |  |  |
| 11 | 3.50 | 1.768 | 3.035 | 1.766 | 1.267 | 1.269 | 205 | 0.70 |
| 12 | 3.50 | 0.015 | 0.670 | 0.012 | 0.655 | 0.658 | 99 | 0.76 |
| 13 | 3.50 | 1.775 | 3.085 | 1.775 | 1.310 | 1.310 | 223 | 0.68 |
| 14 | 3.50 | 0.185 | 1.017 | 0.184 | 0.832 | 0.834 | 176 | 1.01 |
| 15 | 3.50 | 1.108 | 1.198 | 1.108 | 0.090 | 0.090 | 294 | 0.38 |
| 16 | 3.50 | 1.021 | 2.468 | 1.021 | 1.446 | 1.447 | 250 | 0.39 |
| 17 | 3.50 | did not converge |  |  |  |  |  |  |
| 18 | 3.63 | 1.303 | 1.818 | 0.014 | 0.515 | 1.804 | 237 | 0.68 |
| 19 | 3.63 | 0.007 | 1.625 | 0.184 | 1.618 | 1.440 | 172 | 0.98 |
| 20 | 3.63 | 1.768 | 3.565 | 1.108 | 1.798 | 2.457 | 223 | 0.36 |
| 21 | 3.64 | 0.994 | 3.556 | 1.839 | 2.562 | 1.717 | 161 | 0.42 |
| 22 | 3.68 | 0.007 | 0.995 | 0.013 | 0.988 | 0.982 | 83 | 1.12 |
| 23 | 3.70 | 0.007 | 2.117 | 1.333 | 2.110 | 0.783 | 301 | 1.00 |
| 24 | 3.71 | 1.632 | 2.546 | 1.108 | 0.914 | 1.438 | 105 | 0.39 |
| 25 | 3.72 | 1.332 | 1.817 | 0.184 | 0.486 | 1.633 | 108 | 0.72 |
| 26 | 3.75 | 1.331 | 3.401 | 1.839 | 2.070 | 1.562 | 388 | 0.56 |
| 27 | 3.78 | 1.303 | 1.303 | 1.109 | 0.000 | 0.194 | 72 | 0.27 |
| 28 | 3.78 | 1.630 | 3.792 | 1.109 | 2.161 | 2.683 | 103 | 0.41 |
| 29 | 3.80 | 1.631 | 2.627 | 1.304 | 0.996 | 1.324 | 211 | 0.42 |
| 30 | 3.81 | 1.303 | 2.079 | 0.185 | 0.776 | 1.894 | 149 | 0.75 |
| 31 | 3.82 | 1.767 | 2.795 | 1.021 | 1.028 | 1.774 | 380 | 0.48 |
| 32 | 3.82 | did not converge |  |  |  |  |  |  |
| 33 | 3.84 | 0.012 | 1.523 | 0.185 | 1.511 | 1.338 | 237 | 0.75 |
| 34 | 3.84 | did not converge |  |  |  |  |  |  |
| 35 | 3.84 | 0.008 | 1.121 | 0.186 | 1.113 | 0.935 | 299 | 1.15 |
| 36 | 3.84 | 1.775 | 2.931 | 1.022 | 1.156 | 1.910 | 141 | 0.46 |

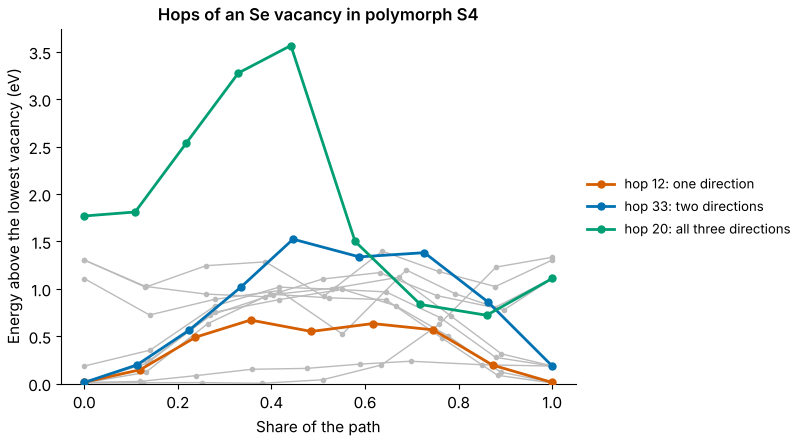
The energy along the ten lowest hops of an Se vacancy in polymorph S4, and 2 more that open a way across, with a point for each image of the band. The coloured ones are those that first open a way across the crystal.

The ends also give a vacancy's energy on each kind of site. Where the lowest and highest differ, the vacancy can relax in more than one way.

| Atoms | Lowest end (eV) | Highest end (eV) |
| --- | --- | --- |
| 10 | 0.007 | 0.008 |
| 15 | 0.012 | 0.015 |
| 17 | 0.184 | 0.186 |
| 9 | 0.994 | 0.995 |
| 19 | 1.021 | 1.022 |
| 18 | 1.106 | 1.109 |
| 12 | 1.303 | 1.304 |
| 13 | 1.331 | 1.333 |
| 11 | 1.630 | 1.632 |
| 14 | 1.766 | 1.768 |
| 16 | 1.775 | 1.775 |
| 20 | 1.839 | 1.839 |

An easy hop may only rattle a vacancy between two sites. So the hops and their copies under the symmetry were added in order of their saddles, until they joined a site to its own image in another cell. That saddle, measured from the lowest vacancy, is the barrier to crossing the crystal.

| Crosses | Barrier (eV) | Set by hop |
| --- | --- | --- |
| along [1 0 0] | 0.670 | 12 |
| within the (0 0 1) planes | 1.523 | 33 |
| in all three directions | 3.565 | 20 |

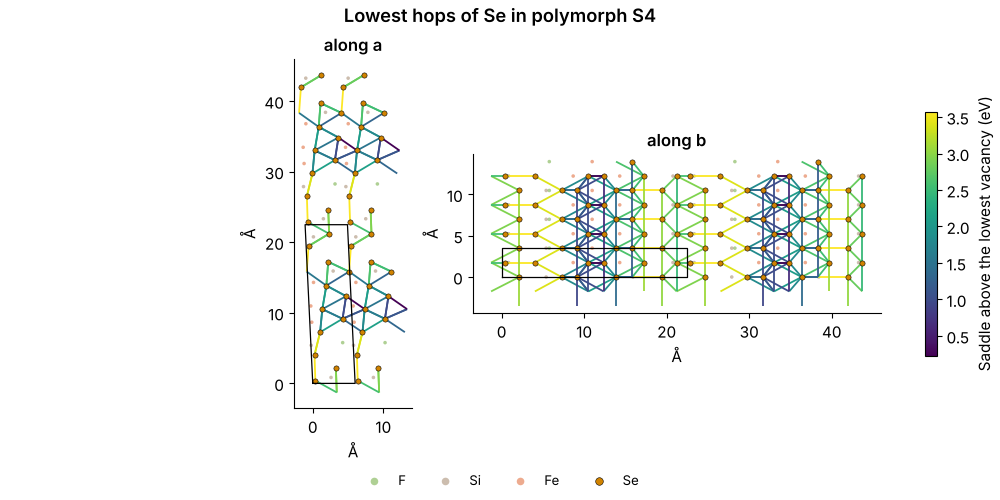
The Se sites of polymorph S4 (outlined) and the hops between them whose saddles lie at most 3.57 eV above the lowest vacancy, drawn as straight lines and coloured by that height. They cross the crystal in all three directions. The black outline is the smallest cell (a, b, c = 3.50, 6.00, 22.51 Å; α, β, γ = 93°, 90°, 90°), whose axes needn't be the conventional cell's. Hops that overlap in projection may lie at different depths.

A vacancy's strain and charge reach its images, so the limiting hops were found again in 6×3×1 cells (360 sites, 18.0 Å wide). The largest of the changes in a hop's forward barrier, its backward barrier and its saddle's height above the band's lowest point is taken as the error, or 0.01 eV if it's less.

| Hop | The band's energies in the larger box (eV) | Forward and back there (eV) | In the first box (eV) |
| --- | --- | --- | --- |
| 12 | 0.000, 0.138, 0.435, 0.599, 0.468, 0.555, 0.506, 0.177, 0.000 | 0.599, 0.599 | 0.655, 0.658 |
| 20 | 0.000, 0.029, 0.437, 1.242, 1.613, 1.812, 0.096, -0.485, -0.557 | 1.812, 2.369 | 1.798, 2.457 |
| 33 | 0.000, 0.169, 0.533, 0.936, 1.499, 1.322, 1.388, 0.879, 0.167 | 1.499, 1.332 | 1.511, 1.338 |

In hop 20 the difference between the ends, or the band's dip below its start, changes by over 0.1 eV, so the vacancy relaxed differently in the larger box.

An Se vacancy crosses the crystal along [1 0 0] over 0.67 ± 0.06 eV, within the (0 0 1) planes over 1.52 ± 0.01 eV and in all three directions over 3.57 ± 0.48 eV. The error is the change in the limiting hop's own barrier in a larger box,
  though a way in more directions may need an earlier row's hop too, and share its error. It leaves out any change in that hop's height above the lowest vacancy, and the potential's own error. Of the 36 bands, 6 did not converge and are left out, so an easier way may exist.

With no vacancies put in, the molecular dynamics of the perfect crystal resolved a D for Se at 1225 K (only as an upper limit at 1225 K). At 1225 K it was at most 2.3 × 10⁻⁶ cm²/s, with 52 of 144 atoms beyond 2 Å and 0 beyond 6 Å. Of the other atoms 41% went beyond 2 Å, so this may be a part of the box that slid, and not this ion's own motion.

No run with vacancies was made.

